# Simulated properties of Li2Pb3XeO9, polymorph S74 (part 1 of 2)

The nominal charges in Li2Pb3XeO9 are Li +1, Pb +4, Xe +4 and O -2. A structure search gave the polymorphs and their orderings their names. “The learned potential” is the interatomic potential of that search. PET-MAD and PET-OMat are open learned potentials, and are named wherever they're used. Our DFT code, like VASP, is a plane-wave DFT code. These logs supplement a report on the compound, whose other calculations supply the inputs that aren't derived here.

S74, an ordered state, as relaxed in r²SCAN+rVV10 with no U, in fractional coordinates:
P1; a 6.744, b 10.216, c 16.101, α 96.8, β 93.2, γ 90.6
Li 0.936 0.420 0.665
Li 0.427 0.331 0.539
Li 0.688 0.453 0.902
Li 0.430 0.831 0.540
Li 0.723 0.609 0.793
Li 0.926 0.313 0.490
Li 0.769 0.959 0.890
Li 0.924 0.812 0.512
Pb 0.446 0.390 0.744
Pb 0.688 0.110 0.590
Pb 0.927 0.250 0.801
Pb 0.469 0.882 0.754
Pb 0.686 0.606 0.586
Pb 0.387 0.615 0.410
Pb 0.411 0.119 0.411
Pb 0.178 0.111 0.593
Pb 0.391 0.185 0.911
Pb 0.964 0.900 0.738
Pb 0.183 0.617 0.599
Pb 0.178 0.610 0.857
Xe 0.435 0.818 0.182
Xe 0.829 0.384 0.316
Xe 0.933 0.921 0.325
Xe 0.300 0.242 0.170
O 0.500 0.996 0.870
O 0.627 0.278 0.836
O 0.691 0.997 0.694
O 0.439 0.240 0.640
O 0.412 0.506 0.524
O 0.654 0.231 0.490
O 0.062 0.580 0.190
O 0.938 0.641 0.155
O 0.656 0.766 0.985
O 0.488 0.542 0.846
O 0.751 0.799 0.803
O 0.680 0.494 0.689
O 0.453 0.740 0.643
O 0.424 0.008 0.523
O 0.644 0.721 0.483
O 0.762 0.067 0.035
O 0.800 0.039 0.105
O 0.848 0.370 0.017
O 0.973 0.064 0.844
O 0.240 0.275 0.807
O 0.221 0.990 0.690
O 0.933 0.231 0.663
O 0.937 0.484 0.553
O 0.188 0.228 0.490
O 0.282 0.531 0.028
O 0.450 0.486 0.033
O 0.762 0.670 0.985
O 0.920 0.461 0.841
O 0.203 0.789 0.789
O 0.192 0.507 0.706
O 0.933 0.747 0.630
O 0.926 0.000 0.539
O 0.188 0.729 0.493
O 0.070 0.877 0.975
O 0.198 0.953 0.008
O 0.806 0.356 0.088
Li has 3 or 4 O at 1.83–2.20 Å; Pb has 3 to 6 O at 2.08–2.53 Å; O–O contacts of 1.21–1.23 Å.
By those neighbours, the Li polyhedra share corners and edges with one another and form chains; the Pb polyhedra share corners and edges with one another and form sheets; no two Xe share an anion. All the bonds between cations and anions together form isolated groups and sheets.

A calculation below may use another cell or other axes, or relax the structure again.

## Vibrations at the zone centre, in DFT: polymorph S74 of Li2Pb3XeO9

### The relaxed cell

A calculation with spin can converge on a state that isn't the lowest. No Hubbard U was used, and no other start of the spins was tried here. The relaxed cell has a net moment of 12.00 μB, with parallel moments on 12 O. An atom's moment is a sum in a sphere about it, so the atoms' needn't add up to the cell's.

Frequencies are curvatures of the energy at its minimum, and a low one moves a lot with a small error in the structure. So the cell and the atoms were relaxed again with the settings that give the forces: r²SCAN+rVV10 in our DFT code, with projector-augmented waves up to 500 eV and a mesh of 5×3×2 k-points through Γ. All the runs here are without spin–orbit coupling. Our DFT code's steps follow, between which the energy can also shift slightly as the basis follows the cell. The aim was forces under 0.004 eV/Å and stresses under 0.01 GPa.

| Step | Energy above the lowest (meV/atom) | Largest force component (eV/Å) | Pressure (GPa) |
| --- | --- | --- | --- |
| 1 | 0.638 | 0.1587 | -0.400 |
| 2 | 0.454 | 0.0622 | 0.017 |
| 3 | 0.412 | 0.0290 | 0.035 |
| 4 | 0.376 | 0.0297 | 0.014 |
| 5 | 0.351 | 0.0399 | 0.004 |
| 6 | 0.332 | 0.0363 | -0.003 |
| 7 | 0.322 | 0.0398 | -0.013 |
| 8 | 0.317 | 0.0457 | -0.013 |
| 9 | 0.314 | 0.0337 | -0.008 |
| 10 | 0.310 | 0.0245 | -0.002 |
| 11 | 0.307 | 0.0257 | 0.002 |
| 12 | 0.306 | 0.0130 | 0.006 |
| 13 | 0.305 | 0.0626 | -0.007 |
| 14 | 0.304 | 0.0115 | -0.001 |
| 15 | 0.302 | 0.0332 | -0.008 |
| 16 | 0.301 | 0.0122 | -0.004 |
| 17 | 0.299 | 0.0306 | 0.006 |
| 18 | 0.298 | 0.0156 | -0.001 |
| 19 | 0.298 | 0.0294 | -0.003 |
| 20 | 0.298 | 0.0284 | -0.005 |
| 21 | 0.298 | 0.0139 | -0.003 |
| 22 | 0.297 | 0.0074 | -0.001 |
| 23 | 0.297 | 0.0186 | -0.001 |
| 24 | 0.296 | 0.0124 | 0.002 |
| 25 | 0.296 | 0.0074 | 0.000 |
| 26 | 0.296 | 0.0102 | 0.000 |
| 27 | 0.295 | 0.0040 | 0.000 |
| 28 | 0.295 | 0.0016 | 0.000 |
| 29 | 0.295 | 0.0059 | -0.001 |
| 30 | 0.295 | 0.0166 | -0.002 |
| 31 | 0.295 | 0.0150 | -0.002 |
| 32 | 0.295 | 0.0068 | 0.000 |
| 33 | 0.295 | 0.0284 | -0.004 |
| 34 | 0.295 | 0.0028 | 0.000 |
| 35 | 0.295 | 0.0109 | -0.002 |
| 36 | 0.295 | 0.0030 | 0.000 |
| 37 | 0.295 | 0.0063 | 0.001 |
| 38 | 0.295 | 0.0053 | 0.000 |
| 39 | 0.294 | 0.0031 | -0.001 |
| 40 | 0.294 | 0.0466 | -0.007 |
| 41 | 0.294 | 0.0416 | -0.005 |
| 42 | 0.292 | 0.0422 | 0.009 |
| 43 | 0.291 | 0.0346 | -0.005 |
| 44 | 0.288 | 0.0043 | 0.000 |
| 45 | 0.285 | 0.0312 | -0.003 |
| 46 | 0.281 | 0.0941 | -0.014 |
| 47 | 0.280 | 0.2161 | -0.036 |
| 48 | 0.273 | 0.1015 | -0.012 |
| 49 | 0.256 | 0.2365 | -0.018 |
| 50 | 0.220 | 0.1870 | -0.018 |
| 51 | 0.210 | 0.4586 | -0.065 |
| 52 | 0.153 | 0.1687 | -0.023 |
| 53 | 0.102 | 0.1648 | -0.016 |
| 54 | 0.077 | 0.1063 | -0.008 |
| 55 | 0.042 | 0.0594 | -0.004 |
| 56 | 0.029 | 0.1132 | -0.010 |
| 57 | 0.014 | 0.0901 | -0.012 |
| 58 | 0.010 | 0.0612 | 0.004 |
| 59 | 0.006 | 0.0216 | -0.002 |
| 60 | 0.004 | 0.0576 | 0.003 |
| 61 | 0.001 | 0.0500 | -0.006 |
| 62 | 0.000 | 0.0027 | 0.000 |
| 63 | 0.041 | 0.0027 | 0.003 |

The volume went from 18.326 to 18.217 Å³ per atom. The total energy at rest is -3111.9908 eV per atom, which compares only with runs of the same build and settings. The space group is P1 and the point group 1. The gap on this mesh is 0.22 eV. The primitive cell that it returned, averaged over that symmetry, has these vectors, as rows in Å. They fix the Cartesian axes x, y and z of every tensor below:

```
 6.7280  -0.0073   0.1742
-0.1118  10.1930   0.1062
-0.4944  -1.7428  15.9067
```

| Atom | Fractional coordinates in the primitive cell | Moment (μB) |
| --- | --- | --- |
| Li1 | 0.93671 0.41640 0.66557 | 0.00 |
| Li2 | 0.44124 0.33132 0.53870 | 0.00 |
| Li3 | 0.66124 0.44143 0.90153 | 0.00 |
| Li4 | 0.44483 0.83072 0.53861 | 0.00 |
| Li5 | 0.70260 0.60353 0.79427 | 0.00 |
| Li6 | 0.94614 0.31626 0.49030 | 0.00 |
| Li7 | 0.73741 0.94651 0.89204 | 0.00 |
| Li8 | 0.94132 0.81334 0.51026 | 0.00 |
| O1 | 0.47282 0.98660 0.87068 | 0.02 |
| O2 | 0.60724 0.26927 0.83639 | 0.02 |
| O3 | 0.68740 0.99422 0.69436 | 0.00 |
| O4 | 0.44226 0.23714 0.63997 | 0.00 |
| O5 | 0.42767 0.50616 0.52593 | 0.00 |
| O6 | 0.67429 0.23343 0.48940 | 0.00 |
| O7 | -0.01324 0.65052 0.18437 | 0.57 |
| O8 | 0.96857 0.72670 0.13181 | 0.57 |
| O9 | 0.65653 0.74957 0.98727 | 0.56 |
| O10 | 0.46432 0.53186 0.84711 | 0.05 |
| O11 | 0.73086 0.79186 0.80400 | 0.01 |
| O12 | 0.67785 0.49050 0.69047 | 0.00 |
| O13 | 0.45549 0.73890 0.64288 | 0.00 |
| O14 | 0.44095 0.00827 0.52342 | 0.00 |
| O15 | 0.66514 0.72133 0.48273 | 0.00 |
| O16 | 0.71460 0.04142 0.03833 | 0.55 |
| O17 | 0.83519 0.07881 0.09199 | 0.57 |
| O18 | 0.81311 0.34251 0.01261 | 0.55 |
| O19 | 0.94776 0.05294 0.84573 | 0.01 |
| O20 | 0.22361 0.26263 0.80587 | 0.01 |
| O21 | 0.21530 0.98674 0.69131 | 0.01 |
| O22 | 0.93288 0.22731 0.66343 | 0.00 |
| O23 | 0.94947 0.48437 0.55387 | 0.00 |
| O24 | 0.20833 0.22978 0.48975 | 0.00 |
| O25 | 0.27155 0.54159 0.03910 | 0.55 |
| O26 | 0.42666 0.48082 0.03644 | 0.54 |
| O27 | 0.75279 0.64932 0.97693 | 0.54 |
| O28 | 0.90199 0.44923 0.84190 | 0.10 |
| O29 | 0.18641 0.78042 0.78815 | 0.05 |
| O30 | 0.18660 0.50216 0.70738 | 0.01 |
| O31 | 0.93631 0.74528 0.63085 | 0.00 |
| O32 | 0.94089 0.00041 0.53875 | 0.00 |
| O33 | 0.20828 0.72989 0.49258 | 0.00 |
| O34 | 0.06281 0.86402 0.97983 | 0.55 |
| O35 | 0.19612 0.92735 0.01632 | 0.56 |
| O36 | 0.86407 0.39497 0.08061 | 0.58 |
| Xe1 | 0.46640 0.81531 0.19251 | 0.01 |
| Xe2 | 0.87588 0.40294 0.31464 | 0.00 |
| Xe3 | 0.95067 0.96751 0.32053 | 0.00 |
| Xe4 | 0.34352 0.23368 0.17438 | 0.00 |
| Pb1 | 0.43583 0.38335 0.74379 | 0.00 |
| Pb2 | 0.69687 0.10951 0.59018 | 0.00 |
| Pb3 | 0.91106 0.23996 0.80134 | 0.00 |
| Pb4 | 0.45661 0.87723 0.75386 | 0.00 |
| Pb5 | 0.69450 0.60571 0.58646 | 0.00 |
| Pb6 | 0.41636 0.61635 0.41082 | 0.00 |
| Pb7 | 0.44007 0.12298 0.41086 | 0.00 |
| Pb8 | 0.18621 0.10993 0.59282 | 0.00 |
| Pb9 | 0.36322 0.17503 0.91139 | 0.00 |
| Pb10 | 0.95330 0.89414 0.73898 | 0.00 |
| Pb11 | 0.19043 0.61708 0.60050 | 0.00 |
| Pb12 | 0.15449 0.60051 0.85774 | 0.03 |

The spins are collinear and parallel, with 12.0 μB in the cell: parallel moments on 12 O; the magnetic calculations found this polymorph's lowest order in another arrangement of its atoms, so it isn't used here.

On the 5×3×2 k-mesh, r²SCAN+rVV10 gives this structure a gap of only 0.22 eV, and the bands may come closer or overlap between the mesh's points. The levels are filled with a Gaussian smearing of 0.05 eV, which can leave those at the gap's edges partly filled, so the frequencies can depend on that width. The response to an electric field wasn't calculated, as that is done here only for gaps above 0.3 eV.

### Displaced cells and force constants

Each atom that symmetry doesn't relate to an earlier one was moved by 0.015 Å, in as many directions as its site's symmetry needs, and in both senses unless symmetry turns one into the other. That takes 360 cells, where there would be 360 without symmetry. Our DFT code returned these energies in eV (at zero smearing) and forces along x, y and z in eV/Å, with the shifts in Å:

```
at rest; energy -186719.446942
Li1 0.00009 0.00035 -0.00062
Li2 -0.00018 -0.00012 0.00010
Li3 -0.00019 0.00010 0.00042
Li4 0.00000 0.00050 0.00024
Li5 -0.00020 -0.00054 0.00040
Li6 0.00023 0.00075 0.00057
Li7 -0.00074 0.00002 0.00161
Li8 -0.00028 -0.00033 -0.00001
O1 0.00030 -0.00001 -0.00099
O2 0.00068 -0.00153 -0.00133
O3 -0.00008 -0.00044 0.00112
O4 0.00009 0.00091 0.00090
O5 -0.00023 0.00124 0.00006
O6 0.00015 -0.00030 0.00032
O7 -0.00111 0.00139 -0.00120
O8 0.00082 -0.00155 0.00228
O9 -0.00164 0.00254 0.00083
O10 -0.00063 0.00088 0.00119
O11 0.00044 0.00221 -0.00018
O12 -0.00023 -0.00025 -0.00018
O13 -0.00021 -0.00070 -0.00117
O14 0.00015 -0.00040 -0.00068
O15 -0.00067 -0.00058 0.00025
O16 0.00073 -0.00017 0.00254
O17 -0.00048 0.00071 -0.00272
O18 -0.00093 0.00100 -0.00075
O19 -0.00059 -0.00090 0.00074
O20 -0.00034 0.00065 -0.00056
O21 -0.00001 0.00008 0.00004
O22 -0.00010 -0.00038 -0.00057
O23 0.00008 0.00049 -0.00018
O24 -0.00059 0.00030 -0.00022
O25 0.00123 -0.00058 -0.00023
O26 -0.00194 0.00133 -0.00008
O27 0.00196 -0.00238 -0.00068
O28 0.00090 0.00047 -0.00103
O29 -0.00048 0.00070 0.00002
O30 -0.00044 -0.00067 0.00111
O31 -0.00005 -0.00061 0.00006
O32 -0.00035 0.00021 -0.00010
O33 0.00119 -0.00067 -0.00054
O34 0.00084 0.00125 0.00128
O35 -0.00072 -0.00068 -0.00164
O36 0.00013 -0.00036 0.00054
Xe1 0.00005 -0.00011 0.00031
Xe2 0.00035 -0.00004 -0.00173
Xe3 -0.00020 0.00074 0.00023
Xe4 0.00042 0.00037 0.00017
Pb1 0.00031 -0.00114 0.00159
Pb2 -0.00141 -0.00006 -0.00040
Pb3 -0.00029 -0.00128 0.00048
Pb4 -0.00165 0.00065 -0.00040
Pb5 0.00176 -0.00018 0.00103
Pb6 0.00055 -0.00074 -0.00153
Pb7 -0.00044 -0.00133 0.00012
Pb8 0.00203 -0.00048 -0.00008
Pb9 -0.00022 -0.00051 0.00020
Pb10 0.00193 -0.00073 -0.00120
Pb11 -0.00155 0.00081 0.00018
Pb12 0.00174 0.00009 -0.00006

Li1 moved by 0.01499 -0.00002 0.00039; energy -186719.446349
Li1 -0.07891 -0.00037 -0.00339
Li2 0.00195 -0.00001 0.00038
Li3 -0.00008 0.00010 0.00016
Li4 -0.00004 0.00053 0.00022
Li5 0.00037 -0.00187 -0.00196
Li6 -0.00139 0.00066 0.00022
Li7 -0.00074 0.00000 0.00164
Li8 -0.00027 -0.00030 -0.00004
O1 0.00019 -0.00004 -0.00103
O2 0.00067 -0.00219 -0.00033
O3 0.00020 0.00009 0.00076
O4 -0.00307 0.00009 0.00029
O5 -0.00287 0.00134 -0.00043
O6 -0.00038 -0.00148 -0.00067
O7 -0.00110 0.00138 -0.00119
O8 0.00081 -0.00155 0.00227
O9 -0.00176 0.00268 0.00084
O10 -0.00307 0.00118 0.00143
O11 0.00055 0.00298 0.00002
O12 0.02334 -0.00744 -0.00448
O13 -0.00341 -0.00019 -0.00099
O14 -0.00014 -0.00053 -0.00076
O15 -0.00024 -0.00104 0.00072
O16 0.00064 -0.00022 0.00242
O17 -0.00037 0.00075 -0.00261
O18 -0.00095 0.00097 -0.00086
O19 -0.00043 -0.00089 0.00070
O20 -0.00006 0.00267 -0.00260
O21 0.00015 -0.00065 0.00069
O22 0.00890 -0.00081 -0.00020
O23 0.01110 0.00058 -0.00042
O24 -0.00132 0.00141 0.00052
O25 0.00124 -0.00056 -0.00022
O26 -0.00197 0.00134 -0.00008
O27 0.00213 -0.00251 -0.00072
O28 0.00326 0.00041 0.00005
O29 -0.00047 -0.00077 -0.00010
O30 0.01764 0.00515 0.00599
O31 0.00178 -0.00061 0.00016
O32 -0.00050 0.00013 -0.00013
O33 0.00133 -0.00031 -0.00078
O34 0.00071 0.00112 0.00117
O35 -0.00062 -0.00058 -0.00155
O36 0.00015 -0.00033 0.00064
Xe1 0.00005 -0.00011 0.00031
Xe2 0.00035 -0.00004 -0.00171
Xe3 -0.00023 0.00074 0.00023
Xe4 0.00042 0.00037 0.00016
Pb1 0.01983 -0.00072 0.00100
Pb2 -0.00129 0.00372 -0.00028
Pb3 -0.00604 -0.00003 -0.00070
Pb4 -0.00144 0.00065 -0.00067
Pb5 0.00487 -0.01576 0.01306
Pb6 0.00036 -0.00086 -0.00149
Pb7 0.00023 -0.00130 0.00020
Pb8 0.00234 -0.00375 -0.00019
Pb9 0.00044 -0.00078 0.00062
Pb10 0.00174 -0.00056 -0.00141
Pb11 0.00424 0.01660 -0.01011
Pb12 0.00116 0.00148 0.00510

Li1 moved by -0.01499 0.00002 -0.00039; energy -186719.446343
Li1 0.08002 -0.00168 0.00048
Li2 -0.00231 -0.00023 -0.00021
Li3 -0.00032 0.00011 0.00069
Li4 0.00003 0.00047 0.00025
Li5 -0.00076 0.00079 0.00276
Li6 0.00184 0.00085 0.00096
Li7 -0.00074 0.00005 0.00158
Li8 -0.00029 -0.00038 0.00001
O1 0.00041 0.00001 -0.00094
O2 0.00068 -0.00087 -0.00233
O3 -0.00038 -0.00098 0.00149
O4 0.00325 0.00178 0.00151
O5 0.00242 0.00111 0.00059
O6 0.00068 0.00088 0.00132
O7 -0.00111 0.00139 -0.00120
O8 0.00082 -0.00156 0.00229
O9 -0.00154 0.00244 0.00084
O10 0.00180 0.00057 0.00098
O11 0.00033 0.00144 -0.00037
O12 -0.02660 0.00808 0.00474
O13 0.00299 -0.00122 -0.00137
O14 0.00045 -0.00028 -0.00060
O15 -0.00111 -0.00010 -0.00022
O16 0.00080 -0.00011 0.00266
O17 -0.00056 0.00067 -0.00279
O18 -0.00090 0.00102 -0.00065
O19 -0.00075 -0.00094 0.00079
O20 -0.00060 -0.00134 0.00147
O21 -0.00015 0.00080 -0.00062
O22 -0.00912 0.00031 -0.00090
O23 -0.01097 0.00035 0.00023
O24 0.00015 -0.00079 -0.00094
O25 0.00116 -0.00056 -0.00025
O26 -0.00185 0.00128 -0.00008
O27 0.00180 -0.00228 -0.00064
O28 -0.00147 0.00053 -0.00207
O29 -0.00049 0.00215 0.00014
O30 -0.01662 -0.00556 -0.00292
O31 -0.00187 -0.00059 -0.00003
O32 -0.00019 0.00027 -0.00009
O33 0.00107 -0.00103 -0.00030
O34 0.00096 0.00138 0.00138
O35 -0.00081 -0.00075 -0.00172
O36 0.00011 -0.00040 0.00047
Xe1 0.00005 -0.00012 0.00032
Xe2 0.00035 -0.00004 -0.00174
Xe3 -0.00017 0.00074 0.00024
Xe4 0.00041 0.00037 0.00019
Pb1 -0.01920 -0.00150 0.00235
Pb2 -0.00145 -0.00388 -0.00053
Pb3 0.00548 -0.00243 0.00157
Pb4 -0.00186 0.00066 -0.00013
Pb5 -0.00127 0.01557 -0.01109
Pb6 0.00074 -0.00062 -0.00159
Pb7 -0.00111 -0.00135 0.00002
Pb8 0.00164 0.00274 0.00002
Pb9 -0.00089 -0.00024 -0.00021
Pb10 0.00212 -0.00089 -0.00097
Pb11 -0.00740 -0.01480 0.01040
Pb12 0.00232 -0.00131 -0.00520

Li1 moved by -0.00016 0.01500 0.00016; energy -186719.446170
Li1 0.00105 -0.10284 0.01641
Li2 -0.00019 -0.00170 -0.00012
Li3 0.00010 -0.00037 0.00045
Li4 0.00000 0.00151 0.00042
Li5 -0.00206 0.00040 0.00313
Li6 0.00003 -0.00193 0.00387
Li7 -0.00058 0.00046 0.00153
Li8 -0.00028 0.00121 -0.00031
O1 0.00036 -0.00059 -0.00082
O2 0.00024 -0.00053 -0.00065
O3 -0.00125 -0.00441 0.00275
O4 -0.00021 0.00441 0.00315
O5 -0.00026 0.00163 0.00155
O6 -0.00141 0.00042 -0.00203
O7 -0.00111 0.00140 -0.00120
O8 0.00081 -0.00157 0.00229
O9 -0.00173 0.00251 0.00082
O10 -0.00034 0.00030 -0.00236
O11 0.00085 0.00046 -0.00065
O12 -0.00819 0.01413 0.00056
O13 -0.00032 -0.00291 -0.00238
O14 0.00023 -0.00086 -0.00037
O15 -0.00022 -0.00194 0.00116
O16 0.00082 -0.00012 0.00268
O17 -0.00057 0.00068 -0.00281
O18 -0.00087 0.00105 -0.00057
O19 -0.00051 -0.00279 0.00176
O20 0.00141 0.00148 0.00117
O21 0.00090 -0.00301 0.00140
O22 -0.00054 0.03176 0.00041
O23 0.00040 0.01012 -0.00372
O24 0.00094 0.00083 -0.00215
O25 0.00106 -0.00043 -0.00036
O26 -0.00172 0.00118 -0.00001
O27 0.00205 -0.00237 -0.00064
O28 0.00062 0.00398 -0.00135
O29 -0.00076 -0.00053 -0.00059
O30 0.00527 0.01198 0.00231
O31 -0.00013 -0.00500 -0.00029
O32 -0.00006 -0.00284 -0.00200
O33 0.00075 -0.00202 0.00039
O34 0.00096 0.00131 0.00137
O35 -0.00080 -0.00074 -0.00171
O36 0.00008 -0.00041 0.00042
Xe1 0.00005 -0.00014 0.00032
Xe2 0.00036 -0.00003 -0.00170
Xe3 -0.00022 0.00074 0.00025
Xe4 0.00041 0.00038 0.00018
Pb1 -0.00012 -0.01200 0.00333
Pb2 0.00652 0.00757 0.00450
Pb3 0.00166 0.00648 -0.01930
Pb4 -0.00161 0.00423 -0.00018
Pb5 -0.01256 0.01297 -0.00905
Pb6 0.00062 -0.00058 -0.00265
Pb7 -0.00038 -0.00068 0.00083
Pb8 -0.00623 0.00649 0.00389
Pb9 -0.00044 0.00010 -0.00059
Pb10 0.00190 0.00519 0.00058
Pb11 0.01400 0.01518 -0.00771
Pb12 0.00120 0.00081 0.00447

Li1 moved by 0.00016 -0.01500 -0.00016; energy -186719.446140
Li1 -0.00085 0.10743 -0.01720
Li2 -0.00017 0.00148 0.00033
Li3 -0.00049 0.00059 0.00040
Li4 -0.00001 -0.00052 0.00006
Li5 0.00163 -0.00149 -0.00230
Li6 0.00042 0.00348 -0.00273
Li7 -0.00090 -0.00041 0.00170
Li8 -0.00028 -0.00189 0.00027
O1 0.00025 0.00056 -0.00115
O2 0.00112 -0.00255 -0.00200
O3 0.00108 0.00352 -0.00050
O4 0.00039 -0.00260 -0.00135
O5 -0.00020 0.00086 -0.00144
O6 0.00173 -0.00104 0.00268
O7 -0.00111 0.00137 -0.00118
O8 0.00082 -0.00153 0.00227
O9 -0.00157 0.00260 0.00086
O10 -0.00093 0.00146 0.00478
O11 0.00005 0.00397 0.00029
O12 0.00738 -0.01467 -0.00084
O13 -0.00011 0.00154 0.00004
O14 0.00008 0.00005 -0.00099
O15 -0.00112 0.00080 -0.00065
O16 0.00063 -0.00022 0.00240
O17 -0.00036 0.00075 -0.00260
O18 -0.00099 0.00094 -0.00093
O19 -0.00067 0.00100 -0.00027
O20 -0.00210 -0.00018 -0.00230
O21 -0.00091 0.00316 -0.00132
O22 0.00032 -0.03655 -0.00170
O23 -0.00020 -0.00897 0.00292
O24 -0.00212 -0.00023 0.00172
O25 0.00135 -0.00070 -0.00011
O26 -0.00211 0.00145 -0.00014
O27 0.00188 -0.00241 -0.00072
O28 0.00118 -0.00304 -0.00065
O29 -0.00021 0.00193 0.00062
O30 -0.00581 -0.01328 0.00008
O31 0.00003 0.00376 0.00047
O32 -0.00063 0.00325 0.00179
O33 0.00163 0.00069 -0.00145
O34 0.00071 0.00119 0.00118
O35 -0.00063 -0.00060 -0.00156
O36 0.00018 -0.00031 0.00069
Xe1 0.00006 -0.00008 0.00031
Xe2 0.00034 -0.00005 -0.00175
Xe3 -0.00019 0.00073 0.00022
Xe4 0.00042 0.00036 0.00017
Pb1 0.00075 0.00982 -0.00018
Pb2 -0.00937 -0.00777 -0.00536
Pb3 -0.00228 -0.00907 0.02051
Pb4 -0.00171 -0.00294 -0.00063
Pb5 0.01583 -0.01330 0.01088
Pb6 0.00048 -0.00091 -0.00042
Pb7 -0.00050 -0.00197 -0.00062
Pb8 0.01032 -0.00754 -0.00409
Pb9 0.00000 -0.00111 0.00100
Pb10 0.00196 -0.00662 -0.00295
Pb11 -0.01680 -0.01351 0.00789
Pb12 0.00230 -0.00067 -0.00460

Li1 moved by -0.00046 -0.00163 0.01490; energy -186719.446504
Li1 0.00181 0.02842 -0.05454
Li2 -0.00011 0.00051 -0.00001
Li3 -0.00113 0.00006 0.00046
Li4 0.00001 0.00013 -0.00048
Li5 -0.00274 0.00151 0.00111
Li6 -0.00023 0.00334 0.00817
Li7 -0.00080 -0.00001 0.00121
Li8 -0.00027 -0.00127 -0.00013
O1 0.00021 0.00053 -0.00020
O2 0.00131 -0.00147 -0.00064
O3 -0.00032 -0.00026 0.00192
O4 -0.00010 0.00148 0.00285
O5 0.00024 0.00172 0.00149
O6 -0.00130 -0.00265 -0.00033
O7 -0.00113 0.00149 -0.00127
O8 0.00085 -0.00165 0.00237
O9 -0.00101 0.00164 0.00073
O10 -0.00022 0.00056 0.00223
O11 0.00039 0.00175 0.00089
O12 -0.00922 -0.00040 0.01026
O13 -0.00061 -0.00131 0.00012
O14 0.00005 -0.00044 0.00015
O15 -0.00210 0.00131 -0.00082
O16 0.00144 0.00020 0.00348
O17 -0.00128 0.00039 -0.00359
O18 -0.00062 0.00132 0.00045
O19 -0.00070 0.00054 0.00167
O20 -0.00141 0.00170 -0.00066
O21 0.00014 0.00022 0.00096
O22 -0.00060 -0.00314 0.00879
O23 -0.00135 0.00095 0.02077
O24 0.00075 -0.00179 -0.00060
O25 0.00174 -0.00097 -0.00020
O26 -0.00249 0.00171 -0.00013
O27 0.00124 -0.00160 -0.00066
O28 0.00138 0.00004 -0.01106
O29 -0.00030 0.00025 0.00090
O30 0.00744 0.00067 0.01404
O31 -0.00006 0.00310 0.00400
O32 -0.00040 0.00102 0.00104
O33 0.00248 0.00120 -0.00152
O34 0.00157 0.00183 0.00180
O35 -0.00129 -0.00117 -0.00219
O36 -0.00016 -0.00075 -0.00047
Xe1 0.00006 -0.00010 0.00030
Xe2 0.00032 -0.00004 -0.00171
Xe3 -0.00022 0.00072 0.00026
Xe4 0.00041 0.00038 0.00016
Pb1 0.00154 -0.00007 -0.00090
Pb2 -0.00157 0.00229 -0.00334
Pb3 -0.00261 -0.02175 0.00925
Pb4 -0.00163 0.00041 -0.00241
Pb5 0.01624 -0.01323 -0.00261
Pb6 0.00047 -0.00046 -0.00016
Pb7 -0.00035 -0.00083 0.00079
Pb8 0.00242 0.00144 -0.00310
Pb9 0.00003 -0.00146 0.00053
Pb10 0.00194 -0.00190 -0.00481
Pb11 -0.01415 -0.01065 -0.00698
Pb12 0.00603 0.00455 0.00228

Li1 moved by 0.00046 0.00163 -0.01490; energy -186719.446507
Li1 -0.00204 -0.02904 0.05612
Li2 -0.00026 -0.00075 0.00023
Li3 0.00071 0.00015 0.00039
Li4 -0.00001 0.00086 0.00096
Li5 0.00231 -0.00256 -0.00032
Li6 0.00070 -0.00187 -0.00722
Li7 -0.00069 0.00006 0.00201
Li8 -0.00029 0.00060 0.00010
O1 0.00039 -0.00055 -0.00175
O2 0.00007 -0.00159 -0.00199
O3 0.00015 -0.00065 0.00035
O4 0.00026 0.00031 -0.00106
O5 -0.00070 0.00076 -0.00138
O6 0.00163 0.00207 0.00098
O7 -0.00108 0.00128 -0.00111
O8 0.00079 -0.00146 0.00219
O9 -0.00228 0.00346 0.00095
O10 -0.00104 0.00121 0.00021
O11 0.00050 0.00267 -0.00122
O12 0.00887 -0.00012 -0.01077
O13 0.00018 -0.00006 -0.00246
O14 0.00026 -0.00037 -0.00152
O15 0.00076 -0.00246 0.00133
O16 0.00001 -0.00053 0.00161
O17 0.00034 0.00103 -0.00182
O18 -0.00123 0.00068 -0.00194
O19 -0.00049 -0.00232 -0.00016
O20 0.00071 -0.00038 -0.00043
O21 -0.00015 -0.00009 -0.00086
O22 0.00042 0.00257 -0.01005
O23 0.00169 0.00128 -0.02358
O24 -0.00195 0.00243 0.00016
O25 0.00067 -0.00015 -0.00026
O26 -0.00133 0.00091 -0.00002
O27 0.00268 -0.00317 -0.00070
O28 0.00044 0.00090 0.00877
O29 -0.00066 0.00113 -0.00085
O30 -0.00817 -0.00193 -0.01189
O31 -0.00004 -0.00432 -0.00389
O32 -0.00029 -0.00061 -0.00125
O33 -0.00009 -0.00255 0.00045
O34 0.00011 0.00068 0.00076
O35 -0.00015 -0.00017 -0.00109
O36 0.00042 0.00002 0.00157
Xe1 0.00005 -0.00012 0.00033
Xe2 0.00038 -0.00004 -0.00174
Xe3 -0.00018 0.00075 0.00020
Xe4 0.00042 0.00036 0.00019
Pb1 -0.00091 -0.00212 0.00394
Pb2 -0.00121 -0.00238 0.00259
Pb3 0.00198 0.01876 -0.00819
Pb4 -0.00168 0.00089 0.00158
Pb5 -0.01278 0.01292 0.00478
Pb6 0.00063 -0.00102 -0.00290
Pb7 -0.00052 -0.00182 -0.00057
Pb8 0.00159 -0.00237 0.00300
Pb9 -0.00047 0.00044 -0.00013
Pb10 0.00192 0.00045 0.00240
Pb11 0.01105 0.01227 0.00746
Pb12 -0.00244 -0.00429 -0.00240

Li2 moved by 0.01499 -0.00002 0.00039; energy -186719.446574
Li1 0.00222 0.00037 -0.00046
Li2 -0.04893 0.00356 0.00079
Li3 -0.00020 0.00009 0.00045
Li4 0.00023 0.00042 0.00021
Li5 -0.00018 -0.00042 0.00070
Li6 0.00655 0.00081 0.00082
Li7 -0.00074 0.00002 0.00161
Li8 -0.00057 -0.00034 -0.00005
O1 0.00030 0.00001 -0.00097
O2 0.00067 -0.00148 -0.00124
O3 -0.00006 -0.00098 0.00160
O4 0.00975 0.00052 0.00170
O5 0.00560 -0.00327 0.00027
O6 0.01793 -0.00029 -0.00317
O7 -0.00111 0.00139 -0.00120
O8 0.00082 -0.00156 0.00229
O9 -0.00164 0.00255 0.00084
O10 -0.00038 0.00085 0.00108
O11 0.00044 0.00205 -0.00019
O12 -0.00058 -0.00256 -0.00253
O13 -0.00001 -0.00067 -0.00099
O14 0.00425 -0.00026 -0.00052
O15 -0.00030 0.00025 -0.00020
O16 0.00073 -0.00017 0.00254
O17 -0.00048 0.00071 -0.00272
O18 -0.00093 0.00100 -0.00076
O19 -0.00059 -0.00088 0.00074
O20 -0.00038 0.00058 -0.00070
O21 -0.00007 0.00069 -0.00045
O22 -0.00234 -0.00032 -0.00085
O23 -0.00404 0.00054 -0.00036
O24 0.01654 0.00038 0.00392
O25 0.00121 -0.00056 -0.00024
O26 -0.00191 0.00131 -0.00008
O27 0.00195 -0.00238 -0.00068
O28 0.00073 0.00044 -0.00109
O29 -0.00049 0.00092 0.00001
O30 -0.00066 0.00042 0.00265
O31 -0.00041 -0.00072 0.00005
O32 -0.00482 0.00012 -0.00027
O33 0.00128 -0.00117 -0.00016
O34 0.00085 0.00126 0.00128
O35 -0.00073 -0.00068 -0.00165
O36 0.00013 -0.00036 0.00054
Xe1 0.00006 -0.00011 0.00031
Xe2 0.00040 0.00000 -0.00182
Xe3 0.00001 0.00075 0.00024
Xe4 0.00040 0.00036 0.00020
Pb1 -0.00296 -0.00155 0.00111
Pb2 0.00306 -0.01443 0.00727
Pb3 -0.00039 -0.00134 0.00059
Pb4 -0.00166 0.00065 -0.00042
Pb5 0.00356 0.00852 0.00121
Pb6 0.00040 -0.00108 -0.00131
Pb7 -0.01298 -0.00160 -0.00049
Pb8 0.00696 0.01373 -0.00765
Pb9 -0.00021 -0.00054 0.00018
Pb10 0.00192 -0.00072 -0.00119
Pb11 0.00002 -0.00486 -0.00037
Pb12 0.00179 0.00002 -0.00057

Li2 moved by -0.01499 0.00002 -0.00039; energy -186719.446580
Li1 -0.00204 0.00035 -0.00074
Li2 0.04843 -0.00139 0.00105
Li3 -0.00020 0.00012 0.00040
Li4 -0.00023 0.00057 0.00027
Li5 -0.00022 -0.00066 0.00011
Li6 -0.00610 0.00064 0.00025
Li7 -0.00074 0.00003 0.00161
Li8 0.00001 -0.00033 0.00002
O1 0.00031 -0.00004 -0.00100
O2 0.00070 -0.00159 -0.00140
O3 -0.00010 0.00008 0.00066
O4 -0.00957 0.00141 -0.00010
O5 -0.00598 0.00520 -0.00016
O6 -0.01614 -0.00122 0.00310
O7 -0.00110 0.00138 -0.00118
O8 0.00081 -0.00155 0.00228
O9 -0.00165 0.00256 0.00084
O10 -0.00089 0.00091 0.00130
O11 0.00045 0.00238 -0.00017
O12 0.00015 0.00204 0.00213
O13 -0.00041 -0.00071 -0.00133
O14 -0.00394 -0.00055 -0.00084
O15 -0.00101 -0.00139 0.00071
O16 0.00072 -0.00017 0.00254
O17 -0.00046 0.00072 -0.00269
O18 -0.00093 0.00100 -0.00074
O19 -0.00060 -0.00093 0.00075
O20 -0.00031 0.00073 -0.00041
O21 0.00004 -0.00056 0.00054
O22 0.00215 -0.00041 -0.00030
O23 0.00421 0.00033 -0.00003
O24 -0.01913 -0.00071 -0.00517
O25 0.00120 -0.00056 -0.00023
O26 -0.00192 0.00131 -0.00008
O27 0.00198 -0.00240 -0.00068
O28 0.00107 0.00050 -0.00096
O29 -0.00047 0.00046 0.00003
O30 -0.00023 -0.00177 -0.00046
O31 0.00031 -0.00053 0.00006
O32 0.00413 0.00028 0.00009
O33 0.00108 -0.00016 -0.00091
O34 0.00083 0.00124 0.00127
O35 -0.00070 -0.00066 -0.00163
O36 0.00013 -0.00036 0.00056
Xe1 0.00005 -0.00011 0.00032
Xe2 0.00030 -0.00008 -0.00163
Xe3 -0.00042 0.00073 0.00022
Xe4 0.00043 0.00038 0.00015
Pb1 0.00360 -0.00077 0.00199
Pb2 -0.00591 0.01418 -0.00807
Pb3 -0.00020 -0.00121 0.00040
Pb4 -0.00165 0.00065 -0.00039
Pb5 -0.00013 -0.00877 0.00086
Pb6 0.00070 -0.00043 -0.00173
Pb7 0.01210 -0.00088 0.00089
Pb8 -0.00286 -0.01482 0.00750
Pb9 -0.00023 -0.00047 0.00022
Pb10 0.00195 -0.00072 -0.00119
Pb11 -0.00304 0.00656 0.00074
Pb12 0.00169 0.00015 0.00047

Li2 moved by -0.00016 0.01500 0.00016; energy -186719.445813
Li1 0.00017 -0.00125 -0.00016
Li2 0.00287 -0.15143 0.00145
Li3 -0.00016 -0.00019 0.00040
Li4 -0.00002 0.00296 0.00057
Li5 -0.00010 -0.00034 0.00112
Li6 0.00010 -0.00270 -0.00001
Li7 -0.00072 0.00030 0.00156
Li8 -0.00028 0.00147 0.00032
O1 0.00035 -0.00039 -0.00074
O2 0.00133 -0.00131 -0.00018
O3 -0.00004 -0.00326 0.00284
O4 0.00013 0.01598 -0.00397
O5 -0.00470 0.07492 -0.00902
O6 -0.00232 0.00906 0.00141
O7 -0.00111 0.00143 -0.00124
O8 0.00082 -0.00160 0.00231
O9 -0.00164 0.00248 0.00083
O10 -0.00043 0.00071 -0.00032
O11 0.00022 0.00135 -0.00061
O12 -0.00014 0.00273 -0.00551
O13 -0.00032 -0.00512 -0.00511
O14 0.00018 -0.00396 -0.00051
O15 -0.00186 -0.00428 0.00113
O16 0.00081 -0.00012 0.00268
O17 -0.00057 0.00068 -0.00281
O18 -0.00088 0.00104 -0.00059
O19 -0.00065 -0.00140 0.00114
O20 -0.00150 0.00064 0.00095
O21 -0.00015 -0.00262 0.00177
O22 -0.00025 0.00055 0.00211
O23 0.00077 0.00116 -0.00092
O24 0.00255 0.01029 0.00150
O25 0.00117 -0.00053 -0.00028
O26 -0.00187 0.00128 -0.00006
O27 0.00196 -0.00234 -0.00066
O28 0.00077 0.00160 -0.00155
O29 -0.00003 -0.00006 -0.00046
O30 -0.00038 0.00141 -0.00317
O31 -0.00021 -0.00236 -0.00159
O32 -0.00035 -0.00219 0.00011
O33 0.00235 -0.00427 0.00013
O34 0.00092 0.00132 0.00134
O35 -0.00077 -0.00073 -0.00170
O36 0.00009 -0.00040 0.00045
Xe1 0.00003 -0.00024 0.00040
Xe2 0.00035 -0.00003 -0.00183
Xe3 -0.00024 0.00070 0.00026
Xe4 0.00039 0.00040 0.00013
Pb1 0.00012 -0.01113 0.00259
Pb2 -0.01298 0.01391 -0.00864
Pb3 -0.00016 -0.00215 -0.00133
Pb4 -0.00188 0.00432 0.00096
Pb5 0.01188 0.01139 0.00861
Pb6 0.00029 0.00449 -0.00682
Pb7 -0.00107 0.01123 0.02062
Pb8 0.01402 0.01385 -0.00799
Pb9 -0.00028 -0.00022 -0.00016
Pb10 0.00207 0.00251 -0.00081
Pb11 -0.00988 0.01010 0.00761
Pb12 0.00124 0.00036 0.00153

Li2 moved by 0.00016 -0.01500 -0.00016; energy -186719.445844
Li1 0.00001 0.00194 -0.00108
Li2 -0.00280 0.14563 -0.00061
Li3 -0.00024 0.00040 0.00045
Li4 0.00002 -0.00197 -0.00009
Li5 -0.00029 -0.00074 -0.00031
Li6 0.00036 0.00418 0.00114
Li7 -0.00076 -0.00025 0.00166
Li8 -0.00027 -0.00214 -0.00035
O1 0.00025 0.00035 -0.00123
O2 0.00003 -0.00175 -0.00246
O3 -0.00012 0.00236 -0.00059
O4 0.00003 -0.01464 0.00657
O5 0.00380 -0.06598 0.00830
O6 0.00303 -0.00988 -0.00097
O7 -0.00110 0.00134 -0.00115
O8 0.00081 -0.00151 0.00225
O9 -0.00166 0.00263 0.00085
O10 -0.00085 0.00106 0.00271
O11 0.00067 0.00307 0.00025
O12 -0.00033 -0.00320 0.00512
O13 -0.00010 0.00371 0.00275
O14 0.00012 0.00317 -0.00084
O15 0.00054 0.00313 -0.00062
O16 0.00063 -0.00022 0.00241
O17 -0.00037 0.00075 -0.00260
O18 -0.00098 0.00096 -0.00091
O19 -0.00053 -0.00042 0.00035
O20 0.00082 0.00067 -0.00206
O21 0.00014 0.00276 -0.00168
O22 0.00006 -0.00130 -0.00324
O23 -0.00061 -0.00017 0.00055
O24 -0.00413 -0.00991 -0.00218
O25 0.00125 -0.00060 -0.00019
O26 -0.00196 0.00134 -0.00009
O27 0.00198 -0.00245 -0.00070
O28 0.00103 -0.00065 -0.00050
O29 -0.00092 0.00144 0.00050
O30 -0.00048 -0.00274 0.00537
O31 0.00011 0.00114 0.00171
O32 -0.00035 0.00258 -0.00029
O33 0.00000 0.00294 -0.00119
O34 0.00076 0.00118 0.00121
O35 -0.00067 -0.00061 -0.00158
O36 0.00017 -0.00032 0.00065
Xe1 0.00007 0.00001 0.00023
Xe2 0.00035 -0.00006 -0.00162
Xe3 -0.00016 0.00077 0.00020
Xe4 0.00044 0.00034 0.00022
Pb1 0.00051 0.00879 0.00050
Pb2 0.01041 -0.01412 0.00794
Pb3 -0.00042 -0.00040 0.00229
Pb4 -0.00143 -0.00300 -0.00175
Pb5 -0.00824 -0.01160 -0.00650
Pb6 0.00081 -0.00593 0.00375
Pb7 0.00021 -0.01393 -0.02077
Pb8 -0.01021 -0.01490 0.00794
Pb9 -0.00016 -0.00080 0.00056
Pb10 0.00179 -0.00395 -0.00158
Pb11 0.00669 -0.00837 -0.00722
Pb12 0.00225 -0.00018 -0.00164

Li2 moved by -0.00046 -0.00163 0.01490; energy -186719.446401
Li1 0.00031 0.00031 -0.00081
Li2 0.00280 0.01900 -0.07104
Li3 -0.00006 0.00015 0.00055
Li4 -0.00001 0.00057 -0.00025
Li5 -0.00018 -0.00028 0.00087
Li6 0.00027 0.00031 -0.00036
Li7 -0.00077 -0.00002 0.00164
Li8 -0.00026 -0.00001 -0.00043
O1 0.00031 0.00012 -0.00098
O2 -0.00018 -0.00113 -0.00249
O3 -0.00067 0.00102 0.00106
O4 -0.00056 -0.00727 0.02693
O5 0.00005 -0.01283 0.00983
O6 -0.00406 -0.00154 0.01425
O7 -0.00113 0.00149 -0.00127
O8 0.00084 -0.00164 0.00236
O9 -0.00139 0.00212 0.00075
O10 -0.00026 0.00052 0.00061
O11 0.00056 0.00211 -0.00007
O12 -0.00290 -0.00446 -0.00150
O13 0.00006 0.00010 0.00095
O14 -0.00012 -0.00113 0.00354
O15 -0.00018 -0.00026 0.00094
O16 0.00118 0.00004 0.00309
O17 -0.00096 0.00052 -0.00326
O18 -0.00082 0.00113 -0.00030
O19 -0.00054 -0.00054 0.00076
O20 0.00103 0.00138 -0.00187
O21 0.00056 0.00179 -0.00018
O22 -0.00032 0.00078 0.00208
O23 -0.00038 0.00073 0.00200
O24 0.00302 -0.00037 0.01467
O25 0.00183 -0.00093 -0.00027
O26 -0.00255 0.00169 -0.00008
O27 0.00167 -0.00199 -0.00061
O28 0.00085 -0.00002 -0.00147
O29 -0.00063 0.00077 -0.00011
O30 0.00111 -0.00332 0.00052
O31 -0.00013 -0.00087 0.00122
O32 -0.00060 -0.00194 0.00104
O33 0.00061 -0.00030 0.00021
O34 0.00118 0.00149 0.00150
O35 -0.00099 -0.00089 -0.00190
O36 0.00003 -0.00051 0.00010
Xe1 0.00006 -0.00012 0.00030
Xe2 0.00026 -0.00011 -0.00158
Xe3 -0.00024 0.00072 0.00023
Xe4 0.00041 0.00037 0.00014
Pb1 -0.00101 0.00093 0.01869
Pb2 0.00787 -0.00787 -0.00994
Pb3 -0.00025 -0.00136 0.00016
Pb4 -0.00162 0.00006 -0.00113
Pb5 0.00188 0.00387 -0.00538
Pb6 0.00072 -0.00397 -0.00144
Pb7 -0.00072 0.01803 0.01229
Pb8 -0.00699 -0.00926 -0.00984
Pb9 -0.00027 -0.00096 0.00083
Pb10 0.00194 -0.00106 -0.00197
Pb11 -0.00100 0.00412 -0.00494
Pb12 0.00133 0.00069 0.00122

Li2 moved by 0.00046 0.00163 -0.01490; energy -186719.446408
Li1 -0.00013 0.00040 -0.00043
Li2 -0.00308 -0.01671 0.06909
Li3 -0.00033 0.00006 0.00029
Li4 0.00000 0.00042 0.00073
Li5 -0.00021 -0.00080 -0.00006
Li6 0.00018 0.00118 0.00150
Li7 -0.00071 0.00006 0.00159
Li8 -0.00030 -0.00066 0.00040
O1 0.00029 -0.00015 -0.00099
O2 0.00155 -0.00192 -0.00017
O3 0.00051 -0.00190 0.00119
O4 0.00069 0.00748 -0.02303
O5 -0.00050 0.01512 -0.00944
O6 0.00458 0.00077 -0.01367
O7 -0.00109 0.00129 -0.00113
O8 0.00080 -0.00146 0.00220
O9 -0.00190 0.00297 0.00092
O10 -0.00101 0.00124 0.00176
O11 0.00033 0.00232 -0.00029
O12 0.00240 0.00390 0.00111
O13 -0.00048 -0.00149 -0.00327
O14 0.00043 0.00032 -0.00491
O15 -0.00116 -0.00087 -0.00046
O16 0.00027 -0.00037 0.00199
O17 0.00001 0.00090 -0.00218
O18 -0.00103 0.00087 -0.00121
O19 -0.00064 -0.00126 0.00072
O20 -0.00171 -0.00007 0.00076
O21 -0.00058 -0.00164 0.00026
O22 0.00012 -0.00153 -0.00321
O23 0.00053 0.00026 -0.00235
O24 -0.00438 0.00082 -0.01517
O25 0.00062 -0.00022 -0.00020
O26 -0.00132 0.00096 -0.00007
O27 0.00225 -0.00277 -0.00074
O28 0.00094 0.00097 -0.00059
O29 -0.00032 0.00061 0.00015
O30 -0.00196 0.00194 0.00169
O31 0.00004 -0.00035 -0.00109
O32 -0.00009 0.00234 -0.00123
O33 0.00177 -0.00103 -0.00131
O34 0.00051 0.00102 0.00105
O35 -0.00045 -0.00046 -0.00139
O36 0.00022 -0.00022 0.00098
Xe1 0.00005 -0.00010 0.00033
Xe2 0.00045 0.00003 -0.00188
Xe3 -0.00017 0.00075 0.00022
Xe4 0.00042 0.00037 0.00021
Pb1 0.00161 -0.00325 -0.01519
Pb2 -0.01069 0.00778 0.00903
Pb3 -0.00034 -0.00121 0.00080
Pb4 -0.00169 0.00124 0.00032
Pb5 0.00160 -0.00427 0.00734
Pb6 0.00038 0.00253 -0.00157
Pb7 -0.00015 -0.02105 -0.01210
Pb8 0.01106 0.00832 0.00958
Pb9 -0.00017 -0.00007 -0.00044
Pb10 0.00192 -0.00040 -0.00044
Pb11 -0.00207 -0.00253 0.00521
Pb12 0.00215 -0.00051 -0.00133

Li3 moved by 0.01499 -0.00002 0.00039; energy -186719.446336
Li1 0.00022 0.00067 -0.00151
Li2 -0.00019 -0.00007 0.00024
Li3 -0.08052 0.00965 -0.00221
Li4 0.00000 0.00045 0.00034
Li5 -0.00371 0.00164 -0.00168
Li6 0.00024 0.00081 0.00075
Li7 -0.00080 -0.00008 0.00144
Li8 -0.00028 -0.00040 0.00012
O1 0.00082 -0.00074 -0.00156
O2 0.01156 0.00097 0.00072
O3 0.00003 -0.00030 0.00081
O4 -0.00002 0.00092 0.00093
O5 -0.00023 0.00127 -0.00020
O6 0.00019 -0.00031 0.00011
O7 -0.00113 0.00131 -0.00106
O8 0.00082 -0.00150 0.00219
O9 -0.00297 0.00386 0.00099
O10 0.02141 -0.01433 0.01259
O11 0.00093 0.00221 -0.00021
O12 0.00180 0.00027 -0.00099
O13 -0.00019 -0.00068 -0.00154
O14 0.00016 -0.00033 -0.00098
O15 -0.00075 -0.00056 -0.00005
O16 0.00036 -0.00036 0.00215
O17 -0.00009 0.00088 -0.00231
O18 -0.00070 0.00060 -0.00082
O19 -0.00035 -0.00155 0.00150
O20 -0.00472 -0.00014 -0.00048
O21 -0.00013 0.00038 -0.00027
O22 -0.00008 0.00023 0.00048
O23 0.00016 0.00037 -0.00062
O24 -0.00060 0.00028 -0.00043
O25 0.01044 -0.00615 0.00051
O26 -0.01173 0.00665 0.00164
O27 0.00431 -0.00441 -0.00159
O28 0.03540 0.00423 -0.01713
O29 -0.00073 0.00139 -0.00041
O30 -0.00264 -0.00010 0.00049
O31 -0.00003 -0.00050 -0.00020
O32 -0.00035 0.00037 -0.00018
O33 0.00129 -0.00065 -0.00086
O34 0.00040 0.00107 0.00112
O35 -0.00047 -0.00070 -0.00153
O36 0.00042 -0.00031 0.00183
Xe1 0.00008 -0.00008 0.00029
Xe2 0.00034 -0.00004 -0.00171
Xe3 -0.00021 0.00074 0.00024
Xe4 0.00041 0.00035 0.00019
Pb1 0.00357 0.00333 0.01595
Pb2 -0.00183 -0.00029 -0.00004
Pb3 0.00305 -0.01390 -0.00900
Pb4 -0.00179 -0.00002 0.00026
Pb5 0.00192 -0.00046 0.00189
Pb6 0.00052 -0.00069 -0.00107
Pb7 -0.00045 -0.00136 0.00049
Pb8 0.00243 -0.00067 0.00027
Pb9 0.00133 0.00440 0.00082
Pb10 0.00210 -0.00118 -0.00087
Pb11 -0.00173 0.00059 0.00103
Pb12 0.01271 0.00296 -0.00103

Li3 moved by -0.01499 0.00002 -0.00039; energy -186719.446353
Li1 -0.00004 0.00004 0.00027
Li2 -0.00018 -0.00016 -0.00004
Li3 0.07855 -0.01105 0.00633
Li4 0.00000 0.00054 0.00014
Li5 0.00327 -0.00280 0.00256
Li6 0.00021 0.00069 0.00038
Li7 -0.00069 0.00013 0.00179
Li8 -0.00028 -0.00028 -0.00015
O1 -0.00023 0.00073 -0.00039
O2 -0.01015 -0.00394 -0.00339
O3 -0.00019 -0.00058 0.00144
O4 0.00019 0.00089 0.00087
O5 -0.00022 0.00121 0.00032
O6 0.00013 -0.00030 0.00053
O7 -0.00108 0.00146 -0.00133
O8 0.00081 -0.00161 0.00238
O9 -0.00031 0.00121 0.00068
O10 -0.02413 0.01744 -0.01136
O11 -0.00005 0.00222 -0.00015
O12 -0.00226 -0.00079 0.00062
O13 -0.00023 -0.00070 -0.00080
O14 0.00014 -0.00049 -0.00038
O15 -0.00059 -0.00059 0.00056
O16 0.00109 0.00003 0.00294
O17 -0.00085 0.00054 -0.00311
O18 -0.00114 0.00138 -0.00069
O19 -0.00083 -0.00026 0.00000
O20 0.00403 0.00144 -0.00061
O21 0.00011 -0.00023 0.00035
O22 -0.00011 -0.00098 -0.00160
O23 0.00000 0.00061 0.00026
O24 -0.00058 0.00032 0.00000
O25 -0.00821 0.00514 -0.00096
O26 0.00808 -0.00413 -0.00186
O27 -0.00039 -0.00037 0.00023
O28 -0.03073 -0.00288 0.01327
O29 -0.00024 -0.00001 0.00046
O30 0.00178 -0.00125 0.00170
O31 -0.00006 -0.00071 0.00033
O32 -0.00035 0.00004 -0.00001
O33 0.00109 -0.00069 -0.00021
O34 0.00129 0.00144 0.00143
O35 -0.00097 -0.00064 -0.00175
O36 -0.00015 -0.00041 -0.00069
Xe1 0.00003 -0.00014 0.00034
Xe2 0.00036 -0.00004 -0.00174
Xe3 -0.00020 0.00074 0.00022
Xe4 0.00042 0.00039 0.00016
Pb1 -0.00286 -0.00561 -0.01290
Pb2 -0.00099 0.00018 -0.00078
Pb3 -0.00368 0.01125 0.00986
Pb4 -0.00151 0.00131 -0.00108
Pb5 0.00160 0.00010 0.00016
Pb6 0.00058 -0.00079 -0.00200
Pb7 -0.00042 -0.00129 -0.00027
Pb8 0.00163 -0.00028 -0.00044
Pb9 -0.00173 -0.00549 -0.00042
Pb10 0.00176 -0.00028 -0.00153
Pb11 -0.00137 0.00102 -0.00067
Pb12 -0.00915 -0.00272 0.00082

Li3 moved by -0.00016 0.01500 0.00016; energy -186719.446488
Li1 0.00008 -0.00013 -0.00070
Li2 -0.00020 -0.00042 0.00011
Li3 0.01140 -0.06095 0.00986
Li4 0.00000 0.00070 0.00023
Li5 0.00159 0.00664 -0.01061
Li6 0.00023 0.00056 0.00048
Li7 -0.00064 0.00103 0.00155
Li8 -0.00027 -0.00016 -0.00006
O1 0.00091 -0.00288 -0.00250
O2 0.00354 0.01763 0.00140
O3 -0.00006 -0.00126 0.00087
O4 -0.00027 0.00040 -0.00076
O5 -0.00018 0.00134 0.00036
O6 0.00020 -0.00016 0.00021
O7 -0.00104 0.00129 -0.00105
O8 0.00075 -0.00147 0.00205
O9 -0.00691 0.01155 0.00255
O10 -0.01513 0.02283 -0.00882
O11 0.00047 -0.00046 0.00074
O12 -0.00093 0.00024 0.00120
O13 -0.00033 -0.00086 -0.00094
O14 0.00012 -0.00060 -0.00076
O15 -0.00063 -0.00071 0.00045
O16 0.00098 -0.00028 0.00284
O17 -0.00075 0.00068 -0.00305
O18 -0.00039 0.00268 0.00100
O19 0.00014 -0.00346 0.00004
O20 -0.00289 0.00277 -0.00175
O21 0.00011 -0.00052 0.00012
O22 0.00041 -0.00011 -0.00150
O23 0.00007 0.00069 0.00025
O24 -0.00062 0.00044 -0.00041
O25 0.00027 -0.00020 0.00007
O26 -0.00086 0.00149 -0.00060
O27 0.00788 -0.01093 -0.00266
O28 0.00529 0.01376 -0.00249
O29 -0.00082 -0.00126 0.00074
O30 0.00090 -0.00112 0.00259
O31 0.00000 -0.00087 0.00021
O32 -0.00026 0.00004 -0.00015
O33 0.00115 -0.00080 -0.00038
O34 0.00067 0.00116 0.00143
O35 -0.00085 -0.00074 -0.00173
O36 -0.00013 -0.00151 -0.00114
Xe1 0.00007 -0.00011 0.00028
Xe2 0.00035 -0.00005 -0.00173
Xe3 -0.00020 0.00073 0.00023
Xe4 0.00043 0.00038 0.00017
Pb1 0.00436 -0.01097 0.00462
Pb2 -0.00155 0.00029 0.00026
Pb3 -0.01358 0.00255 0.00914
Pb4 -0.00143 0.00289 0.00030
Pb5 0.00172 0.00015 0.00050
Pb6 0.00055 -0.00075 -0.00173
Pb7 -0.00046 -0.00128 0.00013
Pb8 0.00210 0.00003 0.00020
Pb9 0.00500 0.00570 0.00101
Pb10 0.00178 0.00159 -0.00047
Pb11 -0.00140 0.00126 -0.00051
Pb12 -0.00074 0.00151 -0.00182

Li3 moved by 0.00016 -0.01500 -0.00016; energy -186719.446469
Li1 0.00010 0.00084 -0.00053
Li2 -0.00016 0.00019 0.00009
Li3 -0.01039 0.06252 -0.00695
Li4 0.00000 0.00030 0.00025
Li5 -0.00194 -0.00763 0.01116
Li6 0.00022 0.00094 0.00064
Li7 -0.00084 -0.00100 0.00170
Li8 -0.00028 -0.00051 0.00003
O1 -0.00032 0.00285 0.00053
O2 -0.00249 -0.02243 -0.00532
O3 -0.00010 0.00037 0.00139
O4 0.00045 0.00142 0.00257
O5 -0.00028 0.00114 -0.00023
O6 0.00012 -0.00045 0.00044
O7 -0.00118 0.00148 -0.00133
O8 0.00089 -0.00163 0.00251
O9 0.00342 -0.00609 -0.00079
O10 0.01285 -0.02067 0.01057
O11 0.00041 0.00486 -0.00109
O12 0.00047 -0.00074 -0.00155
O13 -0.00009 -0.00052 -0.00139
O14 0.00019 -0.00021 -0.00059
O15 -0.00070 -0.00044 0.00007
O16 0.00044 -0.00007 0.00221
O17 -0.00016 0.00075 -0.00232
O18 -0.00145 -0.00075 -0.00251
O19 -0.00132 0.00166 0.00144
O20 0.00225 -0.00148 0.00065
O21 -0.00013 0.00066 -0.00002
O22 -0.00061 -0.00064 0.00037
O23 0.00009 0.00028 -0.00061
O24 -0.00056 0.00017 -0.00002
O25 0.00224 -0.00098 -0.00052
O26 -0.00306 0.00120 0.00046
O27 -0.00374 0.00593 0.00126
O28 -0.00377 -0.01287 0.00057
O29 -0.00014 0.00262 -0.00067
O30 -0.00178 -0.00022 -0.00039
O31 -0.00010 -0.00033 -0.00007
O32 -0.00044 0.00038 -0.00004
O33 0.00123 -0.00054 -0.00069
O34 0.00098 0.00133 0.00110
O35 -0.00058 -0.00058 -0.00154
O36 0.00039 0.00081 0.00227
Xe1 0.00004 -0.00011 0.00035
Xe2 0.00035 -0.00003 -0.00172
Xe3 -0.00020 0.00074 0.00023
Xe4 0.00040 0.00036 0.00018
Pb1 -0.00367 0.00875 -0.00132
Pb2 -0.00126 -0.00040 -0.00108
Pb3 0.01312 -0.00515 -0.00832
Pb4 -0.00187 -0.00158 -0.00112
Pb5 0.00180 -0.00051 0.00154
Pb6 0.00055 -0.00074 -0.00135
Pb7 -0.00041 -0.00137 0.00008
Pb8 0.00195 -0.00098 -0.00038
Pb9 -0.00553 -0.00680 -0.00062
Pb10 0.00208 -0.00303 -0.00194
Pb11 -0.00171 0.00034 0.00085
Pb12 0.00426 -0.00139 0.00161

Li3 moved by -0.00046 -0.00163 0.01490; energy -186719.446470
Li1 -0.00017 0.00041 -0.00056
Li2 -0.00015 -0.00011 0.00022
Li3 -0.00156 0.01530 -0.06078
Li4 0.00000 0.00053 0.00018
Li5 -0.00163 -0.00978 0.00684
Li6 0.00023 0.00076 0.00064
Li7 -0.00048 -0.00002 0.00215
Li8 -0.00027 -0.00033 -0.00006
O1 -0.00061 -0.00019 -0.00092
O2 0.00256 0.00334 0.00757
O3 -0.00023 -0.00067 0.00109
O4 -0.00019 0.00029 0.00044
O5 -0.00036 0.00143 -0.00016
O6 0.00018 -0.00035 0.00023
O7 -0.00095 0.00085 -0.00086
O8 0.00069 -0.00101 0.00178
O9 -0.00577 0.00901 0.00176
O10 0.00555 -0.00856 0.01720
O11 0.00058 0.00304 -0.00033
O12 0.00004 0.00038 -0.00166
O13 -0.00072 0.00006 -0.00058
O14 0.00005 -0.00052 -0.00060
O15 -0.00063 -0.00056 0.00042
O16 -0.00101 -0.00106 0.00024
O17 0.00152 0.00147 -0.00055
O18 -0.00381 -0.00183 -0.01023
O19 -0.00009 -0.00225 0.00064
O20 -0.00077 -0.00081 0.00022
O21 0.00005 -0.00115 0.00100
O22 0.00023 -0.00067 -0.00092
O23 0.00034 0.00061 -0.00041
O24 -0.00059 0.00029 -0.00034
O25 -0.00913 0.00589 -0.00131
O26 0.01014 -0.00537 -0.00039
O27 0.00666 -0.00901 -0.00124
O28 -0.01358 0.00282 0.01684
O29 -0.00113 -0.00290 0.00282
O30 -0.00126 0.00011 0.00088
O31 0.00029 -0.00005 0.00050
O32 -0.00015 0.00014 0.00001
O33 0.00119 -0.00063 -0.00048
O34 -0.00053 0.00019 0.00049
O35 0.00017 0.00023 -0.00081
O36 0.00304 0.00255 0.01156
Xe1 0.00006 -0.00013 0.00027
Xe2 0.00035 -0.00003 -0.00174
Xe3 -0.00020 0.00073 0.00022
Xe4 0.00040 0.00036 0.00015
Pb1 0.01163 0.00154 0.01725
Pb2 -0.00156 0.00040 -0.00015
Pb3 -0.00622 0.00290 0.00206
Pb4 0.00030 0.00116 -0.00100
Pb5 0.00174 -0.00139 0.00181
Pb6 0.00051 -0.00082 -0.00149
Pb7 -0.00045 -0.00128 0.00011
Pb8 0.00209 0.00030 -0.00035
Pb9 0.00023 -0.00139 -0.00280
Pb10 0.00017 0.00039 -0.00138
Pb11 -0.00164 0.00006 0.00002
Pb12 0.00493 -0.00463 -0.00544

Li3 moved by 0.00046 0.00163 -0.01490; energy -186719.446468
Li1 0.00036 0.00029 -0.00069
Li2 -0.00021 -0.00012 -0.00003
Li3 0.00107 -0.01548 0.06254
Li4 0.00000 0.00046 0.00029
Li5 0.00127 0.00896 -0.00611
Li6 0.00022 0.00074 0.00048
Li7 -0.00101 0.00007 0.00107
Li8 -0.00029 -0.00034 0.00002
O1 0.00122 0.00013 -0.00108
O2 -0.00119 -0.00672 -0.01049
O3 0.00006 -0.00022 0.00116
O4 0.00035 0.00154 0.00137
O5 -0.00009 0.00104 0.00030
O6 0.00014 -0.00026 0.00043
O7 -0.00127 0.00193 -0.00153
O8 0.00095 -0.00210 0.00279
O9 0.00247 -0.00391 -0.00009
O10 -0.00756 0.01092 -0.01501
O11 0.00032 0.00137 -0.00002
O12 -0.00049 -0.00090 0.00133
O13 0.00030 -0.00145 -0.00175
O14 0.00026 -0.00029 -0.00075
O15 -0.00070 -0.00059 0.00009
O16 0.00248 0.00075 0.00487
O17 -0.00248 -0.00006 -0.00489
O18 0.00185 0.00357 0.00827
O19 -0.00109 0.00042 0.00083
O20 0.00008 0.00212 -0.00135
O21 -0.00006 0.00129 -0.00091
O22 -0.00042 -0.00007 -0.00022
O23 -0.00019 0.00037 0.00006
O24 -0.00058 0.00032 -0.00008
O25 0.01142 -0.00693 0.00081
O26 -0.01379 0.00789 0.00029
O27 -0.00273 0.00425 -0.00009
O28 0.01630 -0.00165 -0.01916
O29 0.00016 0.00425 -0.00274
O30 0.00040 -0.00146 0.00132
O31 -0.00038 -0.00117 -0.00036
O32 -0.00054 0.00028 -0.00020
O33 0.00119 -0.00072 -0.00058
O34 0.00226 0.00236 0.00210
O35 -0.00165 -0.00160 -0.00250
O36 -0.00261 -0.00310 -0.00984
Xe1 0.00005 -0.00009 0.00036
Xe2 0.00035 -0.00005 -0.00171
Xe3 -0.00020 0.00074 0.00024
Xe4 0.00043 0.00038 0.00020
Pb1 -0.01133 -0.00395 -0.01437
Pb2 -0.00125 -0.00051 -0.00067
Pb3 0.00566 -0.00555 -0.00099
Pb4 -0.00359 0.00016 0.00021
Pb5 0.00179 0.00105 0.00021
Pb6 0.00059 -0.00067 -0.00160
Pb7 -0.00043 -0.00137 0.00010
Pb8 0.00196 -0.00125 0.00017
Pb9 -0.00065 0.00045 0.00323
Pb10 0.00367 -0.00182 -0.00101
Pb11 -0.00147 0.00155 0.00032
Pb12 -0.00139 0.00471 0.00521

Li4 moved by 0.01499 -0.00002 0.00039; energy -186719.446589
Li1 0.00005 0.00036 -0.00063
Li2 0.00005 -0.00013 0.00009
Li3 -0.00019 0.00011 0.00042
Li4 -0.04695 -0.00141 -0.00373
Li5 -0.00021 -0.00055 0.00038
Li6 -0.00002 0.00077 0.00055
Li7 -0.00073 0.00002 0.00166
Li8 0.00721 -0.00049 0.00006
O1 0.00040 -0.00003 -0.00102
O2 0.00071 -0.00160 -0.00136
O3 -0.00094 -0.00185 -0.00104
O4 0.00019 0.00103 0.00098
O5 0.00424 0.00100 0.00013
O6 0.00047 0.00040 -0.00002
O7 -0.00111 0.00140 -0.00121
O8 0.00082 -0.00156 0.00229
O9 -0.00164 0.00255 0.00083
O10 -0.00065 0.00089 0.00120
O11 0.00055 0.00244 -0.00019
O12 -0.00037 -0.00073 0.00020
O13 0.00836 -0.00086 -0.00009
O14 0.00659 -0.00212 -0.00025
O15 0.01316 0.00115 -0.00164
O16 0.00073 -0.00017 0.00255
O17 -0.00048 0.00071 -0.00272
O18 -0.00092 0.00100 -0.00074
O19 -0.00090 -0.00087 0.00075
O20 -0.00035 0.00079 -0.00049
O21 -0.00126 0.00154 0.00249
O22 -0.00052 -0.00047 -0.00065
O23 -0.00320 0.00023 -0.00047
O24 -0.00047 -0.00035 0.00020
O25 0.00125 -0.00059 -0.00023
O26 -0.00196 0.00134 -0.00008
O27 0.00196 -0.00238 -0.00068
O28 0.00090 0.00048 -0.00105
O29 -0.00027 0.00035 0.00001
O30 -0.00045 -0.00007 0.00058
O31 -0.00427 -0.00037 -0.00014
O32 -0.00375 -0.00020 -0.00039
O33 0.01827 -0.00078 0.00344
O34 0.00085 0.00126 0.00128
O35 -0.00073 -0.00068 -0.00165
O36 0.00012 -0.00037 0.00052
Xe1 0.00004 -0.00010 0.00030
Xe2 0.00051 -0.00008 -0.00174
Xe3 -0.00016 0.00074 0.00023
Xe4 0.00042 0.00037 0.00017
Pb1 0.00038 -0.00123 0.00154
Pb2 -0.00006 0.00821 0.00025
Pb3 -0.00003 -0.00119 0.00060
Pb4 -0.00416 0.00064 -0.00035
Pb5 0.00667 -0.01419 0.00863
Pb6 -0.01117 0.00098 -0.00012
Pb7 -0.00053 -0.00136 0.00014
Pb8 0.00402 -0.00767 -0.00029
Pb9 -0.00027 -0.00051 0.00014
Pb10 0.00453 -0.00062 -0.00128
Pb11 0.00349 0.01465 -0.00843
Pb12 0.00176 0.00015 -0.00008

Li4 moved by -0.01499 0.00002 -0.00039; energy -186719.446586
Li1 0.00012 0.00035 -0.00060
Li2 -0.00041 -0.00011 0.00011
Li3 -0.00020 0.00010 0.00042
Li4 0.04738 0.00461 0.00563
Li5 -0.00019 -0.00054 0.00042
Li6 0.00047 0.00075 0.00058
Li7 -0.00075 0.00003 0.00156
Li8 -0.00775 -0.00023 -0.00014
O1 0.00020 0.00001 -0.00097
O2 0.00066 -0.00146 -0.00129
O3 0.00080 0.00095 0.00326
O4 -0.00002 0.00080 0.00084
O5 -0.00470 0.00149 0.00000
O6 -0.00014 -0.00100 0.00067
O7 -0.00110 0.00137 -0.00119
O8 0.00082 -0.00154 0.00227
O9 -0.00164 0.00254 0.00083
O10 -0.00062 0.00087 0.00119
O11 0.00036 0.00199 -0.00017
O12 -0.00008 0.00021 -0.00057
O13 -0.00880 -0.00046 -0.00240
O14 -0.00627 0.00086 -0.00113
O15 -0.01346 -0.00304 0.00157
O16 0.00072 -0.00017 0.00254
O17 -0.00047 0.00071 -0.00271
O18 -0.00093 0.00100 -0.00077
O19 -0.00028 -0.00093 0.00073
O20 -0.00032 0.00051 -0.00062
O21 0.00122 -0.00140 -0.00245
O22 0.00032 -0.00030 -0.00051
O23 0.00336 0.00074 0.00012
O24 -0.00073 0.00096 -0.00063
O25 0.00121 -0.00057 -0.00024
O26 -0.00192 0.00132 -0.00008
O27 0.00195 -0.00237 -0.00068
O28 0.00089 0.00045 -0.00101
O29 -0.00070 0.00105 0.00002
O30 -0.00043 -0.00128 0.00164
O31 0.00417 -0.00079 0.00025
O32 0.00305 0.00052 0.00016
O33 -0.01737 -0.00155 -0.00531
O34 0.00084 0.00125 0.00127
O35 -0.00072 -0.00067 -0.00164
O36 0.00013 -0.00036 0.00055
Xe1 0.00007 -0.00012 0.00032
Xe2 0.00019 -0.00001 -0.00171
Xe3 -0.00024 0.00073 0.00023
Xe4 0.00041 0.00037 0.00018
Pb1 0.00024 -0.00105 0.00162
Pb2 -0.00284 -0.00822 -0.00103
Pb3 -0.00056 -0.00137 0.00037
Pb4 0.00085 0.00061 -0.00052
Pb5 -0.00320 0.01369 -0.00656
Pb6 0.01229 -0.00231 -0.00278
Pb7 -0.00035 -0.00132 0.00012
Pb8 0.00012 0.00682 0.00015
Pb9 -0.00017 -0.00051 0.00026
Pb10 -0.00067 -0.00084 -0.00106
Pb11 -0.00654 -0.01318 0.00881
Pb12 0.00173 0.00002 -0.00005

Li4 moved by -0.00016 0.01500 0.00016; energy -186719.445946
Li1 0.00013 0.00137 -0.00087
Li2 -0.00026 0.00234 0.00044
Li3 -0.00024 0.00031 0.00047
Li4 -0.00267 -0.13410 0.00257
Li5 -0.00037 -0.00032 -0.00011
Li6 0.00026 0.00253 0.00079
Li7 -0.00073 -0.00037 0.00164
Li8 -0.00033 -0.00396 -0.00082
O1 0.00025 0.00029 -0.00185
O2 0.00051 -0.00186 -0.00172
O3 -0.00130 0.00295 -0.00365
O4 0.00040 -0.00368 -0.00294
O5 -0.00027 -0.00234 0.00021
O6 -0.00115 -0.00419 0.00111
O7 -0.00110 0.00133 -0.00114
O8 0.00081 -0.00149 0.00224
O9 -0.00168 0.00264 0.00084
O10 -0.00070 0.00075 0.00192
O11 0.00151 0.00341 0.00080
O12 -0.00091 -0.00318 0.00154
O13 -0.00037 0.01191 -0.00300
O14 -0.00104 0.05899 -0.00913
O15 -0.00179 0.00734 0.00096
O16 0.00060 -0.00023 0.00237
O17 -0.00034 0.00076 -0.00257
O18 -0.00097 0.00097 -0.00088
O19 -0.00054 -0.00086 -0.00022
O20 -0.00007 0.00032 -0.00114
O21 0.00168 0.00320 -0.00466
O22 0.00006 -0.00126 -0.00207
O23 0.00008 -0.00183 0.00019
O24 0.00076 -0.00334 0.00044
O25 0.00112 -0.00052 -0.00022
O26 -0.00182 0.00126 -0.00008
O27 0.00200 -0.00247 -0.00069
O28 0.00095 -0.00018 -0.00082
O29 -0.00209 0.00151 0.00107
O30 -0.00012 -0.00294 0.00301
O31 -0.00003 0.00202 0.00287
O32 -0.00065 0.00049 -0.00100
O33 0.00465 0.00905 0.00103
O34 0.00075 0.00115 0.00120
O35 -0.00065 -0.00059 -0.00156
O36 0.00016 -0.00033 0.00064
Xe1 0.00006 -0.00006 0.00029
Xe2 0.00039 -0.00010 -0.00167
Xe3 -0.00019 0.00070 0.00012
Xe4 0.00045 0.00031 0.00032
Pb1 0.00023 0.00312 0.00257
Pb2 0.00792 0.01081 0.00784
Pb3 -0.00035 -0.00008 0.00187
Pb4 -0.00120 -0.00809 -0.00049
Pb5 -0.01061 0.01467 -0.00730
Pb6 0.00153 0.01128 0.01706
Pb7 -0.00051 0.00400 -0.00532
Pb8 -0.00689 0.00911 0.00729
Pb9 -0.00017 -0.00048 0.00053
Pb10 0.00159 -0.00651 -0.00082
Pb11 0.01121 0.01408 -0.00853
Pb12 0.00206 0.00038 -0.00109

Li4 moved by 0.00016 -0.01500 -0.00016; energy -186719.445955
Li1 0.00005 -0.00066 -0.00036
Li2 -0.00010 -0.00258 -0.00024
Li3 -0.00016 -0.00009 0.00038
Li4 0.00279 0.13047 -0.00135
Li5 -0.00003 -0.00076 0.00091
Li6 0.00019 -0.00102 0.00034
Li7 -0.00076 0.00042 0.00158
Li8 -0.00023 0.00328 0.00080
O1 0.00036 -0.00032 -0.00012
O2 0.00085 -0.00120 -0.00093
O3 0.00112 -0.00381 0.00588
O4 -0.00022 0.00548 0.00473
O5 -0.00019 0.00482 -0.00008
O6 0.00149 0.00359 -0.00046
O7 -0.00112 0.00144 -0.00125
O8 0.00083 -0.00162 0.00233
O9 -0.00161 0.00247 0.00084
O10 -0.00057 0.00101 0.00047
O11 -0.00062 0.00102 -0.00115
O12 0.00045 0.00266 -0.00191
O13 -0.00004 -0.01370 0.00129
O14 0.00123 -0.05428 0.00692
O15 0.00084 -0.00879 -0.00070
O16 0.00084 -0.00010 0.00271
O17 -0.00059 0.00067 -0.00284
O18 -0.00088 0.00103 -0.00062
O19 -0.00064 -0.00095 0.00171
O20 -0.00061 0.00098 0.00003
O21 -0.00168 -0.00301 0.00472
O22 -0.00026 0.00050 0.00093
O23 0.00008 0.00279 -0.00054
O24 -0.00196 0.00396 -0.00087
O25 0.00129 -0.00061 -0.00024
O26 -0.00200 0.00136 -0.00007
O27 0.00193 -0.00231 -0.00067
O28 0.00085 0.00112 -0.00123
O29 0.00113 -0.00012 -0.00103
O30 -0.00075 0.00158 -0.00079
O31 -0.00006 -0.00323 -0.00273
O32 -0.00005 -0.00007 0.00079
O33 -0.00267 -0.01062 -0.00234
O34 0.00092 0.00135 0.00135
O35 -0.00079 -0.00075 -0.00171
O36 0.00010 -0.00040 0.00046
Xe1 0.00005 -0.00016 0.00033
Xe2 0.00031 0.00002 -0.00178
Xe3 -0.00022 0.00078 0.00035
Xe4 0.00038 0.00043 0.00003
Pb1 0.00040 -0.00538 0.00063
Pb2 -0.01062 -0.01078 -0.00860
Pb3 -0.00024 -0.00247 -0.00089
Pb4 -0.00211 0.00935 -0.00039
Pb5 0.01439 -0.01516 0.00947
Pb6 -0.00045 -0.01283 -0.02047
Pb7 -0.00037 -0.00661 0.00555
Pb8 0.01084 -0.00995 -0.00741
Pb9 -0.00027 -0.00053 -0.00013
Pb10 0.00227 0.00503 -0.00158
Pb11 -0.01455 -0.01254 0.00901
Pb12 0.00143 -0.00021 0.00097

Li4 moved by -0.00046 -0.00163 0.01490; energy -186719.446483
Li1 0.00009 0.00043 -0.00130
Li2 -0.00019 -0.00006 -0.00039
Li3 -0.00010 0.00008 0.00038
Li4 -0.00135 0.01859 -0.06017
Li5 0.00002 -0.00108 0.00065
Li6 0.00024 0.00094 0.00035
Li7 -0.00075 0.00009 0.00192
Li8 -0.00041 -0.00085 -0.00185
O1 0.00048 -0.00051 -0.00147
O2 0.00068 -0.00191 -0.00113
O3 -0.00258 -0.00362 0.00030
O4 -0.00006 0.00201 0.00315
O5 -0.00066 0.00035 0.00408
O6 0.00072 0.00015 0.00096
O7 -0.00114 0.00151 -0.00128
O8 0.00085 -0.00168 0.00240
O9 -0.00141 0.00218 0.00077
O10 -0.00052 0.00094 0.00098
O11 -0.00087 0.00213 -0.00094
O12 -0.00059 0.00185 -0.00025
O13 0.00048 -0.00581 0.02037
O14 0.00022 -0.01272 0.00968
O15 -0.00300 -0.00273 0.01345
O16 0.00112 0.00001 0.00300
O17 -0.00088 0.00055 -0.00316
O18 -0.00082 0.00111 -0.00033
O19 -0.00059 -0.00182 -0.00005
O20 -0.00056 0.00034 -0.00042
O21 0.00310 -0.00280 -0.00110
O22 -0.00026 -0.00100 0.00056
O23 0.00022 -0.00087 0.00150
O24 -0.00119 0.00066 0.00045
O25 0.00201 -0.00104 -0.00023
O26 -0.00274 0.00179 -0.00008
O27 0.00171 -0.00202 -0.00063
O28 0.00094 0.00019 -0.00115
O29 0.00115 0.00157 -0.00123
O30 0.00004 0.00127 0.00079
O31 -0.00055 0.00203 0.00387
O32 -0.00028 0.00051 0.00197
O33 0.00435 -0.00181 0.01354
O34 0.00106 0.00145 0.00144
O35 -0.00092 -0.00083 -0.00182
O36 0.00006 -0.00049 0.00017
Xe1 0.00006 -0.00010 0.00032
Xe2 0.00037 -0.00006 -0.00171
Xe3 -0.00021 0.00072 0.00033
Xe4 0.00041 0.00037 0.00016
Pb1 0.00058 -0.00196 0.00075
Pb2 -0.00160 0.00390 -0.00666
Pb3 -0.00032 0.00008 0.00027
Pb4 -0.00215 0.00276 0.01290
Pb5 0.00986 -0.00860 -0.00936
Pb6 0.00184 0.01700 0.00929
Pb7 -0.00035 -0.00455 0.00035
Pb8 0.00246 0.00332 -0.00602
Pb9 -0.00030 0.00007 0.00057
Pb10 0.00191 -0.00178 -0.00083
Pb11 -0.01114 -0.00959 -0.00888
Pb12 0.00145 -0.00065 0.00083

Li4 moved by 0.00046 0.00163 -0.01490; energy -186719.446486
Li1 0.00009 0.00028 0.00006
Li2 -0.00017 -0.00018 0.00059
Li3 -0.00030 0.00013 0.00048
Li4 0.00126 -0.01547 0.05885
Li5 -0.00042 0.00000 0.00015
Li6 0.00022 0.00057 0.00078
Li7 -0.00074 -0.00004 0.00130
Li8 -0.00015 0.00017 0.00183
O1 0.00013 0.00047 -0.00051
O2 0.00068 -0.00116 -0.00151
O3 0.00238 0.00270 0.00193
O4 0.00023 -0.00018 -0.00132
O5 0.00020 0.00213 -0.00396
O6 -0.00040 -0.00073 -0.00034
O7 -0.00107 0.00126 -0.00110
O8 0.00079 -0.00143 0.00216
O9 -0.00189 0.00293 0.00090
O10 -0.00076 0.00082 0.00141
O11 0.00176 0.00230 0.00059
O12 0.00014 -0.00235 -0.00012
O13 -0.00086 0.00306 -0.02080
O14 0.00008 0.01184 -0.01083
O15 0.00189 0.00139 -0.01307
O16 0.00033 -0.00034 0.00208
O17 -0.00005 0.00088 -0.00224
O18 -0.00103 0.00088 -0.00117
O19 -0.00060 0.00001 0.00152
O20 -0.00011 0.00096 -0.00069
O21 -0.00306 0.00291 0.00116
O22 0.00007 0.00024 -0.00169
O23 -0.00007 0.00184 -0.00185
O24 0.00001 -0.00003 -0.00090
O25 0.00041 -0.00008 -0.00024
O26 -0.00109 0.00083 -0.00007
O27 0.00222 -0.00277 -0.00073
O28 0.00086 0.00076 -0.00090
O29 -0.00211 -0.00017 0.00127
O30 -0.00091 -0.00261 0.00142
O31 0.00045 -0.00323 -0.00373
O32 -0.00041 -0.00008 -0.00215
O33 -0.00211 0.00034 -0.01465
O34 0.00061 0.00106 0.00111
O35 -0.00051 -0.00051 -0.00146
O36 0.00020 -0.00024 0.00093
Xe1 0.00004 -0.00013 0.00031
Xe2 0.00033 -0.00002 -0.00174
Xe3 -0.00020 0.00075 0.00014
Xe4 0.00042 0.00037 0.00019
Pb1 0.00005 -0.00031 0.00242
Pb2 -0.00126 -0.00405 0.00575
Pb3 -0.00027 -0.00261 0.00070
Pb4 -0.00116 -0.00151 -0.01345
Pb5 -0.00637 0.00827 0.01130
Pb6 -0.00076 -0.01880 -0.01239
Pb7 -0.00053 0.00194 -0.00008
Pb8 0.00163 -0.00430 0.00576
Pb9 -0.00015 -0.00108 -0.00016
Pb10 0.00195 0.00030 -0.00154
Pb11 0.00803 0.01119 0.00912
Pb12 0.00204 0.00082 -0.00095

Li5 moved by 0.01499 -0.00002 0.00039; energy -186719.446596
Li1 0.00065 -0.00140 -0.00333
Li2 -0.00015 0.00000 0.00015
Li3 -0.00369 0.00160 -0.00085
Li4 -0.00002 0.00031 0.00045
Li5 -0.04571 -0.02458 0.00005
Li6 0.00023 0.00084 0.00062
Li7 -0.00076 0.00003 0.00160
Li8 -0.00028 -0.00036 -0.00017
O1 0.00068 -0.00061 -0.00165
O2 0.00350 -0.00285 -0.00090
O3 -0.00009 -0.00047 0.00125
O4 0.00002 0.00130 0.00130
O5 -0.00037 0.00118 -0.00023
O6 0.00018 -0.00040 0.00030
O7 -0.00112 0.00138 -0.00120
O8 0.00083 -0.00155 0.00229
O9 -0.00183 0.00277 0.00098
O10 0.00700 0.00421 -0.00344
O11 0.00923 0.00600 -0.00006
O12 0.00730 0.00104 -0.00045
O13 -0.00077 0.00104 -0.00238
O14 0.00016 -0.00027 -0.00070
O15 -0.00054 -0.00056 0.00019
O16 0.00072 -0.00017 0.00254
O17 -0.00048 0.00071 -0.00272
O18 -0.00071 0.00121 0.00003
O19 -0.00051 -0.00034 0.00136
O20 -0.00341 -0.00046 0.00006
O21 -0.00055 0.00022 -0.00003
O22 -0.00008 -0.00013 -0.00002
O23 0.00057 0.00058 -0.00038
O24 -0.00061 0.00022 -0.00022
O25 0.00204 -0.00115 0.00014
O26 -0.00299 0.00195 -0.00013
O27 0.00190 -0.00251 -0.00110
O28 0.00104 0.00744 -0.00275
O29 -0.00212 0.00085 -0.00015
O30 -0.00473 0.00019 0.00025
O31 -0.00034 -0.00127 0.00148
O32 -0.00039 0.00021 -0.00003
O33 0.00101 -0.00060 -0.00070
O34 0.00077 0.00124 0.00125
O35 -0.00066 -0.00071 -0.00164
O36 -0.00008 -0.00064 -0.00010
Xe1 0.00006 -0.00011 0.00030
Xe2 0.00035 -0.00004 -0.00172
Xe3 -0.00020 0.00074 0.00023
Xe4 0.00041 0.00037 0.00018
Pb1 0.00761 0.01626 0.00949
Pb2 -0.00167 -0.00006 -0.00048
Pb3 -0.00076 -0.00519 -0.00146
Pb4 -0.00075 -0.00661 -0.00058
Pb5 -0.00118 -0.00107 0.00188
Pb6 0.00054 -0.00079 -0.00127
Pb7 -0.00043 -0.00133 0.00021
Pb8 0.00225 -0.00055 -0.00008
Pb9 -0.00020 -0.00025 0.00007
Pb10 0.00282 0.00316 -0.00101
Pb11 0.00067 0.00063 0.00023
Pb12 0.02567 -0.00070 0.00291

Li5 moved by -0.01499 0.00002 -0.00039; energy -186719.446596
Li1 -0.00049 0.00208 0.00206
Li2 -0.00021 -0.00023 0.00006
Li3 0.00333 -0.00129 0.00162
Li4 0.00002 0.00069 0.00003
Li5 0.04654 0.02476 -0.00041
Li6 0.00023 0.00066 0.00051
Li7 -0.00072 0.00002 0.00161
Li8 -0.00028 -0.00031 0.00014
O1 -0.00009 0.00059 -0.00031
O2 -0.00215 -0.00020 -0.00175
O3 -0.00008 -0.00039 0.00097
O4 0.00013 0.00052 0.00050
O5 -0.00011 0.00130 0.00035
O6 0.00014 -0.00021 0.00035
O7 -0.00110 0.00139 -0.00119
O8 0.00080 -0.00156 0.00228
O9 -0.00145 0.00230 0.00068
O10 -0.00990 -0.00322 0.00666
O11 -0.00842 -0.00176 -0.00030
O12 -0.00776 -0.00146 0.00033
O13 0.00032 -0.00246 0.00006
O14 0.00015 -0.00054 -0.00066
O15 -0.00080 -0.00058 0.00032
O16 0.00072 -0.00016 0.00255
O17 -0.00046 0.00072 -0.00270
O18 -0.00114 0.00078 -0.00154
O19 -0.00067 -0.00145 0.00014
O20 0.00277 0.00178 -0.00120
O21 0.00053 -0.00008 0.00012
O22 -0.00011 -0.00062 -0.00112
O23 -0.00039 0.00039 0.00002
O24 -0.00056 0.00039 -0.00022
O25 0.00037 0.00003 -0.00061
O26 -0.00083 0.00067 -0.00003
O27 0.00202 -0.00224 -0.00025
O28 0.00099 -0.00674 0.00076
O29 0.00118 0.00049 0.00020
O30 0.00383 -0.00150 0.00200
O31 0.00027 0.00003 -0.00135
O32 -0.00030 0.00020 -0.00016
O33 0.00137 -0.00074 -0.00037
O34 0.00091 0.00126 0.00130
O35 -0.00077 -0.00063 -0.00164
O36 0.00034 -0.00008 0.00120
Xe1 0.00005 -0.00012 0.00032
Xe2 0.00035 -0.00004 -0.00173
Xe3 -0.00020 0.00074 0.00023
Xe4 0.00042 0.00037 0.00017
Pb1 -0.00693 -0.01880 -0.00639
Pb2 -0.00114 -0.00006 -0.00033
Pb3 0.00017 0.00264 0.00244
Pb4 -0.00247 0.00800 -0.00023
Pb5 0.00469 0.00068 0.00025
Pb6 0.00056 -0.00070 -0.00180
Pb7 -0.00044 -0.00132 0.00002
Pb8 0.00180 -0.00040 -0.00008
Pb9 -0.00024 -0.00076 0.00033
Pb10 0.00096 -0.00457 -0.00138
Pb11 -0.00378 0.00100 0.00005
Pb12 -0.02196 0.00078 -0.00283

Li5 moved by -0.00016 0.01500 0.00016; energy -186719.446290
Li1 -0.00132 0.00131 0.00152
Li2 -0.00006 0.00009 0.00040
Li3 0.00226 0.00719 -0.00796
Li4 0.00001 0.00073 -0.00028
Li5 -0.02402 -0.08698 -0.01196
Li6 0.00024 0.00091 0.00059
Li7 -0.00051 0.00163 0.00355
Li8 -0.00031 -0.00019 -0.00051
O1 0.00208 -0.00417 -0.00442
O2 -0.00020 -0.00345 -0.00102
O3 0.00051 -0.00494 0.00447
O4 0.00028 -0.00103 -0.00012
O5 -0.00140 0.00212 -0.00108
O6 0.00015 -0.00054 0.00020
O7 -0.00109 0.00131 -0.00113
O8 0.00079 -0.00148 0.00219
O9 -0.00415 0.00646 0.00206
O10 -0.00185 0.01249 -0.00056
O11 0.00320 0.03823 0.00544
O12 0.00101 0.01553 0.01085
O13 0.00091 0.00182 0.00340
O14 0.00049 -0.00098 0.00001
O15 -0.00036 -0.00044 0.00144
O16 -0.00029 -0.00077 0.00109
O17 0.00071 0.00116 -0.00145
O18 -0.00115 0.00078 -0.00163
O19 -0.00119 -0.00596 -0.00130
O20 0.00070 -0.00092 -0.00044
O21 0.00059 -0.00051 0.00037
O22 -0.00022 -0.00203 -0.00176
O23 0.00158 0.00132 -0.00081
O24 -0.00061 0.00005 -0.00025
O25 0.00174 -0.00080 0.00004
O26 -0.00253 0.00162 -0.00011
O27 0.00478 -0.00597 -0.00126
O28 0.00965 -0.00179 0.00241
O29 -0.00223 0.00136 -0.00031
O30 -0.00103 0.00141 -0.00036
O31 -0.00108 0.00181 0.00430
O32 -0.00077 -0.00029 0.00036
O33 0.00090 -0.00037 0.00070
O34 -0.00075 0.00012 0.00022
O35 0.00040 0.00026 -0.00061
O36 0.00038 -0.00011 0.00128
Xe1 0.00006 -0.00011 0.00030
Xe2 0.00034 -0.00004 -0.00174
Xe3 -0.00020 0.00073 0.00020
Xe4 0.00042 0.00036 0.00016
Pb1 0.01455 0.01218 0.00853
Pb2 -0.00137 0.00270 -0.00193
Pb3 -0.00103 0.00571 0.00204
Pb4 -0.01151 0.01235 -0.00440
Pb5 0.00101 -0.00745 -0.00165
Pb6 0.00059 -0.00140 -0.00182
Pb7 -0.00041 -0.00106 -0.00028
Pb8 0.00224 0.00131 -0.00030
Pb9 -0.00043 0.00229 0.00000
Pb10 0.00933 0.00899 -0.00541
Pb11 -0.00152 -0.00360 -0.00102
Pb12 0.00169 -0.00902 -0.00035

Li5 moved by 0.00016 -0.01500 -0.00016; energy -186719.446325
Li1 0.00151 -0.00059 -0.00278
Li2 -0.00030 -0.00032 -0.00019
Li3 -0.00269 -0.00704 0.00902
Li4 -0.00001 0.00027 0.00076
Li5 0.02384 0.08252 0.01287
Li6 0.00021 0.00059 0.00054
Li7 -0.00097 -0.00155 -0.00033
Li8 -0.00025 -0.00048 0.00048
O1 -0.00148 0.00412 0.00243
O2 0.00158 0.00038 -0.00162
O3 -0.00067 0.00404 -0.00222
O4 -0.00012 0.00284 0.00192
O5 0.00094 0.00036 0.00120
O6 0.00017 -0.00008 0.00045
O7 -0.00113 0.00146 -0.00125
O8 0.00084 -0.00163 0.00238
O9 0.00086 -0.00137 -0.00039
O10 0.00030 -0.01082 0.00309
O11 -0.00187 -0.02982 -0.00542
O12 -0.00151 -0.01631 -0.01197
O13 -0.00131 -0.00320 -0.00572
O14 -0.00018 0.00016 -0.00138
O15 -0.00097 -0.00070 -0.00093
O16 0.00173 0.00044 0.00399
O17 -0.00165 0.00026 -0.00395
O18 -0.00070 0.00122 0.00013
O19 0.00001 0.00416 0.00279
O20 -0.00136 0.00222 -0.00068
O21 -0.00060 0.00066 -0.00029
O22 0.00003 0.00127 0.00062
O23 -0.00142 -0.00034 0.00044
O24 -0.00057 0.00056 -0.00019
O25 0.00068 -0.00033 -0.00050
O26 -0.00131 0.00101 -0.00004
O27 -0.00085 0.00119 -0.00009
O28 -0.00781 0.00236 -0.00443
O29 0.00126 0.00004 0.00034
O30 0.00015 -0.00276 0.00256
O31 0.00097 -0.00300 -0.00415
O32 0.00008 0.00070 -0.00055
O33 0.00148 -0.00097 -0.00176
O34 0.00242 0.00238 0.00232
O35 -0.00183 -0.00160 -0.00267
O36 -0.00012 -0.00062 -0.00018
Xe1 0.00005 -0.00012 0.00032
Xe2 0.00036 -0.00004 -0.00171
Xe3 -0.00021 0.00074 0.00026
Xe4 0.00040 0.00038 0.00019
Pb1 -0.01420 -0.01454 -0.00549
Pb2 -0.00145 -0.00280 0.00111
Pb3 0.00049 -0.00829 -0.00105
Pb4 0.00807 -0.01089 0.00356
Pb5 0.00251 0.00703 0.00378
Pb6 0.00051 -0.00009 -0.00125
Pb7 -0.00046 -0.00159 0.00050
Pb8 0.00182 -0.00226 0.00013
Pb9 -0.00003 -0.00329 0.00040
Pb10 -0.00541 -0.01033 0.00302
Pb11 -0.00159 0.00518 0.00139
Pb12 0.00177 0.00918 0.00021

Li5 moved by -0.00046 -0.00163 0.01490; energy -186719.446487
Li1 -0.00215 0.00296 0.00017
Li2 0.00009 0.00056 0.00062
Li3 -0.00263 -0.01177 0.00665
Li4 -0.00002 -0.00003 0.00048
Li5 0.00604 -0.00110 -0.06124
Li6 0.00023 0.00119 0.00092
Li7 -0.00073 0.00069 0.00086
Li8 -0.00027 -0.00086 0.00040
O1 0.00004 0.00057 0.00014
O2 0.00146 -0.00039 0.00004
O3 0.00026 -0.00054 0.00246
O4 -0.00091 -0.00212 -0.00021
O5 -0.00153 0.00148 -0.00172
O6 0.00016 -0.00077 -0.00010
O7 -0.00110 0.00145 -0.00122
O8 0.00080 -0.00163 0.00229
O9 -0.00540 0.00844 0.00288
O10 -0.00569 -0.00216 0.01659
O11 -0.00013 0.00333 0.00837
O12 -0.00242 0.00553 0.02628
O13 -0.00279 0.00255 -0.00178
O14 0.00024 -0.00028 -0.00088
O15 -0.00071 -0.00025 -0.00038
O16 0.00115 -0.00002 0.00308
O17 -0.00095 0.00055 -0.00323
O18 -0.00086 0.00113 -0.00047
O19 -0.00053 -0.00001 0.00169
O20 -0.00118 0.00194 0.00043
O21 -0.00013 0.00006 0.00124
O22 0.00020 -0.00082 0.00147
O23 0.00191 0.00022 -0.00091
O24 -0.00060 0.00002 -0.00063
O25 0.00159 -0.00082 -0.00012
O26 -0.00217 0.00158 -0.00018
O27 0.00577 -0.00799 -0.00226
O28 -0.00367 0.00487 0.00531
O29 -0.00046 -0.00004 0.00210
O30 0.00012 -0.00276 0.00556
O31 0.00179 0.00207 -0.00054
O32 -0.00035 0.00074 0.00008
O33 0.00139 -0.00024 -0.00170
O34 0.00116 0.00158 0.00169
O35 -0.00108 -0.00099 -0.00204
O36 0.00008 -0.00044 0.00028
Xe1 0.00008 -0.00009 0.00026
Xe2 0.00035 -0.00005 -0.00170
Xe3 -0.00021 0.00073 0.00027
Xe4 0.00041 0.00038 0.00016
Pb1 0.00875 0.00846 -0.01056
Pb2 -0.00228 0.00043 -0.00090
Pb3 -0.00089 -0.00373 -0.00354
Pb4 0.00096 -0.00481 -0.00537
Pb5 0.00063 -0.00345 0.01695
Pb6 0.00046 -0.00087 -0.00014
Pb7 -0.00044 -0.00122 0.00085
Pb8 0.00300 -0.00026 -0.00054
Pb9 -0.00016 -0.00146 0.00020
Pb10 0.00023 -0.00587 -0.00488
Pb11 -0.00154 0.00147 0.00072
Pb12 0.00465 0.00282 -0.00437

Li5 moved by 0.00046 0.00163 -0.01490; energy -186719.446463
Li1 0.00233 -0.00228 -0.00141
Li2 -0.00045 -0.00080 -0.00041
Li3 0.00219 0.01170 -0.00572
Li4 0.00002 0.00103 0.00000
Li5 -0.00586 0.00224 0.06402
Li6 0.00022 0.00031 0.00022
Li7 -0.00075 -0.00063 0.00236
Li8 -0.00028 0.00020 -0.00043
O1 0.00055 -0.00058 -0.00209
O2 -0.00009 -0.00265 -0.00270
O3 -0.00043 -0.00032 -0.00025
O4 0.00108 0.00394 0.00202
O5 0.00107 0.00101 0.00185
O6 0.00015 0.00016 0.00074
O7 -0.00111 0.00132 -0.00116
O8 0.00083 -0.00148 0.00227
O9 0.00197 -0.00313 -0.00115
O10 0.00391 0.00369 -0.01406
O11 0.00100 0.00089 -0.00882
O12 0.00181 -0.00741 -0.02873
O13 0.00240 -0.00399 -0.00055
O14 0.00007 -0.00054 -0.00048
O15 -0.00062 -0.00091 0.00089
O16 0.00028 -0.00032 0.00198
O17 0.00003 0.00088 -0.00216
O18 -0.00100 0.00086 -0.00104
O19 -0.00065 -0.00177 -0.00020
O20 0.00051 -0.00063 -0.00156
O21 0.00011 0.00007 -0.00116
O22 -0.00039 0.00008 -0.00261
O23 -0.00173 0.00077 0.00055
O24 -0.00057 0.00060 0.00019
O25 0.00082 -0.00030 -0.00034
O26 -0.00165 0.00104 0.00002
O27 -0.00171 0.00300 0.00082
O28 0.00551 -0.00402 -0.00725
O29 -0.00048 0.00140 -0.00206
O30 -0.00099 0.00143 -0.00335
O31 -0.00191 -0.00332 0.00068
O32 -0.00034 -0.00033 -0.00028
O33 0.00099 -0.00110 0.00064
O34 0.00049 0.00091 0.00085
O35 -0.00034 -0.00034 -0.00123
O36 0.00019 -0.00028 0.00083
Xe1 0.00003 -0.00013 0.00037
Xe2 0.00035 -0.00003 -0.00175
Xe3 -0.00019 0.00074 0.00019
Xe4 0.00042 0.00036 0.00019
Pb1 -0.00805 -0.01068 0.01384
Pb2 -0.00053 -0.00054 0.00010
Pb3 0.00032 0.00117 0.00454
Pb4 -0.00422 0.00610 0.00466
Pb5 0.00289 0.00305 -0.01523
Pb6 0.00065 -0.00062 -0.00294
Pb7 -0.00043 -0.00144 -0.00063
Pb8 0.00105 -0.00069 0.00038
Pb9 -0.00029 0.00044 0.00021
Pb10 0.00359 0.00443 0.00258
Pb11 -0.00156 0.00012 -0.00039
Pb12 -0.00118 -0.00266 0.00418

Li6 moved by 0.01499 -0.00002 0.00039; energy -186719.446549
Li1 -0.00152 0.00023 -0.00098
Li2 0.00615 -0.00021 0.00032
Li3 -0.00018 0.00011 0.00044
Li4 -0.00024 0.00053 0.00024
Li5 -0.00020 -0.00052 0.00042
Li6 -0.05263 0.00520 -0.00101
Li7 -0.00074 0.00003 0.00161
Li8 0.00000 -0.00036 -0.00002
O1 0.00032 -0.00005 -0.00102
O2 0.00067 -0.00149 -0.00152
O3 0.00011 -0.00006 0.00066
O4 -0.00462 0.00092 0.00049
O5 -0.00230 0.00066 -0.00025
O6 0.01216 -0.00115 0.00026
O7 -0.00110 0.00139 -0.00117
O8 0.00081 -0.00152 0.00225
O9 -0.00161 0.00250 0.00083
O10 -0.00053 0.00084 0.00114
O11 0.00041 0.00223 -0.00020
O12 0.00010 0.00066 -0.00049
O13 -0.00048 -0.00077 -0.00125
O14 -0.00534 -0.00055 -0.00086
O15 -0.00063 -0.00088 0.00069
O16 0.00077 -0.00014 0.00260
O17 -0.00051 0.00069 -0.00275
O18 -0.00091 0.00102 -0.00066
O19 -0.00061 -0.00095 0.00074
O20 -0.00028 0.00056 -0.00033
O21 0.00024 -0.00035 0.00044
O22 0.00252 -0.00049 -0.00019
O23 0.00966 0.00066 0.00049
O24 0.01691 -0.00204 0.00010
O25 0.00130 -0.00061 -0.00023
O26 -0.00201 0.00136 -0.00007
O27 0.00193 -0.00234 -0.00067
O28 0.00087 0.00047 -0.00106
O29 -0.00051 0.00072 -0.00003
O30 -0.00010 -0.00130 0.00152
O31 -0.00079 -0.00062 -0.00008
O32 0.00436 0.00035 0.00012
O33 0.00140 -0.00046 -0.00095
O34 0.00087 0.00128 0.00130
O35 -0.00074 -0.00069 -0.00166
O36 0.00012 -0.00038 0.00047
Xe1 0.00005 -0.00012 0.00033
Xe2 -0.00004 -0.00049 -0.00077
Xe3 -0.00055 0.00071 0.00019
Xe4 0.00045 0.00038 0.00015
Pb1 -0.00007 -0.00101 0.00192
Pb2 0.00039 0.00955 -0.00837
Pb3 0.00004 -0.00123 0.00043
Pb4 -0.00165 0.00066 -0.00032
Pb5 0.00203 -0.00309 -0.00034
Pb6 0.00129 -0.00034 -0.00169
Pb7 0.01092 -0.00133 0.00043
Pb8 0.00292 -0.00966 0.00810
Pb9 -0.00029 -0.00046 0.00023
Pb10 0.00179 -0.00072 -0.00111
Pb11 -0.00207 0.00265 0.00129
Pb12 0.00170 0.00001 -0.00006

Li6 moved by -0.01499 0.00002 -0.00039; energy -186719.446543
Li1 0.00171 0.00047 -0.00030
Li2 -0.00650 -0.00006 -0.00010
Li3 -0.00021 0.00010 0.00041
Li4 0.00024 0.00046 0.00024
Li5 -0.00020 -0.00056 0.00038
Li6 0.05293 -0.00120 0.00224
Li7 -0.00074 0.00002 0.00161
Li8 -0.00055 -0.00032 -0.00001
O1 0.00028 0.00002 -0.00095
O2 0.00069 -0.00157 -0.00113
O3 -0.00028 -0.00082 0.00159
O4 0.00479 0.00090 0.00128
O5 0.00184 0.00175 0.00036
O6 -0.01384 -0.00040 0.00027
O7 -0.00112 0.00138 -0.00121
O8 0.00082 -0.00159 0.00231
O9 -0.00168 0.00261 0.00085
O10 -0.00074 0.00092 0.00125
O11 0.00047 0.00220 -0.00015
O12 -0.00058 -0.00118 0.00012
O13 0.00006 -0.00063 -0.00111
O14 0.00565 -0.00028 -0.00048
O15 -0.00073 -0.00027 -0.00019
O16 0.00068 -0.00019 0.00249
O17 -0.00043 0.00073 -0.00266
O18 -0.00094 0.00098 -0.00084
O19 -0.00058 -0.00086 0.00075
O20 -0.00039 0.00074 -0.00078
O21 -0.00025 0.00050 -0.00036
O22 -0.00273 -0.00029 -0.00093
O23 -0.00949 0.00007 -0.00100
O24 -0.01595 0.00153 -0.00054
O25 0.00112 -0.00051 -0.00023
O26 -0.00182 0.00126 -0.00008
O27 0.00200 -0.00244 -0.00069
O28 0.00093 0.00047 -0.00100
O29 -0.00044 0.00067 0.00007
O30 -0.00075 -0.00006 0.00071
O31 0.00069 -0.00056 0.00023
O32 -0.00505 0.00007 -0.00031
O33 0.00100 -0.00088 -0.00013
O34 0.00081 0.00123 0.00125
O35 -0.00070 -0.00065 -0.00162
O36 0.00014 -0.00034 0.00063
Xe1 0.00006 -0.00011 0.00030
Xe2 0.00075 0.00039 -0.00264
Xe3 0.00014 0.00077 0.00028
Xe4 0.00038 0.00036 0.00020
Pb1 0.00069 -0.00126 0.00129
Pb2 -0.00316 -0.00972 0.00760
Pb3 -0.00063 -0.00132 0.00054
Pb4 -0.00166 0.00064 -0.00047
Pb5 0.00156 0.00277 0.00242
Pb6 -0.00019 -0.00111 -0.00139
Pb7 -0.01180 -0.00134 -0.00019
Pb8 0.00109 0.00866 -0.00823
Pb9 -0.00015 -0.00055 0.00018
Pb10 0.00208 -0.00074 -0.00129
Pb11 -0.00111 -0.00101 -0.00092
Pb12 0.00179 0.00016 -0.00006

Li6 moved by -0.00016 0.01500 0.00016; energy -186719.446467
Li1 -0.00006 -0.00235 0.00176
Li2 -0.00015 -0.00356 -0.00073
Li3 -0.00015 -0.00009 0.00042
Li4 0.00000 0.00227 0.00062
Li5 -0.00012 -0.00039 0.00087
Li6 0.00418 -0.06429 -0.01213
Li7 -0.00071 0.00025 0.00155
Li8 -0.00030 0.00239 0.00013
O1 0.00032 -0.00025 -0.00070
O2 0.00070 -0.00110 -0.00093
O3 -0.00013 -0.00287 0.00294
O4 0.00022 0.00368 0.00446
O5 -0.00100 0.00156 -0.00012
O6 0.00312 0.00853 0.00122
O7 -0.00115 0.00151 -0.00136
O8 0.00085 -0.00174 0.00244
O9 -0.00163 0.00245 0.00081
O10 -0.00047 0.00068 -0.00015
O11 0.00068 0.00153 -0.00053
O12 0.00246 0.00301 -0.00368
O13 -0.00002 -0.00196 -0.00225
O14 0.00017 -0.00252 -0.00022
O15 0.00044 -0.00361 0.00081
O16 0.00078 -0.00013 0.00264
O17 -0.00053 0.00070 -0.00278
O18 -0.00094 0.00098 -0.00085
O19 -0.00062 -0.00116 0.00133
O20 -0.00014 0.00110 0.00012
O21 -0.00008 -0.00216 0.00181
O22 -0.00076 0.00031 0.00519
O23 -0.00042 0.02872 0.01452
O24 -0.00604 0.00993 0.00047
O25 0.00102 -0.00044 -0.00030
O26 -0.00169 0.00119 -0.00004
O27 0.00195 -0.00232 -0.00064
O28 0.00077 0.00134 -0.00114
O29 -0.00062 -0.00001 -0.00037
O30 -0.00214 0.00164 -0.00289
O31 0.00008 -0.00589 -0.00305
O32 -0.00053 -0.00462 0.00256
O33 0.00018 -0.00375 0.00006
O34 0.00095 0.00133 0.00136
O35 -0.00080 -0.00073 -0.00172
O36 0.00014 -0.00034 0.00071
Xe1 0.00005 -0.00017 0.00031
Xe2 0.00020 0.00026 -0.00382
Xe3 -0.00023 0.00103 0.00070
Xe4 0.00040 0.00040 0.00015
Pb1 0.00026 -0.00591 0.00130
Pb2 0.00750 0.00832 -0.01137
Pb3 -0.00010 -0.00222 -0.00278
Pb4 -0.00170 0.00325 -0.00027
Pb5 -0.00595 0.00649 0.00717
Pb6 0.00090 0.00028 -0.00257
Pb7 -0.00078 0.00145 0.00348
Pb8 -0.00599 0.00790 -0.01188
Pb9 -0.00028 -0.00043 -0.00005
Pb10 0.00203 0.00293 -0.00026
Pb11 0.00468 0.00721 0.00652
Pb12 0.00119 0.00041 0.00121

Li6 moved by 0.00016 -0.01500 -0.00016; energy -186719.446455
Li1 0.00024 0.00303 -0.00304
Li2 -0.00021 0.00330 0.00092
Li3 -0.00025 0.00030 0.00043
Li4 -0.00001 -0.00127 -0.00014
Li5 -0.00027 -0.00069 -0.00006
Li6 -0.00381 0.06361 0.01126
Li7 -0.00077 -0.00020 0.00167
Li8 -0.00026 -0.00307 -0.00015
O1 0.00029 0.00022 -0.00127
O2 0.00067 -0.00196 -0.00171
O3 -0.00004 0.00199 -0.00070
O4 -0.00004 -0.00185 -0.00263
O5 0.00054 0.00092 0.00024
O6 -0.00318 -0.00926 -0.00061
O7 -0.00107 0.00126 -0.00103
O8 0.00079 -0.00137 0.00213
O9 -0.00167 0.00266 0.00087
O10 -0.00080 0.00109 0.00253
O11 0.00021 0.00290 0.00018
O12 -0.00291 -0.00350 0.00330
O13 -0.00040 0.00056 -0.00010
O14 0.00014 0.00165 -0.00112
O15 -0.00177 0.00245 -0.00031
O16 0.00066 -0.00020 0.00244
O17 -0.00040 0.00073 -0.00263
O18 -0.00091 0.00102 -0.00065
O19 -0.00056 -0.00066 0.00016
O20 -0.00054 0.00020 -0.00123
O21 0.00006 0.00232 -0.00175
O22 0.00056 -0.00110 -0.00632
O23 0.00054 -0.02536 -0.01310
O24 0.00540 -0.00949 -0.00093
O25 0.00139 -0.00068 -0.00017
O26 -0.00213 0.00144 -0.00011
O27 0.00199 -0.00247 -0.00072
O28 0.00103 -0.00039 -0.00092
O29 -0.00033 0.00139 0.00041
O30 0.00127 -0.00298 0.00510
O31 -0.00018 0.00471 0.00318
O32 -0.00016 0.00510 -0.00283
O33 0.00219 0.00240 -0.00114
O34 0.00073 0.00117 0.00119
O35 -0.00064 -0.00060 -0.00156
O36 0.00012 -0.00039 0.00039
Xe1 0.00006 -0.00005 0.00032
Xe2 0.00050 -0.00036 0.00036
Xe3 -0.00017 0.00044 -0.00025
Xe4 0.00043 0.00034 0.00020
Pb1 0.00037 0.00361 0.00188
Pb2 -0.01049 -0.00843 0.01066
Pb3 -0.00049 -0.00033 0.00374
Pb4 -0.00161 -0.00195 -0.00052
Pb5 0.00943 -0.00679 -0.00502
Pb6 0.00021 -0.00175 -0.00051
Pb7 -0.00009 -0.00407 -0.00322
Pb8 0.01021 -0.00885 0.01184
Pb9 -0.00016 -0.00058 0.00045
Pb10 0.00183 -0.00438 -0.00212
Pb11 -0.00778 -0.00554 -0.00608
Pb12 0.00230 -0.00024 -0.00132

Li6 moved by -0.00046 -0.00163 0.01490; energy -186719.446635
Li1 -0.00042 0.00390 0.00727
Li2 -0.00008 -0.00031 -0.00081
Li3 -0.00002 0.00005 0.00050
Li4 0.00000 0.00053 0.00000
Li5 -0.00016 -0.00054 0.00070
Li6 0.00103 -0.00401 -0.04223
Li7 -0.00084 0.00000 0.00179
Li8 -0.00027 -0.00037 -0.00082
O1 0.00042 -0.00017 -0.00136
O2 0.00069 -0.00177 -0.00189
O3 0.00059 0.00043 0.00076
O4 0.00026 0.00212 0.00261
O5 -0.00041 0.00091 0.00220
O6 0.00056 -0.00138 0.01084
O7 -0.00106 0.00148 -0.00118
O8 0.00082 -0.00150 0.00221
O9 -0.00116 0.00178 0.00071
O10 -0.00032 0.00042 0.00031
O11 0.00059 0.00232 -0.00047
O12 0.00111 -0.00031 -0.00162
O13 -0.00002 -0.00040 -0.00044
O14 0.00015 -0.00133 0.00056
O15 0.00047 -0.00118 0.00321
O16 0.00155 0.00020 0.00353
O17 -0.00136 0.00035 -0.00369
O18 -0.00066 0.00131 0.00041
O19 -0.00060 -0.00046 0.00015
O20 -0.00106 0.00077 -0.00159
O21 -0.00055 0.00088 -0.00045
O22 0.00093 0.00466 -0.00761
O23 -0.00007 0.01122 0.01436
O24 -0.00175 -0.00088 0.01060
O25 0.00272 -0.00144 -0.00025
O26 -0.00348 0.00221 -0.00009
O27 0.00141 -0.00164 -0.00058
O28 0.00102 -0.00051 -0.00205
O29 -0.00057 0.00134 -0.00066
O30 -0.00116 -0.00092 -0.00054
O31 -0.00010 -0.00226 -0.00072
O32 -0.00059 0.00093 0.00105
O33 -0.00004 -0.00126 0.00239
O34 0.00137 0.00166 0.00162
O35 -0.00115 -0.00105 -0.00204
O36 -0.00009 -0.00070 -0.00061
Xe1 0.00005 -0.00012 0.00037
Xe2 0.00050 -0.00198 0.00240
Xe3 -0.00016 0.00096 0.00041
Xe4 0.00041 0.00034 0.00023
Pb1 0.00043 -0.00168 0.00274
Pb2 -0.00919 -0.00790 -0.00160
Pb3 -0.00070 -0.00034 0.00494
Pb4 -0.00202 0.00019 0.00005
Pb5 -0.00179 0.00346 -0.00012
Pb6 0.00063 -0.00219 -0.00511
Pb7 -0.00041 -0.00038 -0.00203
Pb8 0.00966 -0.00809 -0.00040
Pb9 -0.00020 -0.00073 0.00102
Pb10 0.00229 -0.00126 -0.00043
Pb11 0.00151 0.00413 -0.00005
Pb12 0.00128 0.00050 0.00139

Li6 moved by 0.00046 0.00163 -0.01490; energy -186719.446617
Li1 0.00059 -0.00308 -0.00831
Li2 -0.00028 0.00006 0.00099
Li3 -0.00037 0.00016 0.00034
Li4 0.00000 0.00047 0.00047
Li5 -0.00023 -0.00054 0.00010
Li6 -0.00052 0.00460 0.04353
Li7 -0.00065 0.00005 0.00143
Li8 -0.00029 -0.00029 0.00080
O1 0.00018 0.00015 -0.00061
O2 0.00068 -0.00129 -0.00076
O3 -0.00074 -0.00130 0.00149
O4 -0.00009 -0.00028 -0.00076
O5 -0.00004 0.00159 -0.00206
O6 -0.00016 0.00081 -0.01022
O7 -0.00116 0.00129 -0.00122
O8 0.00081 -0.00161 0.00234
O9 -0.00213 0.00331 0.00096
O10 -0.00095 0.00134 0.00208
O11 0.00030 0.00210 0.00012
O12 -0.00157 -0.00022 0.00127
O13 -0.00040 -0.00100 -0.00189
O14 0.00016 0.00048 -0.00190
O15 -0.00182 0.00003 -0.00273
O16 -0.00010 -0.00054 0.00155
O17 0.00042 0.00107 -0.00173
O18 -0.00120 0.00068 -0.00193
O19 -0.00058 -0.00133 0.00133
O20 0.00036 0.00053 0.00047
O21 0.00053 -0.00072 0.00054
O22 -0.00110 -0.00528 0.00632
O23 0.00023 -0.00962 -0.01456
O24 0.00046 0.00155 -0.01107
O25 -0.00027 0.00029 -0.00022
O26 -0.00038 0.00044 -0.00007
O27 0.00250 -0.00312 -0.00078
O28 0.00077 0.00144 -0.00001
O29 -0.00038 0.00004 0.00071
O30 0.00029 -0.00045 0.00278
O31 0.00001 0.00109 0.00088
O32 -0.00011 -0.00053 -0.00122
O33 0.00244 -0.00008 -0.00349
O34 0.00031 0.00085 0.00093
O35 -0.00030 -0.00030 -0.00125
O36 0.00034 -0.00002 0.00170
Xe1 0.00006 -0.00010 0.00025
Xe2 0.00017 0.00201 -0.00609
Xe3 -0.00024 0.00051 0.00005
Xe4 0.00042 0.00040 0.00012
Pb1 0.00020 -0.00059 0.00041
Pb2 0.00628 0.00770 0.00065
Pb3 0.00011 -0.00222 -0.00392
Pb4 -0.00129 0.00110 -0.00086
Pb5 0.00535 -0.00383 0.00214
Pb6 0.00046 0.00071 0.00210
Pb7 -0.00046 -0.00224 0.00235
Pb8 -0.00551 0.00705 0.00011
Pb9 -0.00023 -0.00030 -0.00063
Pb10 0.00157 -0.00022 -0.00199
Pb11 -0.00465 -0.00253 0.00036
Pb12 0.00222 -0.00032 -0.00152

Li7 moved by 0.01499 -0.00002 0.00039; energy -186719.446290
Li1 0.00009 0.00052 -0.00067
Li2 -0.00018 -0.00010 0.00007
Li3 -0.00026 0.00020 0.00071
Li4 0.00001 0.00051 0.00025
Li5 -0.00022 -0.00027 0.00042
Li6 0.00023 0.00079 0.00048
Li7 -0.08584 0.00324 0.00130
Li8 -0.00028 -0.00033 0.00001
O1 0.04311 -0.00933 0.00671
O2 0.00344 -0.00078 -0.00248
O3 0.00271 0.00064 0.00025
O4 0.00001 0.00106 0.00115
O5 -0.00023 0.00123 0.00018
O6 0.00020 -0.00029 0.00047
O7 -0.00111 0.00141 -0.00123
O8 0.00083 -0.00157 0.00231
O9 -0.00139 0.00284 0.00077
O10 -0.00114 0.00057 0.00103
O11 0.01092 0.00152 -0.00011
O12 -0.00025 -0.00038 -0.00009
O13 -0.00016 -0.00030 -0.00040
O14 0.00008 -0.00038 -0.00064
O15 -0.00071 -0.00062 0.00027
O16 -0.00013 -0.00117 0.00048
O17 0.00104 0.00167 -0.00016
O18 -0.00089 0.00092 -0.00070
O19 0.01704 0.00751 -0.00315
O20 -0.00365 0.00032 -0.00137
O21 -0.00287 0.00072 -0.00056
O22 -0.00011 -0.00051 0.00103
O23 0.00008 0.00033 -0.00014
O24 -0.00063 0.00034 -0.00009
O25 0.00178 -0.00089 -0.00010
O26 -0.00253 0.00162 -0.00007
O27 0.00184 -0.00291 -0.00055
O28 0.00111 0.00068 -0.00060
O29 -0.00408 -0.00042 0.00051
O30 -0.00038 -0.00086 0.00129
O31 0.00010 -0.00089 -0.00054
O32 -0.00028 0.00039 -0.00023
O33 0.00125 -0.00071 -0.00053
O34 -0.00267 -0.00065 -0.00103
O35 0.00197 0.00109 -0.00013
O36 0.00009 -0.00033 0.00050
Xe1 0.00006 -0.00010 0.00029
Xe2 0.00035 -0.00004 -0.00173
Xe3 -0.00020 0.00074 0.00022
Xe4 0.00043 0.00036 0.00019
Pb1 0.00051 -0.00069 0.00081
Pb2 -0.00149 -0.00080 -0.00048
Pb3 -0.00114 0.00399 -0.00160
Pb4 0.00559 0.00702 0.01866
Pb5 0.00191 0.00006 0.00104
Pb6 0.00055 -0.00071 -0.00159
Pb7 -0.00044 -0.00138 0.00004
Pb8 0.00212 -0.00105 -0.00037
Pb9 0.00662 -0.00997 -0.00071
Pb10 0.00647 -0.00526 -0.01911
Pb11 -0.00172 0.00106 0.00011
Pb12 0.00243 0.00030 -0.00053

Li7 moved by -0.01499 0.00002 -0.00039; energy -186719.446291
Li1 0.00009 0.00019 -0.00057
Li2 -0.00018 -0.00013 0.00013
Li3 -0.00014 0.00001 0.00014
Li4 -0.00001 0.00048 0.00023
Li5 -0.00017 -0.00081 0.00038
Li6 0.00022 0.00072 0.00065
Li7 0.08796 -0.00567 0.00396
Li8 -0.00028 -0.00035 -0.00003
O1 -0.04684 0.01063 -0.00976
O2 -0.00207 -0.00231 -0.00017
O3 -0.00290 -0.00152 0.00200
O4 0.00016 0.00076 0.00065
O5 -0.00023 0.00125 -0.00005
O6 0.00011 -0.00032 0.00018
O7 -0.00110 0.00136 -0.00115
O8 0.00080 -0.00154 0.00225
O9 -0.00188 0.00220 0.00091
O10 -0.00014 0.00119 0.00136
O11 -0.01009 0.00301 -0.00019
O12 -0.00021 -0.00013 -0.00028
O13 -0.00027 -0.00110 -0.00196
O14 0.00023 -0.00043 -0.00073
O15 -0.00063 -0.00053 0.00023
O16 0.00159 0.00084 0.00461
O17 -0.00200 -0.00026 -0.00528
O18 -0.00096 0.00108 -0.00079
O19 -0.01726 -0.00825 0.00400
O20 0.00300 0.00100 0.00026
O21 0.00287 -0.00058 0.00065
O22 -0.00008 -0.00025 -0.00218
O23 0.00008 0.00064 -0.00023
O24 -0.00054 0.00027 -0.00035
O25 0.00063 -0.00023 -0.00036
O26 -0.00130 0.00100 -0.00008
O27 0.00205 -0.00180 -0.00080
O28 0.00069 0.00026 -0.00145
O29 0.00315 0.00183 -0.00045
O30 -0.00049 -0.00048 0.00093
O31 -0.00019 -0.00033 0.00066
O32 -0.00042 0.00002 0.00004
O33 0.00113 -0.00063 -0.00055
O34 0.00426 0.00312 0.00351
O35 -0.00333 -0.00239 -0.00310
O36 0.00017 -0.00040 0.00060
Xe1 0.00005 -0.00013 0.00034
Xe2 0.00035 -0.00004 -0.00172
Xe3 -0.00020 0.00074 0.00024
Xe4 0.00040 0.00038 0.00016
Pb1 0.00011 -0.00159 0.00238
Pb2 -0.00132 0.00069 -0.00033
Pb3 0.00056 -0.00657 0.00258
Pb4 -0.00889 -0.00577 -0.01969
Pb5 0.00161 -0.00042 0.00102
Pb6 0.00055 -0.00077 -0.00147
Pb7 -0.00043 -0.00127 0.00018
Pb8 0.00193 0.00010 0.00020
Pb9 -0.00713 0.00903 0.00110
Pb10 -0.00273 0.00381 0.01658
Pb11 -0.00138 0.00056 0.00024
Pb12 0.00106 -0.00016 0.00042

Li7 moved by -0.00016 0.01500 0.00016; energy -186719.446660
Li1 0.00007 0.00078 -0.00061
Li2 -0.00018 0.00015 0.00009
Li3 -0.00030 0.00112 0.00049
Li4 0.00000 0.00010 0.00026
Li5 -0.00021 0.00105 0.00122
Li6 0.00023 0.00098 0.00057
Li7 0.00439 -0.03719 -0.00427
Li8 -0.00027 -0.00068 0.00010
O1 -0.01143 0.01204 -0.00088
O2 0.00146 -0.00503 0.00050
O3 0.00021 0.00217 0.00169
O4 -0.00007 0.00082 0.00133
O5 -0.00022 0.00094 -0.00012
O6 0.00019 -0.00050 0.00047
O7 -0.00113 0.00142 -0.00125
O8 0.00084 -0.00158 0.00238
O9 0.00259 -0.00589 0.00013
O10 -0.00005 -0.00147 0.00006
O11 -0.00021 0.01870 0.00214
O12 -0.00035 -0.00119 -0.00031
O13 -0.00093 -0.00136 -0.00304
O14 0.00008 -0.00031 -0.00046
O15 -0.00071 -0.00041 -0.00009
O16 -0.00007 -0.00026 0.00120
O17 0.00049 0.00106 -0.00155
O18 -0.00124 0.00062 -0.00185
O19 0.00630 0.01530 -0.00045
O20 -0.00082 -0.00121 0.00040
O21 -0.00125 0.00017 0.00160
O22 -0.00004 -0.00070 0.00069
O23 0.00009 0.00004 -0.00032
O24 -0.00060 0.00015 -0.00012
O25 0.00039 -0.00016 -0.00046
O26 -0.00121 0.00085 -0.00004
O27 -0.00350 0.00583 0.00037
O28 0.00082 -0.00212 -0.00133
O29 0.00129 0.00315 -0.00068
O30 -0.00036 -0.00136 0.00111
O31 0.00061 -0.00137 -0.00181
O32 -0.00028 0.00044 0.00009
O33 0.00129 -0.00047 -0.00104
O34 0.00181 0.00210 0.00167
O35 -0.00092 -0.00104 -0.00150
O36 0.00036 -0.00002 0.00153
Xe1 0.00004 -0.00012 0.00032
Xe2 0.00036 -0.00004 -0.00173
Xe3 -0.00020 0.00074 0.00023
Xe4 0.00041 0.00038 0.00020
Pb1 0.00021 0.00222 0.00079
Pb2 -0.00165 -0.00012 -0.00090
Pb3 0.00274 0.00792 -0.00314
Pb4 0.00466 -0.00897 0.00322
Pb5 0.00181 0.00067 0.00185
Pb6 0.00051 -0.00064 -0.00132
Pb7 -0.00045 -0.00132 0.00008
Pb8 0.00220 -0.00029 -0.00094
Pb9 -0.00539 0.00400 0.00078
Pb10 -0.00254 -0.01337 0.00123
Pb11 -0.00159 0.00158 0.00051
Pb12 0.00174 0.00167 0.00076

Li7 moved by 0.00016 -0.01500 -0.00016; energy -186719.446661
Li1 0.00011 -0.00007 -0.00063
Li2 -0.00018 -0.00039 0.00011
Li3 -0.00009 -0.00091 0.00036
Li4 0.00000 0.00089 0.00022
Li5 -0.00018 -0.00214 -0.00045
Li6 0.00022 0.00053 0.00056
Li7 -0.00663 0.03761 0.00884
Li8 -0.00029 0.00002 -0.00013
O1 0.01200 -0.01222 -0.00113
O2 -0.00006 0.00194 -0.00312
O3 -0.00036 -0.00305 0.00056
O4 0.00025 0.00100 0.00048
O5 -0.00024 0.00153 0.00025
O6 0.00012 -0.00011 0.00017
O7 -0.00108 0.00135 -0.00115
O8 0.00079 -0.00152 0.00217
O9 -0.00599 0.01119 0.00154
O10 -0.00123 0.00324 0.00234
O11 0.00112 -0.01523 -0.00357
O12 -0.00011 0.00067 -0.00004
O13 0.00050 -0.00004 0.00070
O14 0.00023 -0.00050 -0.00090
O15 -0.00063 -0.00074 0.00059
O16 0.00151 -0.00007 0.00388
O17 -0.00144 0.00036 -0.00387
O18 -0.00061 0.00138 0.00034
O19 -0.00671 -0.01650 0.00151
O20 0.00018 0.00255 -0.00151
O21 0.00122 -0.00002 -0.00153
O22 -0.00016 -0.00004 -0.00183
O23 0.00007 0.00093 -0.00004
O24 -0.00057 0.00046 -0.00032
O25 0.00209 -0.00100 -0.00001
O26 -0.00268 0.00181 -0.00011
O27 0.00756 -0.01081 -0.00175
O28 0.00096 0.00307 -0.00072
O29 -0.00226 -0.00179 0.00073
O30 -0.00051 0.00001 0.00112
O31 -0.00070 0.00015 0.00193
O32 -0.00041 -0.00002 -0.00029
O33 0.00109 -0.00088 -0.00004
O34 -0.00010 0.00042 0.00090
O35 -0.00056 -0.00033 -0.00181
O36 -0.00010 -0.00071 -0.00045
Xe1 0.00007 -0.00010 0.00031
Xe2 0.00034 -0.00005 -0.00173
Xe3 -0.00020 0.00073 0.00023
Xe4 0.00042 0.00036 0.00015
Pb1 0.00039 -0.00450 0.00235
Pb2 -0.00116 0.00000 0.00009
Pb3 -0.00320 -0.01045 0.00402
Pb4 -0.00787 0.01035 -0.00391
Pb5 0.00171 -0.00102 0.00021
Pb6 0.00059 -0.00084 -0.00174
Pb7 -0.00043 -0.00133 0.00015
Pb8 0.00185 -0.00068 0.00078
Pb9 0.00482 -0.00503 -0.00039
Pb10 0.00627 0.01196 -0.00347
Pb11 -0.00152 0.00004 -0.00016
Pb12 0.00174 -0.00150 -0.00092

Li7 moved by -0.00046 -0.00163 0.01490; energy -186719.446564
Li1 0.00013 0.00022 -0.00103
Li2 -0.00018 -0.00019 0.00012
Li3 -0.00038 -0.00009 0.00096
Li4 0.00004 0.00057 0.00055
Li5 -0.00019 0.00123 -0.00023
Li6 0.00023 0.00066 0.00074
Li7 0.00120 -0.00168 -0.05174
Li8 -0.00027 -0.00030 0.00031
O1 0.00598 -0.00007 0.00837
O2 0.00147 0.00156 -0.00157
O3 -0.00069 0.00159 -0.00231
O4 -0.00040 0.00158 0.00099
O5 -0.00015 0.00109 -0.00006
O6 0.00011 -0.00022 0.00007
O7 -0.00108 0.00134 -0.00115
O8 0.00077 -0.00151 0.00218
O9 -0.00585 0.01107 0.00191
O10 -0.00215 0.00221 0.00348
O11 0.00005 0.00485 0.00764
O12 -0.00058 -0.00136 0.00079
O13 -0.00109 -0.00196 -0.00271
O14 -0.00031 -0.00008 -0.00155
O15 -0.00078 -0.00069 -0.00026
O16 -0.00511 -0.00301 -0.00476
O17 0.00626 0.00331 0.00470
O18 -0.00102 0.00080 -0.00124
O19 -0.00530 -0.00346 0.00940
O20 0.00074 0.00211 -0.00021
O21 0.00033 -0.00049 0.00042
O22 0.00029 0.00071 -0.00010
O23 0.00004 0.00023 -0.00018
O24 -0.00050 0.00047 -0.00056
O25 0.00251 -0.00125 0.00017
O26 -0.00302 0.00194 -0.00006
O27 0.00746 -0.00982 -0.00224
O28 0.00059 0.00399 0.00032
O29 0.00009 -0.00350 0.00260
O30 -0.00047 -0.00115 0.00253
O31 0.00057 -0.00194 -0.00145
O32 0.00039 0.00043 -0.00062
O33 0.00137 -0.00076 -0.00125
O34 -0.00460 -0.00209 -0.00211
O35 0.00279 0.00238 0.00145
O36 0.00022 -0.00027 0.00104
Xe1 0.00005 -0.00011 0.00030
Xe2 0.00035 -0.00004 -0.00171
Xe3 -0.00021 0.00075 0.00026
Xe4 0.00042 0.00036 0.00016
Pb1 -0.00002 -0.00272 -0.00057
Pb2 -0.00159 -0.00231 0.00184
Pb3 -0.00062 -0.01071 0.00042
Pb4 0.01654 0.00423 0.01201
Pb5 0.00188 0.00119 0.00180
Pb6 0.00048 -0.00055 -0.00095
Pb7 -0.00047 -0.00145 0.00086
Pb8 0.00190 -0.00127 0.00028
Pb9 -0.00102 -0.00265 -0.00229
Pb10 -0.01755 0.00309 0.01929
Pb11 -0.00161 0.00226 0.00026
Pb12 0.00201 0.00152 -0.00526

Li7 moved by 0.00046 0.00163 -0.01490; energy -186719.446519
Li1 0.00005 0.00048 -0.00021
Li2 -0.00018 -0.00004 0.00008
Li3 -0.00002 0.00030 -0.00008
Li4 -0.00005 0.00043 -0.00008
Li5 -0.00020 -0.00228 0.00103
Li6 0.00023 0.00084 0.00038
Li7 -0.00336 0.00237 0.05588
Li8 -0.00028 -0.00037 -0.00034
O1 -0.00525 -0.00001 -0.01021
O2 -0.00007 -0.00456 -0.00112
O3 0.00052 -0.00247 0.00460
O4 0.00057 0.00024 0.00082
O5 -0.00031 0.00139 0.00020
O6 0.00020 -0.00039 0.00059
O7 -0.00113 0.00144 -0.00124
O8 0.00086 -0.00160 0.00239
O9 0.00249 -0.00585 -0.00020
O10 0.00086 -0.00043 -0.00105
O11 0.00085 -0.00113 -0.00868
O12 0.00011 0.00084 -0.00114
O13 0.00065 0.00058 0.00038
O14 0.00063 -0.00074 0.00021
O15 -0.00056 -0.00046 0.00078
O16 0.00621 0.00256 0.00954
O17 -0.00683 -0.00174 -0.00969
O18 -0.00082 0.00120 -0.00023
O19 0.00447 0.00197 -0.00804
O20 -0.00140 -0.00074 -0.00093
O21 -0.00035 0.00062 -0.00035
O22 -0.00049 -0.00146 -0.00104
O23 0.00012 0.00075 -0.00017
O24 -0.00068 0.00013 0.00014
O25 -0.00002 0.00009 -0.00064
O26 -0.00088 0.00072 -0.00009
O27 -0.00346 0.00495 0.00086
O28 0.00120 -0.00296 -0.00235
O29 -0.00107 0.00480 -0.00253
O30 -0.00040 -0.00020 -0.00029
O31 -0.00065 0.00073 0.00158
O32 -0.00109 -0.00001 0.00043
O33 0.00101 -0.00058 0.00019
O34 0.00622 0.00458 0.00464
O35 -0.00421 -0.00369 -0.00469
O36 0.00003 -0.00047 0.00003
Xe1 0.00006 -0.00011 0.00033
Xe2 0.00035 -0.00004 -0.00174
Xe3 -0.00019 0.00073 0.00020
Xe4 0.00041 0.00037 0.00018
Pb1 0.00063 0.00041 0.00373
Pb2 -0.00122 0.00222 -0.00269
Pb3 0.00008 0.00803 0.00057
Pb4 -0.02010 -0.00302 -0.01287
Pb5 0.00164 -0.00154 0.00024
Pb6 0.00063 -0.00093 -0.00214
Pb7 -0.00040 -0.00120 -0.00066
Pb8 0.00215 0.00032 -0.00046
Pb9 0.00063 0.00151 0.00271
Pb10 0.02179 -0.00464 -0.02197
Pb11 -0.00150 -0.00064 0.00007
Pb12 0.00150 -0.00132 0.00502

Li8 moved by 0.01499 -0.00002 0.00039; energy -186719.446590
Li1 0.00009 0.00035 -0.00061
Li2 -0.00047 -0.00012 0.00010
Li3 -0.00019 0.00011 0.00043
Li4 0.00747 0.00049 0.00030
Li5 -0.00020 -0.00059 0.00041
Li6 0.00050 0.00073 0.00056
Li7 -0.00074 0.00004 0.00163
Li8 -0.04681 0.00470 0.00161
O1 0.00032 -0.00002 -0.00100
O2 0.00065 -0.00150 -0.00132
O3 0.00001 0.00020 0.00138
O4 -0.00019 0.00086 0.00089
O5 -0.00570 0.00158 0.00023
O6 0.00051 -0.00081 0.00091
O7 -0.00110 0.00137 -0.00118
O8 0.00081 -0.00154 0.00227
O9 -0.00167 0.00258 0.00084
O10 -0.00060 0.00087 0.00117
O11 0.00039 0.00215 -0.00039
O12 0.00006 0.00016 -0.00054
O13 -0.00381 -0.00092 -0.00139
O14 -0.00188 -0.00043 -0.00073
O15 -0.00033 -0.00662 -0.00112
O16 0.00071 -0.00017 0.00252
O17 -0.00046 0.00072 -0.00269
O18 -0.00093 0.00100 -0.00077
O19 -0.00055 -0.00093 0.00072
O20 -0.00036 0.00059 -0.00059
O21 0.00024 -0.00076 -0.00029
O22 -0.00063 -0.00039 -0.00056
O23 0.00309 0.00080 0.00006
O24 -0.00007 0.00088 -0.00097
O25 0.00119 -0.00056 -0.00024
O26 -0.00190 0.00131 -0.00008
O27 0.00198 -0.00241 -0.00069
O28 0.00090 0.00046 -0.00103
O29 -0.00045 0.00072 0.00020
O30 -0.00024 -0.00115 0.00158
O31 0.00836 -0.00061 -0.00006
O32 0.00858 -0.00037 0.00018
O33 0.01426 -0.00011 -0.00120
O34 0.00083 0.00124 0.00126
O35 -0.00071 -0.00066 -0.00163
O36 0.00013 -0.00036 0.00055
Xe1 0.00008 -0.00012 0.00033
Xe2 0.00014 0.00001 -0.00170
Xe3 -0.00040 0.00072 0.00021
Xe4 0.00041 0.00037 0.00018
Pb1 0.00025 -0.00112 0.00161
Pb2 -0.00104 -0.00413 -0.00114
Pb3 -0.00040 -0.00128 0.00044
Pb4 -0.00155 0.00075 -0.00028
Pb5 0.00493 0.01249 -0.00880
Pb6 0.01116 -0.00149 -0.00198
Pb7 -0.00028 -0.00125 0.00011
Pb8 0.00199 0.00384 0.00073
Pb9 -0.00021 -0.00050 0.00022
Pb10 0.00106 -0.00070 -0.00106
Pb11 0.00105 -0.01057 0.01027
Pb12 0.00174 0.00011 -0.00002

Li8 moved by -0.01499 0.00002 -0.00039; energy -186719.446603
Li1 0.00008 0.00036 -0.00062
Li2 0.00011 -0.00012 0.00010
Li3 -0.00019 0.00010 0.00041
Li4 -0.00749 0.00047 0.00019
Li5 -0.00019 -0.00050 0.00039
Li6 -0.00005 0.00077 0.00057
Li7 -0.00074 0.00001 0.00160
Li8 0.04544 -0.00354 -0.00108
O1 0.00028 0.00000 -0.00097
O2 0.00071 -0.00156 -0.00133
O3 -0.00019 -0.00109 0.00087
O4 0.00036 0.00095 0.00090
O5 0.00525 0.00089 -0.00007
O6 -0.00022 0.00021 -0.00028
O7 -0.00111 0.00140 -0.00121
O8 0.00082 -0.00157 0.00229
O9 -0.00162 0.00251 0.00083
O10 -0.00067 0.00089 0.00121
O11 0.00048 0.00227 0.00003
O12 -0.00052 -0.00066 0.00017
O13 0.00339 -0.00047 -0.00100
O14 0.00218 -0.00045 -0.00065
O15 -0.00217 0.00499 0.00130
O16 0.00074 -0.00016 0.00257
O17 -0.00050 0.00070 -0.00274
O18 -0.00092 0.00100 -0.00074
O19 -0.00063 -0.00088 0.00076
O20 -0.00031 0.00071 -0.00053
O21 -0.00023 0.00090 0.00037
O22 0.00043 -0.00034 -0.00054
O23 -0.00292 0.00017 -0.00043
O24 -0.00108 -0.00026 0.00052
O25 0.00126 -0.00060 -0.00023
O26 -0.00197 0.00135 -0.00008
O27 0.00193 -0.00234 -0.00067
O28 0.00089 0.00048 -0.00103
O29 -0.00049 0.00067 -0.00017
O30 -0.00062 -0.00020 0.00063
O31 -0.00844 -0.00062 0.00016
O32 -0.00925 0.00054 -0.00044
O33 -0.00994 -0.00212 -0.00019
O34 0.00086 0.00127 0.00129
O35 -0.00074 -0.00069 -0.00166
O36 0.00012 -0.00037 0.00052
Xe1 0.00003 -0.00010 0.00030
Xe2 0.00056 -0.00010 -0.00175
Xe3 0.00000 0.00075 0.00026
Xe4 0.00042 0.00037 0.00017
Pb1 0.00037 -0.00116 0.00158
Pb2 -0.00169 0.00407 0.00036
Pb3 -0.00018 -0.00128 0.00051
Pb4 -0.00176 0.00057 -0.00049
Pb5 -0.00133 -0.01296 0.01094
Pb6 -0.01005 0.00000 -0.00107
Pb7 -0.00060 -0.00137 0.00011
Pb8 0.00198 -0.00474 -0.00087
Pb9 -0.00023 -0.00052 0.00018
Pb10 0.00280 -0.00078 -0.00138
Pb11 -0.00422 0.01209 -0.00984
Pb12 0.00175 0.00007 -0.00010

Li8 moved by -0.00016 0.01500 0.00016; energy -186719.446331
Li1 0.00015 0.00191 -0.00138
Li2 -0.00019 0.00169 0.00062
Li3 -0.00025 0.00028 0.00045
Li4 -0.00019 -0.00314 -0.00070
Li5 -0.00021 -0.00040 -0.00011
Li6 0.00020 0.00349 0.00081
Li7 -0.00073 -0.00033 0.00161
Li8 0.00428 -0.08155 -0.00181
O1 0.00023 0.00034 -0.00163
O2 0.00076 -0.00192 -0.00157
O3 0.00105 0.00343 -0.00294
O4 0.00018 -0.00022 -0.00017
O5 -0.00022 -0.00111 0.00055
O6 0.00156 -0.00387 0.00172
O7 -0.00108 0.00127 -0.00108
O8 0.00080 -0.00142 0.00218
O9 -0.00169 0.00267 0.00084
O10 -0.00076 0.00082 0.00198
O11 -0.00037 0.00317 0.00087
O12 -0.00114 -0.00261 0.00169
O13 -0.00010 0.00197 0.00212
O14 0.00033 -0.00018 -0.00093
O15 -0.00300 0.00532 0.00085
O16 0.00059 -0.00023 0.00235
O17 -0.00033 0.00076 -0.00254
O18 -0.00095 0.00098 -0.00080
O19 -0.00054 -0.00084 -0.00002
O20 -0.00066 0.00021 -0.00100
O21 -0.00113 0.00396 -0.00408
O22 0.00053 -0.00400 -0.00541
O23 -0.00012 -0.00357 0.00190
O24 -0.00226 -0.00331 0.00139
O25 0.00124 -0.00059 -0.00020
O26 -0.00195 0.00134 -0.00009
O27 0.00202 -0.00250 -0.00070
O28 0.00096 -0.00030 -0.00100
O29 0.00016 0.00145 0.00106
O30 0.00016 -0.00245 0.00313
O31 -0.00012 0.00773 0.00480
O32 -0.00122 0.03582 0.00593
O33 -0.00151 0.00766 0.00083
O34 0.00072 0.00115 0.00118
O35 -0.00063 -0.00059 -0.00155
O36 0.00014 -0.00035 0.00057
Xe1 0.00006 -0.00006 0.00030
Xe2 0.00039 -0.00001 -0.00159
Xe3 -0.00015 0.00089 -0.00114
Xe4 0.00043 0.00035 0.00020
Pb1 0.00039 0.00220 0.00124
Pb2 -0.01004 0.00670 0.00606
Pb3 -0.00042 -0.00056 0.00313
Pb4 -0.00130 -0.00406 -0.00071
Pb5 0.01390 0.01242 -0.01071
Pb6 0.00001 0.00219 0.00167
Pb7 -0.00026 -0.00081 -0.00127
Pb8 0.01043 0.00631 0.00705
Pb9 -0.00020 -0.00044 0.00047
Pb10 0.00148 -0.00810 -0.00146
Pb11 -0.01161 0.01072 -0.01194
Pb12 0.00216 0.00027 -0.00117

Li8 moved by 0.00016 -0.01500 -0.00016; energy -186719.446358
Li1 0.00003 -0.00120 0.00016
Li2 -0.00017 -0.00192 -0.00042
Li3 -0.00014 -0.00007 0.00040
Li4 0.00019 0.00411 0.00117
Li5 -0.00018 -0.00068 0.00091
Li6 0.00025 -0.00198 0.00032
Li7 -0.00075 0.00037 0.00161
Li8 -0.00486 0.07755 0.00027
O1 0.00037 -0.00037 -0.00034
O2 0.00060 -0.00115 -0.00108
O3 -0.00120 -0.00428 0.00516
O4 0.00000 0.00204 0.00197
O5 -0.00024 0.00354 -0.00040
O6 -0.00124 0.00325 -0.00108
O7 -0.00113 0.00149 -0.00130
O8 0.00084 -0.00169 0.00238
O9 -0.00160 0.00244 0.00084
O10 -0.00051 0.00094 0.00040
O11 0.00126 0.00127 -0.00122
O12 0.00068 0.00210 -0.00206
O13 -0.00032 -0.00336 -0.00444
O14 -0.00002 -0.00063 -0.00042
O15 0.00144 -0.00661 -0.00043
O16 0.00085 -0.00010 0.00273
O17 -0.00060 0.00067 -0.00286
O18 -0.00090 0.00101 -0.00070
O19 -0.00064 -0.00097 0.00150
O20 -0.00002 0.00109 -0.00012
O21 0.00110 -0.00378 0.00413
O22 -0.00072 0.00324 0.00428
O23 0.00028 0.00457 -0.00233
O24 0.00108 0.00391 -0.00183
O25 0.00117 -0.00054 -0.00026
O26 -0.00187 0.00129 -0.00006
O27 0.00192 -0.00228 -0.00066
O28 0.00084 0.00124 -0.00106
O29 -0.00112 -0.00005 -0.00102
O30 -0.00103 0.00110 -0.00092
O31 0.00001 -0.00909 -0.00446
O32 0.00046 -0.03180 -0.00502
O33 0.00425 -0.00913 -0.00197
O34 0.00095 0.00135 0.00137
O35 -0.00080 -0.00075 -0.00173
O36 0.00012 -0.00037 0.00053
Xe1 0.00005 -0.00016 0.00032
Xe2 0.00031 -0.00007 -0.00186
Xe3 -0.00025 0.00058 0.00159
Xe4 0.00040 0.00039 0.00015
Pb1 0.00024 -0.00448 0.00195
Pb2 0.00718 -0.00672 -0.00681
Pb3 -0.00017 -0.00198 -0.00215
Pb4 -0.00201 0.00533 -0.00009
Pb5 -0.01063 -0.01283 0.01292
Pb6 0.00109 -0.00366 -0.00472
Pb7 -0.00061 -0.00183 0.00147
Pb8 -0.00632 -0.00717 -0.00714
Pb9 -0.00024 -0.00057 -0.00007
Pb10 0.00238 0.00660 -0.00095
Pb11 0.00868 -0.00911 0.01244
Pb12 0.00133 -0.00009 0.00105

Li8 moved by -0.00046 -0.00163 0.01490; energy -186719.446677
Li1 0.00006 -0.00011 -0.00068
Li2 -0.00020 0.00003 -0.00034
Li3 -0.00005 0.00004 0.00038
Li4 -0.00007 0.00010 -0.00159
Li5 -0.00036 -0.00106 0.00081
Li6 0.00023 0.00061 -0.00025
Li7 -0.00073 0.00017 0.00195
Li8 0.00299 0.00800 -0.03491
O1 0.00050 -0.00064 -0.00177
O2 0.00051 -0.00180 -0.00139
O3 0.00113 -0.00218 0.00095
O4 0.00010 0.00114 0.00189
O5 -0.00046 -0.00074 0.00145
O6 0.00085 -0.00052 0.00233
O7 -0.00117 0.00165 -0.00143
O8 0.00087 -0.00184 0.00255
O9 -0.00119 0.00180 0.00071
O10 -0.00040 0.00068 0.00057
O11 0.00182 0.00215 -0.00150
O12 0.00080 0.00142 -0.00075
O13 0.00033 0.00082 0.00151
O14 0.00014 -0.00028 0.00162
O15 -0.00042 -0.00268 0.01101
O16 0.00143 0.00015 0.00339
O17 -0.00124 0.00042 -0.00358
O18 -0.00077 0.00117 -0.00014
O19 -0.00063 -0.00137 0.00043
O20 -0.00033 0.00067 -0.00079
O21 -0.00121 -0.00138 -0.00041
O22 -0.00019 -0.00033 0.00003
O23 0.00004 0.00202 0.00235
O24 -0.00135 0.00007 0.00178
O25 0.00232 -0.00122 -0.00027
O26 -0.00305 0.00197 -0.00007
O27 0.00144 -0.00165 -0.00058
O28 0.00095 0.00007 -0.00136
O29 -0.00190 0.00158 -0.00175
O30 -0.00135 0.00102 0.00021
O31 -0.00106 0.00309 0.00506
O32 -0.00045 0.00267 0.00581
O33 -0.00163 -0.00207 0.01161
O34 0.00136 0.00165 0.00163
O35 -0.00116 -0.00103 -0.00203
O36 0.00001 -0.00055 -0.00004
Xe1 0.00006 -0.00011 0.00037
Xe2 0.00033 0.00005 -0.00161
Xe3 -0.00022 0.00022 0.00155
Xe4 0.00042 0.00035 0.00019
Pb1 0.00054 -0.00181 0.00190
Pb2 -0.00295 0.00331 -0.00312
Pb3 -0.00042 -0.00027 0.00061
Pb4 -0.00209 0.00044 0.00030
Pb5 -0.00908 -0.01053 -0.00518
Pb6 0.00033 0.00081 -0.00148
Pb7 -0.00049 -0.00241 -0.00229
Pb8 0.00363 0.00307 -0.00258
Pb9 -0.00030 -0.00013 0.00064
Pb10 0.00234 0.00317 0.00860
Pb11 0.01004 -0.00942 -0.00381
Pb12 0.00133 -0.00047 0.00136

Li8 moved by 0.00046 0.00163 -0.01490; energy -186719.446681
Li1 0.00012 0.00081 -0.00056
Li2 -0.00017 -0.00026 0.00054
Li3 -0.00035 0.00017 0.00047
Li4 0.00007 0.00089 0.00205
Li5 -0.00004 -0.00002 -0.00001
Li6 0.00022 0.00090 0.00139
Li7 -0.00075 -0.00012 0.00127
Li8 -0.00343 -0.00781 0.03371
O1 0.00010 0.00061 -0.00020
O2 0.00086 -0.00127 -0.00125
O3 -0.00128 0.00127 0.00130
O4 0.00007 0.00067 -0.00008
O5 0.00000 0.00319 -0.00131
O6 -0.00055 -0.00008 -0.00172
O7 -0.00104 0.00112 -0.00095
O8 0.00076 -0.00127 0.00201
O9 -0.00212 0.00332 0.00097
O10 -0.00087 0.00109 0.00182
O11 -0.00093 0.00228 0.00115
O12 -0.00125 -0.00191 0.00038
O13 -0.00075 -0.00220 -0.00383
O14 0.00017 -0.00051 -0.00298
O15 -0.00094 0.00151 -0.01053
O16 0.00001 -0.00049 0.00168
O17 0.00032 0.00101 -0.00182
O18 -0.00108 0.00082 -0.00137
O19 -0.00055 -0.00044 0.00106
O20 -0.00034 0.00063 -0.00032
O21 0.00119 0.00150 0.00050
O22 -0.00001 -0.00040 -0.00113
O23 0.00012 -0.00105 -0.00268
O24 0.00020 0.00055 -0.00225
O25 0.00008 0.00010 -0.00019
O26 -0.00076 0.00065 -0.00008
O27 0.00249 -0.00314 -0.00078
O28 0.00085 0.00089 -0.00069
O29 0.00094 -0.00020 0.00179
O30 0.00048 -0.00236 0.00201
O31 0.00091 -0.00481 -0.00364
O32 -0.00024 -0.00248 -0.00606
O33 0.00391 0.00074 -0.01265
O34 0.00031 0.00084 0.00091
O35 -0.00027 -0.00031 -0.00124
O36 0.00025 -0.00017 0.00115
Xe1 0.00005 -0.00012 0.00025
Xe2 0.00037 -0.00013 -0.00184
Xe3 -0.00018 0.00126 -0.00110
Xe4 0.00041 0.00039 0.00015
Pb1 0.00009 -0.00048 0.00128
Pb2 0.00018 -0.00343 0.00226
Pb3 -0.00017 -0.00228 0.00034
Pb4 -0.00121 0.00086 -0.00110
Pb5 0.01255 0.01012 0.00710
Pb6 0.00077 -0.00228 -0.00153
Pb7 -0.00039 -0.00022 0.00256
Pb8 0.00038 -0.00403 0.00237
Pb9 -0.00014 -0.00088 -0.00024
Pb10 0.00151 -0.00461 -0.01085
Pb11 -0.01307 0.01095 0.00405
Pb12 0.00216 0.00063 -0.00149

O1 moved by 0.01499 -0.00002 0.00039; energy -186719.446105
Li1 -0.00002 0.00041 -0.00069
Li2 -0.00019 -0.00006 0.00012
Li3 0.00034 0.00070 -0.00042
Li4 0.00010 0.00042 0.00040
Li5 0.00018 0.00115 0.00038
Li6 0.00024 0.00078 0.00067
Li7 0.04643 -0.01196 0.00820
Li8 -0.00027 -0.00042 0.00016
O1 -0.11278 0.06459 -0.00080
O2 -0.00384 0.00330 0.00154
O3 0.00105 0.00246 -0.00615
O4 -0.00079 0.00131 0.00103
O5 -0.00026 0.00109 -0.00008
O6 0.00016 -0.00041 0.00035
O7 -0.00112 0.00143 -0.00124
O8 0.00084 -0.00158 0.00231
O9 -0.00013 -0.00011 0.00067
O10 -0.00127 0.00013 0.00160
O11 0.01397 -0.01214 -0.01106
O12 -0.00049 -0.00100 -0.00029
O13 -0.00131 -0.00132 -0.00196
O14 -0.00068 -0.00018 -0.00119
O15 -0.00069 -0.00060 0.00001
O16 0.00205 0.00074 0.00481
O17 -0.00149 0.00028 -0.00362
O18 -0.00107 0.00091 -0.00097
O19 0.01452 0.00223 -0.00041
O20 0.00250 -0.00112 0.00089
O21 0.00225 -0.00153 0.00447
O22 0.00079 0.00022 -0.00017
O23 0.00014 0.00027 -0.00025
O24 -0.00049 0.00045 -0.00050
O25 0.00001 0.00020 -0.00027
O26 -0.00086 0.00019 -0.00050
O27 0.00022 -0.00023 -0.00026
O28 0.00145 -0.00064 -0.00097
O29 0.00744 0.00893 0.00492
O30 -0.00059 -0.00060 0.00202
O31 0.00133 -0.00123 -0.00101
O32 0.00128 0.00033 -0.00033
O33 0.00133 -0.00064 -0.00106
O34 0.00035 0.00063 0.00096
O35 0.00094 0.00034 -0.00217
O36 0.00017 -0.00025 0.00071
Xe1 0.00007 -0.00010 0.00030
Xe2 0.00036 -0.00004 -0.00172
Xe3 -0.00021 0.00074 0.00025
Xe4 0.00043 0.00037 -0.00001
Pb1 0.00203 -0.00059 0.00109
Pb2 -0.00155 -0.00264 0.00225
Pb3 -0.00371 -0.00582 0.00169
Pb4 0.01164 0.00465 0.01584
Pb5 0.00180 0.00045 0.00189
Pb6 0.00044 -0.00062 -0.00118
Pb7 -0.00052 -0.00141 0.00054
Pb8 0.00194 0.00055 -0.00155
Pb9 0.02679 -0.05139 -0.02128
Pb10 -0.01118 -0.00163 0.00175
Pb11 -0.00150 0.00152 -0.00042
Pb12 0.00143 -0.00149 0.00057

O1 moved by -0.01499 0.00002 -0.00039; energy -186719.446120
Li1 0.00020 0.00030 -0.00054
Li2 -0.00018 -0.00017 0.00009
Li3 -0.00072 -0.00049 0.00126
Li4 -0.00010 0.00057 0.00008
Li5 -0.00057 -0.00225 0.00043
Li6 0.00021 0.00073 0.00045
Li7 -0.04363 0.01067 -0.00395
Li8 -0.00029 -0.00025 -0.00019
O1 0.10833 -0.06430 -0.00343
O2 0.00516 -0.00638 -0.00421
O3 -0.00129 -0.00337 0.00838
O4 0.00096 0.00050 0.00077
O5 -0.00020 0.00138 0.00021
O6 0.00015 -0.00020 0.00029
O7 -0.00110 0.00134 -0.00116
O8 0.00080 -0.00153 0.00224
O9 -0.00316 0.00519 0.00101
O10 0.00000 0.00164 0.00078
O11 -0.01301 0.01633 0.01057
O12 0.00003 0.00049 -0.00008
O13 0.00090 -0.00011 -0.00043
O14 0.00099 -0.00063 -0.00017
O15 -0.00065 -0.00055 0.00049
O16 -0.00061 -0.00107 0.00028
O17 0.00055 0.00114 -0.00180
O18 -0.00078 0.00108 -0.00054
O19 -0.01562 -0.00396 0.00181
O20 -0.00315 0.00249 -0.00200
O21 -0.00222 0.00168 -0.00443
O22 -0.00099 -0.00098 -0.00099
O23 0.00002 0.00070 -0.00011
O24 -0.00068 0.00016 0.00006
O25 0.00244 -0.00134 -0.00019
O26 -0.00301 0.00245 0.00033
O27 0.00369 -0.00452 -0.00111
O28 0.00034 0.00158 -0.00109
O29 -0.00834 -0.00763 -0.00496
O30 -0.00029 -0.00074 0.00020
O31 -0.00143 0.00002 0.00115
O32 -0.00198 0.00008 0.00014
O33 0.00105 -0.00070 -0.00002
O34 0.00134 0.00189 0.00162
O35 -0.00242 -0.00171 -0.00112
O36 0.00008 -0.00048 0.00037
Xe1 0.00004 -0.00012 0.00032
Xe2 0.00035 -0.00004 -0.00173
Xe3 -0.00020 0.00074 0.00021
Xe4 0.00040 0.00037 0.00035
Pb1 -0.00142 -0.00168 0.00210
Pb2 -0.00127 0.00255 -0.00308
Pb3 0.00314 0.00317 -0.00068
Pb4 -0.01476 -0.00285 -0.01556
Pb5 0.00170 -0.00081 0.00016
Pb6 0.00066 -0.00086 -0.00188
Pb7 -0.00035 -0.00124 -0.00031
Pb8 0.00212 -0.00149 0.00139
Pb9 -0.02675 0.05122 0.02203
Pb10 0.01503 0.00026 -0.00403
Pb11 -0.00159 0.00009 0.00078
Pb12 0.00205 0.00164 -0.00069

O1 moved by -0.00016 0.01500 0.00016; energy -186719.445414
Li1 0.00005 -0.00022 -0.00013
Li2 -0.00016 -0.00048 0.00020
Li3 -0.00095 -0.00279 -0.00005
Li4 -0.00001 0.00079 -0.00023
Li5 -0.00082 -0.00475 0.00051
Li6 0.00020 0.00052 0.00037
Li7 -0.01109 0.01223 0.00264
Li8 -0.00027 0.00001 -0.00062
O1 0.07069 -0.20362 -0.11211
O2 0.01019 0.01279 -0.01035
O3 -0.00204 -0.00750 0.00443
O4 0.00058 -0.00093 -0.00154
O5 -0.00031 0.00169 0.00006
O6 0.00029 -0.00023 0.00009
O7 -0.00115 0.00150 -0.00120
O8 0.00084 -0.00169 0.00232
O9 -0.00329 0.00540 0.00104
O10 -0.00206 0.00614 0.00178
O11 -0.02354 0.01267 0.01190
O12 0.00059 0.00264 -0.00134
O13 0.00033 -0.00244 -0.00244
O14 0.00029 -0.00136 0.00020
O15 -0.00022 -0.00054 0.00134
O16 0.00097 -0.00027 0.00282
O17 -0.00036 0.00074 -0.00249
O18 -0.00018 0.00147 0.00134
O19 0.00015 -0.01103 -0.00332
O20 -0.00575 0.00610 -0.01222
O21 0.00210 -0.00402 0.00175
O22 -0.00044 -0.00208 -0.00366
O23 0.00012 0.00159 0.00002
O24 -0.00077 0.00028 -0.00029
O25 0.00653 -0.00371 0.00017
O26 -0.00729 0.00518 0.00063
O27 0.00392 -0.00447 -0.00118
O28 0.00230 0.00671 -0.00052
O29 0.01409 0.01198 0.00521
O30 -0.00140 0.00301 -0.00014
O31 -0.00044 0.00188 0.00508
O32 -0.00055 -0.00068 0.00063
O33 0.00067 -0.00067 0.00069
O34 -0.00128 -0.00004 0.00007
O35 0.00125 0.00041 -0.00051
O36 -0.00030 -0.00102 -0.00134
Xe1 0.00006 -0.00011 0.00037
Xe2 0.00033 -0.00005 -0.00173
Xe3 -0.00020 0.00073 0.00020
Xe4 0.00043 0.00038 0.00067
Pb1 0.00048 -0.00960 0.00844
Pb2 -0.00188 0.00405 -0.00188
Pb3 -0.00202 0.00076 0.00502
Pb4 -0.00389 0.03937 0.04655
Pb5 0.00033 -0.00315 -0.00037
Pb6 0.00063 -0.00122 -0.00225
Pb7 -0.00039 -0.00097 -0.00072
Pb8 0.00259 0.00302 -0.00015
Pb9 -0.05320 0.12495 0.06095
Pb10 0.00494 0.01488 -0.00665
Pb11 -0.00010 -0.00242 -0.00156
Pb12 0.00039 -0.01183 0.00351

O1 moved by 0.00016 -0.01500 -0.00016; energy -186719.445450
Li1 0.00013 0.00094 -0.00110
Li2 -0.00020 0.00025 0.00000
Li3 0.00054 0.00300 0.00093
Li4 0.00001 0.00019 0.00070
Li5 0.00042 0.00366 0.00029
Li6 0.00025 0.00099 0.00075
Li7 0.00968 -0.01204 0.00062
Li8 -0.00029 -0.00070 0.00059
O1 -0.06605 0.19531 0.10906
O2 -0.00871 -0.01560 0.00761
O3 0.00183 0.00662 -0.00209
O4 -0.00041 0.00272 0.00334
O5 -0.00015 0.00078 0.00008
O6 0.00002 -0.00038 0.00055
O7 -0.00106 0.00128 -0.00118
O8 0.00079 -0.00142 0.00225
O9 -0.00003 -0.00026 0.00066
O10 0.00076 -0.00435 0.00061
O11 0.02490 -0.00837 -0.01239
O12 -0.00104 -0.00314 0.00096
O13 -0.00076 0.00108 0.00011
O14 0.00001 0.00054 -0.00154
O15 -0.00111 -0.00061 -0.00083
O16 0.00042 -0.00008 0.00219
O17 -0.00052 0.00070 -0.00288
O18 -0.00169 0.00048 -0.00293
O19 -0.00140 0.00914 0.00482
O20 0.00504 -0.00477 0.01113
O21 -0.00208 0.00416 -0.00160
O22 0.00025 0.00130 0.00252
O23 0.00004 -0.00063 -0.00038
O24 -0.00040 0.00032 -0.00014
O25 -0.00413 0.00261 -0.00064
O26 0.00348 -0.00259 -0.00078
O27 0.00003 -0.00034 -0.00019
O28 -0.00047 -0.00572 -0.00154
O29 -0.01521 -0.01064 -0.00521
O30 0.00053 -0.00435 0.00235
O31 0.00034 -0.00308 -0.00496
O32 -0.00014 0.00109 -0.00081
O33 0.00171 -0.00067 -0.00176
O34 0.00290 0.00250 0.00245
O35 -0.00264 -0.00171 -0.00275
O36 0.00057 0.00033 0.00252
Xe1 0.00005 -0.00012 0.00026
Xe2 0.00037 -0.00003 -0.00172
Xe3 -0.00020 0.00074 0.00026
Xe4 0.00040 0.00036 -0.00033
Pb1 0.00018 0.00734 -0.00525
Pb2 -0.00095 -0.00409 0.00100
Pb3 0.00141 -0.00318 -0.00402
Pb4 0.00055 -0.03855 -0.04990
Pb5 0.00317 0.00279 0.00242
Pb6 0.00048 -0.00027 -0.00083
Pb7 -0.00049 -0.00168 0.00092
Pb8 0.00148 -0.00392 -0.00007
Pb9 0.04840 -0.11749 -0.05679
Pb10 -0.00107 -0.01648 0.00423
Pb11 -0.00299 0.00404 0.00190
Pb12 0.00309 0.01198 -0.00365

O1 moved by -0.00046 -0.00163 0.01490; energy -186719.445751
Li1 0.00004 0.00056 0.00012
Li2 -0.00016 0.00016 0.00012
Li3 -0.00071 -0.00110 0.00041
Li4 -0.00002 -0.00038 -0.00030
Li5 -0.00083 -0.00355 0.00111
Li6 0.00020 0.00105 0.00024
Li7 0.00685 -0.00081 0.01078
Li8 -0.00027 -0.00100 -0.00081
O1 0.00255 -0.08575 -0.16725
O2 0.00320 -0.00523 -0.00793
O3 -0.00961 -0.00600 0.01211
O4 0.00088 -0.00213 -0.00102
O5 -0.00032 0.00106 -0.00012
O6 0.00044 -0.00082 0.00067
O7 -0.00118 0.00152 -0.00125
O8 0.00087 -0.00172 0.00247
O9 0.00039 -0.00130 0.00066
O10 -0.00029 0.00149 -0.00077
O11 -0.00988 0.00995 -0.00229
O12 0.00038 0.00124 -0.00172
O13 0.00056 -0.00319 -0.00485
O14 0.00058 -0.00139 0.00140
O15 -0.00009 -0.00008 0.00097
O16 0.00372 0.00151 0.00799
O17 -0.00265 -0.00012 -0.00486
O18 -0.00063 0.00100 0.00019
O19 -0.00108 -0.00621 -0.00621
O20 -0.00272 0.00101 -0.01385
O21 0.00723 -0.00237 0.00625
O22 -0.00072 -0.00370 -0.00435
O23 0.00011 0.00107 -0.00012
O24 -0.00095 -0.00033 0.00033
O25 0.00389 -0.00201 -0.00024
O26 -0.00492 0.00312 0.00033
O27 -0.00042 0.00080 -0.00005
O28 0.00142 -0.00036 -0.00243
O29 0.00977 0.01292 -0.00317
O30 -0.00103 0.00145 -0.00097
O31 -0.00039 0.00263 0.00292
O32 -0.00108 -0.00090 0.00228
O33 0.00053 -0.00013 0.00038
O34 0.00391 0.00401 0.00363
O35 -0.00445 -0.00353 -0.00254
O36 -0.00013 -0.00054 -0.00032
Xe1 0.00005 -0.00007 0.00026
Xe2 0.00034 -0.00004 -0.00174
Xe3 -0.00018 0.00072 0.00017
Xe4 0.00046 0.00032 0.00031
Pb1 -0.00037 -0.00174 0.00748
Pb2 -0.00276 0.00761 -0.00543
Pb3 0.00093 0.00495 0.00627
Pb4 -0.00054 0.05222 0.12457
Pb5 -0.00036 -0.00197 0.00038
Pb6 0.00066 -0.00116 -0.00244
Pb7 -0.00036 -0.00082 -0.00177
Pb8 0.00339 0.00589 -0.00269
Pb9 -0.01130 0.02908 0.03942
Pb10 0.00473 0.00063 0.00131
Pb11 0.00053 -0.00146 -0.00034
Pb12 0.00176 -0.00613 0.00634

O1 moved by 0.00046 0.00163 -0.01490; energy -186719.445730
Li1 0.00014 0.00014 -0.00136
Li2 -0.00020 -0.00040 0.00008
Li3 0.00033 0.00133 0.00046
Li4 0.00001 0.00139 0.00078
Li5 0.00044 0.00248 -0.00032
Li6 0.00025 0.00045 0.00089
Li7 -0.00840 0.00089 -0.00773
Li8 -0.00029 0.00034 0.00078
O1 -0.00155 0.09126 0.17452
O2 -0.00192 0.00201 0.00544
O3 0.00974 0.00527 -0.01012
O4 -0.00071 0.00399 0.00287
O5 -0.00013 0.00142 0.00027
O6 -0.00013 0.00021 -0.00002
O7 -0.00104 0.00125 -0.00114
O8 0.00076 -0.00139 0.00209
O9 -0.00369 0.00640 0.00103
O10 -0.00098 0.00025 0.00318
O11 0.01093 -0.00560 0.00211
O12 -0.00085 -0.00176 0.00138
O13 -0.00100 0.00200 0.00280
O14 -0.00028 0.00058 -0.00278
O15 -0.00125 -0.00108 -0.00046
O16 -0.00233 -0.00189 -0.00292
O17 0.00183 0.00159 -0.00043
O18 -0.00125 0.00096 -0.00176
O19 -0.00014 0.00443 0.00779
O20 0.00206 0.00027 0.01283
O21 -0.00747 0.00262 -0.00635
O22 0.00053 0.00299 0.00328
O23 0.00005 -0.00010 -0.00024
O24 -0.00022 0.00094 -0.00076
O25 -0.00153 0.00093 -0.00022
O26 0.00116 -0.00057 -0.00050
O27 0.00436 -0.00560 -0.00130
O28 0.00038 0.00129 0.00039
O29 -0.01092 -0.01172 0.00338
O30 0.00017 -0.00280 0.00322
O31 0.00029 -0.00388 -0.00280
O32 0.00039 0.00131 -0.00251
O33 0.00186 -0.00122 -0.00144
O34 -0.00231 -0.00155 -0.00111
O35 0.00302 0.00220 -0.00065
O36 0.00040 -0.00016 0.00148
Xe1 0.00006 -0.00015 0.00036
Xe2 0.00036 -0.00004 -0.00171
Xe3 -0.00022 0.00075 0.00029
Xe4 0.00037 0.00042 0.00003
Pb1 0.00099 -0.00049 -0.00444
Pb2 -0.00003 -0.00780 0.00464
Pb3 -0.00150 -0.00750 -0.00542
Pb4 -0.00304 -0.05656 -0.13432
Pb5 0.00390 0.00161 0.00165
Pb6 0.00044 -0.00032 -0.00064
Pb7 -0.00052 -0.00184 0.00200
Pb8 0.00063 -0.00691 0.00254
Pb9 0.01091 -0.03005 -0.03952
Pb10 -0.00089 -0.00205 -0.00385
Pb11 -0.00366 0.00308 0.00066
Pb12 0.00169 0.00634 -0.00654

O2 moved by 0.01499 -0.00002 0.00039; energy -186719.445238
Li1 0.00010 -0.00009 -0.00003
Li2 -0.00018 0.00058 -0.00073
Li3 0.01063 0.00327 0.00328
Li4 0.00002 0.00032 0.00022
Li5 0.00264 -0.00138 0.00122
Li6 0.00021 0.00077 0.00056
Li7 0.00199 0.00086 0.00257
Li8 -0.00031 -0.00026 -0.00019
O1 -0.00419 0.00917 0.00228
O2 -0.22927 -0.00430 0.02077
O3 -0.00211 -0.00046 0.00063
O4 0.00035 0.00439 0.00800
O5 -0.00019 0.00072 0.00057
O6 -0.00044 -0.00043 0.00138
O7 -0.00096 0.00098 -0.00092
O8 0.00068 -0.00114 0.00185
O9 -0.00414 0.00600 0.00132
O10 0.00354 -0.01800 -0.00361
O11 -0.00264 0.00185 -0.00076
O12 -0.00236 -0.00121 0.00008
O13 -0.00011 -0.00123 -0.00134
O14 0.00026 0.00039 0.00000
O15 -0.00066 -0.00057 0.00054
O16 -0.00148 -0.00142 -0.00038
O17 0.00214 0.00167 -0.00006
O18 -0.00125 0.00091 -0.00291
O19 0.01022 -0.01023 0.00058
O20 0.04288 0.00261 0.00245
O21 0.00227 0.00100 -0.00054
O22 0.00358 -0.00078 -0.00255
O23 -0.00016 0.00060 0.00009
O24 0.00016 0.00014 0.00078
O25 -0.00406 0.00283 -0.00080
O26 0.00403 -0.00202 0.00013
O27 0.00488 -0.00551 -0.00114
O28 0.02569 0.03497 0.00252
O29 0.00124 -0.00052 -0.00016
O30 0.00204 -0.00168 0.00023
O31 -0.00003 -0.00074 0.00026
O32 -0.00058 -0.00008 -0.00025
O33 0.00112 -0.00063 -0.00018
O34 -0.00212 -0.00158 -0.00075
O35 0.00163 0.00220 0.00046
O36 0.00077 0.00042 0.00332
Xe1 0.00004 -0.00014 0.00031
Xe2 0.00036 -0.00004 -0.00174
Xe3 -0.00018 0.00074 0.00018
Xe4 0.00041 0.00033 -0.00023
Pb1 0.01596 -0.00332 0.00585
Pb2 0.00263 -0.00148 -0.00020
Pb3 0.09723 -0.01756 -0.02762
Pb4 -0.00128 -0.00144 -0.00374
Pb5 0.00188 0.00079 -0.00013
Pb6 0.00061 -0.00069 -0.00228
Pb7 -0.00046 -0.00147 -0.00092
Pb8 -0.00273 -0.00170 -0.00072
Pb9 0.03093 0.00121 -0.01467
Pb10 0.00182 0.00376 0.00482
Pb11 -0.00160 0.00119 -0.00034
Pb12 -0.01148 -0.00257 0.00271

O2 moved by -0.01499 0.00002 -0.00039; energy -186719.445252
Li1 0.00010 0.00076 -0.00121
Li2 -0.00018 -0.00081 0.00091
Li3 -0.01102 -0.00306 -0.00234
Li4 -0.00003 0.00068 0.00025
Li5 -0.00299 0.00033 -0.00040
Li6 0.00024 0.00072 0.00057
Li7 -0.00340 -0.00081 0.00069
Li8 -0.00025 -0.00040 0.00016
O1 0.00482 -0.00906 -0.00426
O2 0.22444 0.00265 -0.02096
O3 0.00188 -0.00039 0.00162
O4 -0.00011 -0.00252 -0.00606
O5 -0.00026 0.00175 -0.00041
O6 0.00073 -0.00018 -0.00072
O7 -0.00125 0.00178 -0.00146
O8 0.00094 -0.00195 0.00270
O9 0.00078 -0.00083 0.00036
O10 -0.00463 0.01968 0.00599
O11 0.00346 0.00254 0.00039
O12 0.00186 0.00062 -0.00036
O13 -0.00030 -0.00019 -0.00100
O14 0.00005 -0.00119 -0.00134
O15 -0.00068 -0.00059 -0.00002
O16 0.00282 0.00104 0.00533
O17 -0.00296 -0.00020 -0.00522
O18 -0.00064 0.00107 0.00131
O19 -0.01124 0.00780 0.00095
O20 -0.04539 -0.00145 -0.00393
O21 -0.00223 -0.00086 0.00062
O22 -0.00370 0.00000 0.00111
O23 0.00029 0.00038 -0.00043
O24 -0.00132 0.00048 -0.00119
O25 0.00635 -0.00386 0.00031
O26 -0.00771 0.00456 -0.00028
O27 -0.00089 0.00067 -0.00021
O28 -0.02356 -0.03273 -0.00428
O29 -0.00215 0.00178 0.00027
O30 -0.00284 0.00031 0.00200
O31 -0.00007 -0.00049 -0.00012
O32 -0.00011 0.00047 0.00004
O33 0.00125 -0.00072 -0.00087
O34 0.00376 0.00404 0.00326
O35 -0.00303 -0.00349 -0.00370
O36 -0.00049 -0.00112 -0.00212
Xe1 0.00007 -0.00008 0.00032
Xe2 0.00034 -0.00004 -0.00171
Xe3 -0.00022 0.00074 0.00028
Xe4 0.00042 0.00041 0.00057
Pb1 -0.01611 0.00216 -0.00392
Pb2 -0.00531 0.00136 -0.00065
Pb3 -0.08773 0.01359 0.02582
Pb4 -0.00201 0.00271 0.00289
Pb5 0.00164 -0.00109 0.00210
Pb6 0.00050 -0.00079 -0.00082
Pb7 -0.00041 -0.00118 0.00111
Pb8 0.00664 0.00073 0.00055
Pb9 -0.03345 -0.00377 0.01673
Pb10 0.00203 -0.00508 -0.00705
Pb11 -0.00150 0.00044 0.00067
Pb12 0.01476 0.00269 -0.00296

O2 moved by -0.00016 0.01500 0.00016; energy -186719.446036
Li1 -0.00057 0.00137 -0.00048
Li2 -0.00014 0.00010 0.00052
Li3 0.00217 0.02091 0.00842
Li4 -0.00006 0.00016 -0.00017
Li5 -0.00159 -0.00246 0.00128
Li6 0.00027 0.00120 0.00036
Li7 -0.00011 -0.00345 0.00433
Li8 -0.00024 -0.00072 -0.00032
O1 0.00522 0.01391 -0.00301
O2 0.00016 -0.11924 0.01421
O3 -0.00072 0.00193 0.00553
O4 0.00025 -0.00301 -0.00010
O5 -0.00058 0.00158 -0.00044
O6 0.00046 -0.00072 0.00064
O7 -0.00103 0.00106 -0.00099
O8 0.00075 -0.00121 0.00197
O9 -0.00339 0.00572 0.00130
O10 -0.01664 0.02406 0.00390
O11 0.00060 0.00595 -0.00036
O12 0.00124 0.00341 -0.00434
O13 -0.00050 0.00158 0.00000
O14 0.00041 -0.00101 0.00024
O15 -0.00051 -0.00021 0.00078
O16 -0.00229 -0.00179 -0.00162
O17 0.00304 0.00199 0.00106
O18 -0.00135 0.00079 -0.00222
O19 -0.00801 0.00795 0.00380
O20 -0.00340 -0.00822 0.00221
O21 -0.00050 -0.00049 0.00234
O22 -0.00075 -0.00162 0.00104
O23 0.00088 0.00053 -0.00072
O24 -0.00096 -0.00009 0.00006
O25 0.00002 0.00010 -0.00016
O26 -0.00076 0.00074 -0.00016
O27 0.00412 -0.00496 -0.00111
O28 0.02424 0.01457 0.00151
O29 -0.00047 0.00371 0.00079
O30 -0.00199 0.00037 -0.00016
O31 0.00010 0.00144 0.00122
O32 -0.00073 0.00024 0.00088
O33 0.00107 -0.00030 -0.00007
O34 -0.00293 -0.00170 -0.00151
O35 0.00216 0.00211 0.00107
O36 0.00045 -0.00024 0.00167
Xe1 0.00005 -0.00011 0.00031
Xe2 0.00035 -0.00003 -0.00174
Xe3 -0.00019 0.00073 0.00018
Xe4 0.00042 0.00034 0.00002
Pb1 -0.00694 0.02373 -0.01244
Pb2 -0.00260 0.00266 -0.00430
Pb3 -0.00871 0.01265 -0.00006
Pb4 -0.00253 -0.00697 -0.00678
Pb5 0.00158 -0.00384 0.00322
Pb6 0.00054 -0.00106 -0.00182
Pb7 -0.00045 -0.00116 -0.00052
Pb8 0.00372 0.00168 -0.00193
Pb9 0.00920 0.01916 -0.00916
Pb10 0.00295 -0.00726 -0.00722
Pb11 -0.00153 -0.00126 -0.00032
Pb12 0.00677 -0.00528 -0.00075

O2 moved by 0.00016 -0.01500 -0.00016; energy -186719.446104
Li1 0.00074 -0.00066 -0.00077
Li2 -0.00022 -0.00034 -0.00032
Li3 -0.00222 -0.01904 -0.00639
Li4 0.00006 0.00083 0.00065
Li5 0.00118 0.00140 -0.00048
Li6 0.00018 0.00032 0.00076
Li7 -0.00139 0.00353 -0.00108
Li8 -0.00031 0.00005 0.00029
O1 -0.00476 -0.01424 0.00107
O2 0.00281 0.11363 -0.01777
O3 0.00058 -0.00283 -0.00334
O4 -0.00007 0.00483 0.00192
O5 0.00012 0.00089 0.00058
O6 -0.00015 0.00011 0.00001
O7 -0.00118 0.00171 -0.00140
O8 0.00088 -0.00189 0.00258
O9 0.00009 -0.00061 0.00036
O10 0.01505 -0.02175 -0.00131
O11 0.00031 -0.00154 -0.00001
O12 -0.00167 -0.00385 0.00392
O13 0.00007 -0.00298 -0.00234
O14 -0.00010 0.00020 -0.00159
O15 -0.00083 -0.00094 -0.00026
O16 0.00366 0.00142 0.00659
O17 -0.00390 -0.00054 -0.00639
O18 -0.00053 0.00120 0.00065
O19 0.00699 -0.00981 -0.00233
O20 0.00283 0.00954 -0.00336
O21 0.00048 0.00066 -0.00227
O22 0.00054 0.00089 -0.00215
O23 -0.00072 0.00043 0.00036
O24 -0.00021 0.00070 -0.00048
O25 0.00243 -0.00124 -0.00031
O26 -0.00310 0.00190 0.00000
O27 -0.00020 0.00019 -0.00025
O28 -0.02213 -0.01356 -0.00347
O29 -0.00051 -0.00238 -0.00073
O30 0.00117 -0.00177 0.00241
O31 -0.00019 -0.00265 -0.00110
O32 0.00004 0.00019 -0.00107
O33 0.00132 -0.00105 -0.00100
O34 0.00456 0.00417 0.00402
O35 -0.00356 -0.00342 -0.00433
O36 -0.00019 -0.00047 -0.00056
Xe1 0.00006 -0.00011 0.00031
Xe2 0.00035 -0.00005 -0.00171
Xe3 -0.00021 0.00074 0.00027
Xe4 0.00041 0.00040 0.00032
Pb1 0.00660 -0.02536 0.01438
Pb2 -0.00022 -0.00281 0.00348
Pb3 0.00756 -0.01510 0.00119
Pb4 -0.00075 0.00832 0.00604
Pb5 0.00194 0.00348 -0.00115
Pb6 0.00056 -0.00043 -0.00125
Pb7 -0.00042 -0.00150 0.00074
Pb8 0.00034 -0.00268 0.00175
Pb9 -0.01032 -0.02034 0.01016
Pb10 0.00089 0.00579 0.00482
Pb11 -0.00158 0.00289 0.00065
Pb12 -0.00316 0.00550 0.00055

O2 moved by -0.00046 -0.00163 0.01490; energy -186719.446367
Li1 0.00113 0.00092 0.00012
Li2 -0.00008 0.00097 -0.00095
Li3 0.00105 0.00130 0.00911
Li4 -0.00003 0.00015 0.00042
Li5 0.00024 0.00000 0.00167
Li6 0.00004 0.00108 0.00006
Li7 -0.00205 0.00218 0.00123
Li8 -0.00027 -0.00054 -0.00007
O1 0.00297 -0.01065 -0.00845
O2 0.03176 0.02749 -0.07241
O3 -0.00095 0.00480 -0.00124
O4 0.00478 0.00383 0.00948
O5 0.00026 0.00029 0.00072
O6 -0.00015 -0.00037 0.00175
O7 -0.00118 0.00160 -0.00129
O8 0.00088 -0.00179 0.00249
O9 -0.00022 0.00037 0.00052
O10 0.00201 -0.00068 -0.00757
O11 0.00133 0.00072 -0.00175
O12 -0.00156 -0.00592 0.00284
O13 0.00086 -0.00198 -0.00242
O14 -0.00004 0.00075 -0.00007
O15 -0.00068 -0.00055 0.00020
O16 0.00277 0.00098 0.00534
O17 -0.00297 -0.00012 -0.00538
O18 0.00164 0.00253 0.00572
O19 -0.00069 -0.00282 -0.00869
O20 0.01051 0.00763 -0.01049
O21 0.00028 0.00313 -0.00381
O22 -0.00396 0.00109 -0.00021
O23 -0.00109 -0.00019 0.00023
O24 -0.00043 0.00027 0.00216
O25 0.00459 -0.00261 0.00004
O26 -0.00585 0.00334 -0.00011
O27 0.00020 -0.00027 -0.00031
O28 -0.00117 -0.00420 -0.01141
O29 -0.00098 0.00074 -0.00237
O30 0.00159 -0.00171 -0.00108
O31 -0.00081 -0.00169 -0.00120
O32 -0.00046 0.00101 -0.00018
O33 0.00106 -0.00073 -0.00035
O34 0.00308 0.00332 0.00281
O35 -0.00243 -0.00282 -0.00309
O36 -0.00030 -0.00152 -0.00222
Xe1 0.00005 -0.00010 0.00035
Xe2 0.00036 -0.00005 -0.00171
Xe3 -0.00019 0.00074 0.00019
Xe4 0.00047 0.00041 0.00048
Pb1 0.00261 -0.01449 0.03681
Pb2 0.00104 -0.00463 -0.00346
Pb3 -0.03062 -0.00179 0.02694
Pb4 -0.00324 0.00109 0.00910
Pb5 0.00180 0.00366 -0.00172
Pb6 0.00066 -0.00056 -0.00232
Pb7 -0.00010 -0.00183 -0.00161
Pb8 -0.00002 -0.00643 -0.00055
Pb9 -0.01861 -0.00840 0.02844
Pb10 0.00321 -0.00075 0.00531
Pb11 -0.00141 0.00181 0.00210
Pb12 -0.00066 0.00197 0.00192

O2 moved by 0.00046 0.00163 -0.01490; energy -186719.446387
Li1 -0.00098 -0.00023 -0.00137
Li2 -0.00028 -0.00123 0.00116
Li3 -0.00139 -0.00066 -0.00803
Li4 0.00003 0.00085 0.00005
Li5 -0.00065 -0.00107 -0.00091
Li6 0.00042 0.00041 0.00107
Li7 0.00055 -0.00212 0.00201
Li8 -0.00028 -0.00013 0.00004
O1 -0.00234 0.01066 0.00645
O2 -0.02812 -0.03191 0.07064
O3 0.00080 -0.00576 0.00353
O4 -0.00475 -0.00212 -0.00797
O5 -0.00073 0.00220 -0.00059
O6 0.00047 -0.00023 -0.00113
O7 -0.00104 0.00118 -0.00110
O8 0.00076 -0.00133 0.00208
O9 -0.00304 0.00468 0.00115
O10 -0.00322 0.00240 0.01006
O11 -0.00043 0.00371 0.00144
O12 0.00114 0.00559 -0.00330
O13 -0.00130 0.00060 0.00010
O14 0.00035 -0.00159 -0.00131
O15 -0.00066 -0.00060 0.00031
O16 -0.00133 -0.00131 -0.00026
O17 0.00203 0.00155 -0.00003
O18 -0.00345 -0.00056 -0.00722
O19 -0.00058 0.00116 0.01015
O20 -0.01099 -0.00635 0.00945
O21 -0.00030 -0.00303 0.00395
O22 0.00389 -0.00188 -0.00104
O23 0.00128 0.00118 -0.00059
O24 -0.00075 0.00034 -0.00265
O25 -0.00209 0.00144 -0.00049
O26 0.00193 -0.00067 -0.00004
O27 0.00369 -0.00447 -0.00104
O28 0.00276 0.00483 0.00937
O29 0.00002 0.00063 0.00245
O30 -0.00240 0.00031 0.00338
O31 0.00073 0.00049 0.00135
O32 -0.00023 -0.00061 -0.00002
O33 0.00132 -0.00062 -0.00072
O34 -0.00138 -0.00080 -0.00024
O35 0.00098 0.00147 -0.00020
O36 0.00058 0.00085 0.00344
Xe1 0.00006 -0.00012 0.00028
Xe2 0.00034 -0.00003 -0.00173
Xe3 -0.00021 0.00073 0.00028
Xe4 0.00036 0.00033 -0.00014
Pb1 -0.00339 0.01390 -0.03531
Pb2 -0.00390 0.00461 0.00269
Pb3 0.03011 -0.00073 -0.02569
Pb4 -0.00007 0.00020 -0.01001
Pb5 0.00171 -0.00408 0.00382
Pb6 0.00044 -0.00093 -0.00074
Pb7 -0.00078 -0.00081 0.00186
Pb8 0.00411 0.00559 0.00038
Pb9 0.01700 0.00675 -0.02746
Pb10 0.00065 -0.00074 -0.00785
Pb11 -0.00170 -0.00019 -0.00180
Pb12 0.00421 -0.00176 -0.00210

O3 moved by 0.01499 -0.00002 0.00039; energy -186719.445916
Li1 0.00037 -0.00075 -0.00095
Li2 -0.00013 -0.00001 -0.00048
Li3 -0.00010 0.00012 0.00030
Li4 -0.00086 -0.00083 -0.00242
Li5 -0.00021 0.00014 0.00086
Li6 0.00038 0.00076 0.00122
Li7 0.00206 0.00037 0.00104
Li8 -0.00021 0.00065 0.00131
O1 0.00153 -0.00173 -0.01051
O2 -0.00130 -0.00208 -0.00241
O3 -0.13708 -0.00184 0.00290
O4 0.00374 -0.00699 0.00177
O5 -0.00045 0.00207 0.00151
O6 -0.00152 -0.00027 -0.00020
O7 -0.00110 0.00138 -0.00119
O8 0.00081 -0.00154 0.00227
O9 -0.00154 0.00238 0.00083
O10 -0.00083 0.00094 0.00123
O11 -0.00917 -0.00172 0.00231
O12 -0.00172 -0.00029 -0.00041
O13 0.00384 0.01137 0.00421
O14 0.00421 -0.00355 0.00784
O15 -0.00213 -0.00050 0.00035
O16 0.00088 -0.00017 0.00266
O17 -0.00068 0.00066 -0.00291
O18 -0.00092 0.00106 -0.00071
O19 0.00344 0.00453 0.01240
O20 0.00283 0.00127 -0.00003
O21 0.03019 0.00009 0.00110
O22 0.00512 0.01063 -0.00246
O23 -0.00014 -0.00090 -0.00126
O24 0.00166 0.00052 -0.00086
O25 0.00108 -0.00050 -0.00024
O26 -0.00181 0.00125 -0.00010
O27 0.00186 -0.00223 -0.00061
O28 0.00093 0.00132 -0.00081
O29 0.00003 0.00037 0.00008
O30 0.00104 -0.00028 0.00074
O31 0.00366 -0.01056 -0.00502
O32 0.00711 0.00265 -0.00933
O33 0.00322 -0.00082 -0.00053
O34 0.00115 0.00144 0.00145
O35 -0.00100 -0.00086 -0.00171
O36 0.00012 -0.00042 0.00047
Xe1 0.00005 -0.00012 0.00032
Xe2 0.00035 -0.00005 -0.00172
Xe3 -0.00021 0.00076 0.00019
Xe4 0.00042 0.00035 0.00023
Pb1 -0.00015 0.00065 0.00536
Pb2 0.01715 0.00422 -0.00459
Pb3 0.00086 -0.01158 -0.00305
Pb4 0.03069 0.01978 -0.01238
Pb5 0.01002 -0.00028 0.00106
Pb6 0.00046 -0.00043 -0.00193
Pb7 -0.00038 0.00042 -0.00105
Pb8 -0.01093 -0.00091 -0.00071
Pb9 -0.00379 0.00398 0.00051
Pb10 0.04753 -0.02410 0.01466
Pb11 -0.01142 0.00084 -0.00072
Pb12 0.00095 -0.00069 0.00009

O3 moved by -0.01499 0.00002 -0.00039; energy -186719.445926
Li1 -0.00020 0.00148 -0.00029
Li2 -0.00022 -0.00020 0.00068
Li3 -0.00031 0.00009 0.00057
Li4 0.00085 0.00181 0.00294
Li5 -0.00019 -0.00122 -0.00006
Li6 0.00006 0.00076 -0.00010
Li7 -0.00354 -0.00030 0.00219
Li8 -0.00035 -0.00135 -0.00133
O1 -0.00092 0.00174 0.00868
O2 0.00266 -0.00099 -0.00028
O3 0.13546 0.00611 -0.00428
O4 -0.00343 0.00881 -0.00005
O5 -0.00001 0.00039 -0.00139
O6 0.00182 -0.00030 0.00077
O7 -0.00111 0.00140 -0.00120
O8 0.00082 -0.00156 0.00229
O9 -0.00176 0.00273 0.00086
O10 -0.00043 0.00082 0.00116
O11 0.00998 0.00613 -0.00267
O12 0.00125 -0.00025 0.00005
O13 -0.00423 -0.01293 -0.00666
O14 -0.00378 0.00277 -0.00922
O15 0.00079 -0.00062 0.00014
O16 0.00056 -0.00017 0.00242
O17 -0.00028 0.00075 -0.00251
O18 -0.00094 0.00092 -0.00082
O19 -0.00463 -0.00620 -0.01063
O20 -0.00350 0.00007 -0.00112
O21 -0.03028 0.00017 -0.00114
O22 -0.00542 -0.01123 0.00120
O23 0.00031 0.00185 0.00088
O24 -0.00284 0.00006 0.00045
O25 0.00135 -0.00063 -0.00022
O26 -0.00203 0.00138 -0.00004
O27 0.00208 -0.00255 -0.00075
O28 0.00086 -0.00038 -0.00126
O29 -0.00103 0.00120 -0.00014
O30 -0.00191 -0.00109 0.00147
O31 -0.00377 0.00914 0.00499
O32 -0.00795 -0.00220 0.00895
O33 -0.00084 -0.00050 -0.00056
O34 0.00052 0.00106 0.00110
O35 -0.00044 -0.00049 -0.00157
O36 0.00013 -0.00031 0.00063
Xe1 0.00006 -0.00010 0.00030
Xe2 0.00035 -0.00003 -0.00173
Xe3 -0.00019 0.00071 0.00026
Xe4 0.00041 0.00039 0.00013
Pb1 0.00078 -0.00288 -0.00210
Pb2 -0.02003 -0.00481 0.00431
Pb3 -0.00138 0.00894 0.00413
Pb4 -0.03611 -0.02063 0.01307
Pb5 -0.00648 -0.00005 0.00101
Pb6 0.00065 -0.00105 -0.00114
Pb7 -0.00046 -0.00303 0.00122
Pb8 0.01501 -0.00017 0.00076
Pb9 0.00335 -0.00503 -0.00011
Pb10 -0.03996 0.01992 -0.01520
Pb11 0.00829 0.00081 0.00108
Pb12 0.00254 0.00087 -0.00019

O3 moved by -0.00016 0.01500 0.00016; energy -186719.445849
Li1 0.00062 -0.00358 -0.00082
Li2 -0.00074 -0.00293 0.00126
Li3 -0.00005 -0.00071 0.00011
Li4 -0.00134 0.00384 -0.00261
Li5 -0.00022 -0.00499 -0.00019
Li6 0.00058 -0.00166 0.00117
Li7 0.00025 0.00260 0.00396
Li8 0.00041 0.00348 -0.00133
O1 0.00330 -0.00690 -0.00712
O2 0.00052 0.00084 0.00427
O3 -0.00558 -0.14661 0.11185
O4 -0.01081 0.01398 0.00263
O5 -0.00031 0.00445 0.00179
O6 0.00073 -0.00021 0.00186
O7 -0.00112 0.00148 -0.00127
O8 0.00083 -0.00165 0.00233
O9 -0.00273 0.00427 0.00111
O10 -0.00055 0.00317 0.00128
O11 -0.00137 0.01786 -0.01606
O12 0.00092 0.00553 -0.00078
O13 0.00930 0.01303 0.00717
O14 -0.00539 -0.00258 -0.00622
O15 -0.00047 -0.00144 0.00300
O16 0.00071 -0.00031 0.00235
O17 -0.00041 0.00076 -0.00265
O18 -0.00081 0.00112 -0.00044
O19 -0.00001 -0.00963 0.00239
O20 -0.00038 -0.00056 0.00419
O21 0.00018 -0.00938 0.00682
O22 0.01445 0.01449 0.00183
O23 -0.00003 0.00501 0.00079
O24 0.00017 0.00275 -0.00342
O25 0.00184 -0.00094 -0.00022
O26 -0.00251 0.00168 -0.00010
O27 0.00325 -0.00382 -0.00120
O28 0.00058 0.00391 0.00026
O29 -0.00103 0.00002 0.00017
O30 -0.00127 0.00532 -0.00017
O31 -0.00781 0.00877 0.00675
O32 0.00913 -0.00459 -0.00402
O33 0.00071 -0.00314 0.00364
O34 0.00040 0.00097 0.00105
O35 -0.00050 -0.00047 -0.00137
O36 0.00009 -0.00047 0.00027
Xe1 0.00006 -0.00015 0.00031
Xe2 0.00031 -0.00003 -0.00174
Xe3 -0.00020 0.00078 0.00032
Xe4 0.00039 0.00040 0.00007
Pb1 0.00146 -0.01265 -0.00641
Pb2 0.00339 0.04924 -0.05306
Pb3 -0.00652 -0.00632 -0.01758
Pb4 0.01160 0.03698 -0.01951
Pb5 0.00256 -0.00950 -0.00350
Pb6 0.00075 -0.00133 -0.00282
Pb7 -0.00168 -0.00300 0.00317
Pb8 -0.00111 0.00542 -0.00280
Pb9 -0.00042 0.00489 -0.00268
Pb10 -0.01337 0.03226 -0.01534
Pb11 -0.00262 -0.00773 -0.00319
Pb12 0.00186 -0.00202 0.00028

O3 moved by 0.00016 -0.01500 -0.00016; energy -186719.445862
Li1 -0.00044 0.00427 -0.00041
Li2 0.00038 0.00269 -0.00104
Li3 -0.00035 0.00092 0.00074
Li4 0.00133 -0.00287 0.00306
Li5 -0.00017 0.00393 0.00100
Li6 -0.00013 0.00316 -0.00003
Li7 -0.00173 -0.00260 -0.00072
Li8 -0.00096 -0.00417 0.00129
O1 -0.00265 0.00691 0.00511
O2 0.00083 -0.00391 -0.00683
O3 0.00535 0.14554 -0.10799
O4 0.01073 -0.01194 -0.00083
O5 -0.00014 -0.00197 -0.00168
O6 -0.00039 -0.00053 -0.00110
O7 -0.00110 0.00129 -0.00111
O8 0.00081 -0.00146 0.00223
O9 -0.00056 0.00082 0.00056
O10 -0.00073 -0.00141 0.00112
O11 0.00237 -0.01389 0.01623
O12 -0.00137 -0.00602 0.00041
O13 -0.00989 -0.01459 -0.00964
O14 0.00563 0.00168 0.00483
O15 -0.00087 0.00031 -0.00249
O16 0.00073 -0.00003 0.00273
O17 -0.00052 0.00067 -0.00276
O18 -0.00105 0.00088 -0.00107
O19 -0.00127 0.00774 -0.00103
O20 -0.00031 0.00182 -0.00525
O21 -0.00017 0.00950 -0.00671
O22 -0.01419 -0.01489 -0.00299
O23 0.00019 -0.00402 -0.00116
O24 -0.00134 -0.00215 0.00295
O25 0.00058 -0.00019 -0.00025
O26 -0.00132 0.00095 -0.00005
O27 0.00067 -0.00096 -0.00015
O28 0.00122 -0.00295 -0.00230
O29 0.00014 0.00147 -0.00018
O30 0.00039 -0.00664 0.00241
O31 0.00783 -0.01005 -0.00668
O32 -0.00977 0.00484 0.00383
O33 0.00167 0.00181 -0.00473
O34 0.00126 0.00153 0.00149
O35 -0.00093 -0.00086 -0.00190
O36 0.00017 -0.00026 0.00083
Xe1 0.00005 -0.00008 0.00031
Xe2 0.00039 -0.00005 -0.00170
Xe3 -0.00021 0.00069 0.00015
Xe4 0.00044 0.00034 0.00028
Pb1 -0.00083 0.01032 0.00951
Pb2 -0.00602 -0.04720 0.04856
Pb3 0.00587 0.00388 0.01836
Pb4 -0.01674 -0.03677 0.01988
Pb5 0.00094 0.00913 0.00557
Pb6 0.00035 -0.00015 -0.00024
Pb7 0.00081 0.00036 -0.00295
Pb8 0.00515 -0.00618 0.00264
Pb9 -0.00001 -0.00582 0.00308
Pb10 0.01875 -0.03435 0.01375
Pb11 -0.00046 0.00934 0.00355
Pb12 0.00161 0.00218 -0.00041

O3 moved by -0.00046 -0.00163 0.01490; energy -186719.445630
Li1 -0.00036 0.00241 0.00037
Li2 0.00035 0.00188 0.00013
Li3 -0.00054 -0.00006 0.00039
Li4 -0.00192 -0.00455 -0.00077
Li5 -0.00009 0.00324 0.00218
Li6 -0.00027 0.00280 0.00030
Li7 -0.00173 0.00033 -0.00206
Li8 -0.00009 -0.00478 -0.00052
O1 -0.00766 0.00385 0.01134
O2 0.00032 0.00265 -0.00381
O3 0.01247 0.12475 -0.16225
O4 0.00754 -0.00877 -0.00602
O5 -0.00046 -0.00032 -0.00156
O6 -0.00062 -0.00077 -0.00247
O7 -0.00107 0.00117 -0.00102
O8 0.00078 -0.00134 0.00211
O9 -0.00078 0.00104 0.00062
O10 -0.00105 -0.00011 -0.00024
O11 0.00232 -0.01761 0.00977
O12 -0.00050 -0.00242 -0.00268
O13 0.00061 -0.00176 -0.00924
O14 0.00984 -0.00445 0.00989
O15 -0.00040 0.00218 -0.00044
O16 0.00064 -0.00002 0.00269
O17 -0.00044 0.00071 -0.00265
O18 -0.00103 0.00080 -0.00127
O19 0.01067 0.00786 0.01102
O20 0.00074 0.00393 -0.00660
O21 -0.00047 0.00826 -0.01187
O22 -0.00585 -0.00865 -0.01203
O23 0.00044 -0.00126 -0.00133
O24 -0.00137 -0.00394 0.00177
O25 -0.00001 0.00019 -0.00027
O26 -0.00075 0.00060 0.00002
O27 0.00091 -0.00116 -0.00021
O28 0.00147 0.00011 -0.00276
O29 0.00017 0.00162 -0.00214
O30 -0.00024 -0.00216 -0.00208
O31 -0.00116 -0.00032 -0.00617
O32 -0.01967 -0.00289 0.00735
O33 0.00101 0.00216 -0.00207
O34 0.00140 0.00170 0.00163
O35 -0.00103 -0.00104 -0.00203
O36 0.00019 -0.00019 0.00108
Xe1 0.00004 -0.00010 0.00031
Xe2 0.00037 -0.00002 -0.00175
Xe3 -0.00021 0.00068 0.00000
Xe4 0.00045 0.00032 0.00036
Pb1 0.00085 0.00167 0.01423
Pb2 -0.00759 -0.05416 0.08075
Pb3 -0.00451 -0.01278 0.01414
Pb4 -0.01248 -0.02298 0.03128
Pb5 0.00099 0.00065 0.00558
Pb6 0.00051 -0.00120 -0.00188
Pb7 0.00168 0.00253 -0.00508
Pb8 0.00525 0.00228 0.01418
Pb9 0.00166 -0.00849 0.00008
Pb10 0.01040 -0.01802 0.02588
Pb11 -0.00070 0.00265 0.00392
Pb12 0.00100 0.00131 0.00195

O3 moved by 0.00046 0.00163 -0.01490; energy -186719.445571
Li1 0.00054 -0.00172 -0.00160
Li2 -0.00071 -0.00214 0.00007
Li3 0.00014 0.00028 0.00046
Li4 0.00195 0.00561 0.00125
Li5 -0.00030 -0.00433 -0.00137
Li6 0.00073 -0.00133 0.00083
Li7 0.00024 -0.00027 0.00526
Li8 -0.00047 0.00417 0.00049
O1 0.00812 -0.00385 -0.01309
O2 0.00104 -0.00573 0.00116
O3 -0.01284 -0.12964 0.16916
O4 -0.00754 0.01074 0.00794
O5 0.00000 0.00282 0.00171
O6 0.00098 -0.00001 0.00335
O7 -0.00115 0.00160 -0.00137
O8 0.00086 -0.00177 0.00245
O9 -0.00251 0.00406 0.00105
O10 -0.00022 0.00186 0.00262
O11 -0.00131 0.02157 -0.00995
O12 0.00006 0.00196 0.00229
O13 -0.00096 0.00046 0.00694
O14 -0.00982 0.00364 -0.01153
O15 -0.00093 -0.00336 0.00097
O16 0.00081 -0.00031 0.00239
O17 -0.00050 0.00072 -0.00276
O18 -0.00083 0.00120 -0.00023
O19 -0.01164 -0.00963 -0.00938
O20 -0.00141 -0.00264 0.00551
O21 0.00042 -0.00817 0.01204
O22 0.00579 0.00797 0.01111
O23 -0.00028 0.00228 0.00099
O24 0.00020 0.00461 -0.00223
O25 0.00243 -0.00131 -0.00019
O26 -0.00307 0.00202 -0.00017
O27 0.00302 -0.00362 -0.00115
O28 0.00033 0.00084 0.00071
O29 -0.00106 -0.00017 0.00214
O30 -0.00064 0.00087 0.00428
O31 0.00099 -0.00076 0.00639
O32 0.01948 0.00327 -0.00781
O33 0.00135 -0.00354 0.00104
O34 0.00026 0.00080 0.00092
O35 -0.00040 -0.00029 -0.00125
O36 0.00006 -0.00054 0.00002
Xe1 0.00006 -0.00013 0.00032
Xe2 0.00033 -0.00006 -0.00170
Xe3 -0.00020 0.00079 0.00046
Xe4 0.00038 0.00042 -0.00001
Pb1 -0.00023 -0.00398 -0.01110
Pb2 0.00507 0.05979 -0.08714
Pb3 0.00399 0.01038 -0.01314
Pb4 0.00781 0.02318 -0.03177
Pb5 0.00250 -0.00109 -0.00358
Pb6 0.00060 -0.00029 -0.00121
Pb7 -0.00258 -0.00523 0.00535
Pb8 -0.00121 -0.00324 -0.01458
Pb9 -0.00210 0.00747 0.00033
Pb10 -0.00575 0.01602 -0.02821
Pb11 -0.00238 -0.00113 -0.00361
Pb12 0.00247 -0.00114 -0.00205

O4 moved by 0.01499 -0.00002 0.00039; energy -186719.446034
Li1 -0.00307 0.00003 -0.00089
Li2 0.00949 -0.00020 0.00051
Li3 -0.00031 -0.00029 0.00010
Li4 0.00010 0.00072 0.00018
Li5 -0.00022 -0.00034 -0.00059
Li6 -0.00449 0.00091 0.00066
Li7 -0.00080 -0.00012 0.00111
Li8 -0.00055 -0.00027 0.00003
O1 -0.00059 0.00041 -0.00020
O2 0.00092 -0.00144 0.00372
O3 0.00335 -0.01131 0.00754
O4 -0.12127 -0.00425 0.00342
O5 -0.00238 0.00074 -0.00003
O6 0.00153 0.00003 -0.02023
O7 -0.00111 0.00140 -0.00119
O8 0.00082 -0.00156 0.00229
O9 -0.00139 0.00214 0.00077
O10 -0.00146 0.00103 0.00176
O11 0.00044 0.00102 0.00151
O12 0.00310 0.01105 0.00144
O13 -0.00255 -0.00048 -0.00120
O14 -0.00967 -0.00100 -0.00278
O15 -0.00071 -0.00086 0.00035
O16 0.00090 -0.00008 0.00278
O17 -0.00065 0.00064 -0.00291
O18 -0.00084 0.00102 -0.00059
O19 0.00110 -0.00024 0.00107
O20 0.00424 0.00222 -0.00997
O21 0.00274 0.01100 -0.00604
O22 0.02300 -0.00009 0.00065
O23 0.00304 0.00039 -0.00016
O24 -0.00076 0.00022 0.02119
O25 0.00151 -0.00073 -0.00022
O26 -0.00229 0.00153 -0.00009
O27 0.00169 -0.00200 -0.00058
O28 0.00207 0.00030 -0.00072
O29 -0.00040 0.00260 -0.00146
O30 0.00227 -0.00714 -0.00038
O31 0.00203 -0.00041 0.00023
O32 0.00044 -0.00040 -0.00074
O33 0.00121 -0.00061 -0.00081
O34 0.00089 0.00128 0.00130
O35 -0.00073 -0.00069 -0.00166
O36 0.00012 -0.00037 0.00050
Xe1 0.00005 -0.00010 0.00032
Xe2 0.00047 0.00002 -0.00178
Xe3 -0.00053 0.00072 0.00023
Xe4 0.00043 0.00038 0.00010
Pb1 0.01492 -0.00465 -0.00223
Pb2 0.02803 -0.01392 -0.01008
Pb3 -0.00733 -0.00183 -0.00240
Pb4 0.00748 0.00087 -0.00072
Pb5 0.00127 -0.00378 0.00500
Pb6 0.00054 -0.00059 -0.00137
Pb7 0.01104 -0.00179 0.00119
Pb8 0.03957 0.01769 0.01461
Pb9 0.00222 -0.00140 0.00072
Pb10 -0.00898 -0.00084 -0.00173
Pb11 -0.00172 0.00369 -0.00312
Pb12 0.00176 -0.00028 0.00168

O4 moved by -0.01499 0.00002 -0.00039; energy -186719.446029
Li1 0.00326 0.00059 -0.00036
Li2 -0.00986 -0.00021 -0.00015
Li3 -0.00010 0.00051 0.00075
Li4 -0.00011 0.00028 0.00030
Li5 -0.00018 -0.00072 0.00143
Li6 0.00494 0.00058 0.00048
Li7 -0.00069 0.00017 0.00211
Li8 -0.00001 -0.00038 -0.00005
O1 0.00119 -0.00042 -0.00174
O2 0.00037 -0.00161 -0.00637
O3 -0.00353 0.01022 -0.00515
O4 0.12171 0.01113 0.00163
O5 0.00193 0.00170 0.00020
O6 -0.00128 -0.00054 0.02056
O7 -0.00111 0.00137 -0.00120
O8 0.00081 -0.00155 0.00228
O9 -0.00190 0.00296 0.00091
O10 0.00017 0.00079 0.00069
O11 0.00045 0.00338 -0.00186
O12 -0.00369 -0.01154 -0.00174
O13 0.00213 -0.00096 -0.00116
O14 0.00996 0.00019 0.00146
O15 -0.00063 -0.00030 0.00016
O16 0.00055 -0.00025 0.00231
O17 -0.00029 0.00079 -0.00250
O18 -0.00101 0.00098 -0.00091
O19 -0.00228 -0.00154 0.00044
O20 -0.00477 -0.00086 0.00895
O21 -0.00270 -0.01105 0.00627
O22 -0.02313 -0.00065 -0.00163
O23 -0.00290 0.00060 -0.00017
O24 -0.00032 0.00048 -0.02196
O25 0.00091 -0.00040 -0.00025
O26 -0.00154 0.00110 -0.00006
O27 0.00224 -0.00277 -0.00077
O28 -0.00027 0.00064 -0.00134
O29 -0.00056 -0.00124 0.00151
O30 -0.00308 0.00582 0.00264
O31 -0.00213 -0.00084 -0.00011
O32 -0.00112 0.00096 0.00069
O33 0.00117 -0.00075 -0.00026
O34 0.00079 0.00123 0.00126
O35 -0.00071 -0.00065 -0.00162
O36 0.00013 -0.00035 0.00059
Xe1 0.00006 -0.00012 0.00031
Xe2 0.00023 -0.00010 -0.00167
Xe3 0.00012 0.00075 0.00023
Xe4 0.00040 0.00036 0.00025
Pb1 -0.01420 0.00175 0.00487
Pb2 -0.02831 0.01180 0.00802
Pb3 0.00671 -0.00073 0.00316
Pb4 -0.01079 0.00048 -0.00011
Pb5 0.00225 0.00350 -0.00302
Pb6 0.00056 -0.00089 -0.00171
Pb7 -0.01192 -0.00083 -0.00098
Pb8 -0.03850 -0.02107 -0.01640
Pb9 -0.00266 0.00035 -0.00031
Pb10 0.01283 -0.00057 -0.00068
Pb11 -0.00139 -0.00203 0.00343
Pb12 0.00176 0.00046 -0.00178

O4 moved by -0.00016 0.01500 0.00016; energy -186719.445829
Li1 -0.00075 0.00390 0.00036
Li2 -0.00056 0.01546 -0.00578
Li3 -0.00016 -0.00040 -0.00027
Li4 0.00009 -0.00412 0.00086
Li5 0.00028 -0.00245 -0.00285
Li6 0.00025 0.00356 0.00210
Li7 -0.00060 -0.00007 0.00228
Li8 -0.00033 -0.00149 0.00011
O1 0.00080 -0.00181 -0.00427
O2 0.00414 -0.00548 0.00138
O3 -0.00770 0.01260 -0.00760
O4 -0.00402 -0.14855 -0.08722
O5 -0.00072 0.00605 -0.00658
O6 -0.00160 -0.00855 0.00159
O7 -0.00109 0.00128 -0.00110
O8 0.00080 -0.00145 0.00218
O9 -0.00207 0.00326 0.00094
O10 -0.00082 -0.00112 0.00048
O11 0.00018 0.00578 -0.00139
O12 0.01240 0.01799 -0.00028
O13 -0.00077 0.00609 0.00052
O14 -0.00017 0.01145 0.01702
O15 -0.00076 0.00209 -0.00036
O16 0.00019 -0.00044 0.00183
O17 0.00009 0.00095 -0.00208
O18 -0.00106 0.00080 -0.00135
O19 -0.00100 -0.00542 -0.00279
O20 -0.00707 -0.00682 0.00378
O21 0.00842 0.01442 -0.00907
O22 -0.00061 -0.00609 -0.00591
O23 0.00128 0.00021 -0.00400
O24 0.00111 -0.00810 0.00104
O25 0.00120 -0.00059 -0.00006
O26 -0.00192 0.00133 -0.00011
O27 0.00242 -0.00301 -0.00085
O28 0.00097 0.00091 0.00091
O29 -0.00076 0.00644 -0.00160
O30 -0.00800 0.00979 0.00342
O31 0.00066 0.00623 0.00198
O32 -0.00145 0.00113 -0.00049
O33 0.00144 0.00223 -0.00123
O34 0.00026 0.00090 0.00090
O35 -0.00029 -0.00033 -0.00122
O36 0.00029 -0.00015 0.00112
Xe1 0.00006 -0.00005 0.00027
Xe2 0.00034 -0.00010 -0.00162
Xe3 -0.00018 0.00069 0.00007
Xe4 0.00045 0.00032 0.00039
Pb1 -0.00214 0.05485 0.05369
Pb2 -0.01171 0.02435 0.01252
Pb3 0.00109 0.00441 0.00539
Pb4 -0.00180 -0.00945 0.00454
Pb5 0.00009 -0.01228 0.01067
Pb6 0.00056 -0.00266 0.00065
Pb7 -0.00034 0.00180 -0.00511
Pb8 0.01972 0.02935 0.01657
Pb9 -0.00099 0.00342 0.00059
Pb10 0.00151 -0.00985 0.00382
Pb11 -0.00092 -0.00954 0.00640
Pb12 0.00124 -0.00368 -0.00533

O4 moved by 0.00016 -0.01500 -0.00016; energy -186719.445806
Li1 0.00093 -0.00313 -0.00160
Li2 0.00021 -0.01515 0.00516
Li3 -0.00024 0.00063 0.00112
Li4 -0.00009 0.00513 -0.00039
Li5 -0.00068 0.00137 0.00363
Li6 0.00021 -0.00202 -0.00095
Li7 -0.00088 0.00012 0.00093
Li8 -0.00023 0.00080 -0.00013
O1 -0.00020 0.00181 0.00232
O2 -0.00278 0.00236 -0.00403
O3 0.00769 -0.01361 0.00995
O4 0.00446 0.14958 0.08781
O5 0.00026 -0.00353 0.00661
O6 0.00183 0.00799 -0.00077
O7 -0.00112 0.00149 -0.00128
O8 0.00084 -0.00166 0.00238
O9 -0.00122 0.00185 0.00074
O10 -0.00048 0.00274 0.00180
O11 0.00070 -0.00135 0.00106
O12 -0.01254 -0.01815 -0.00007
O13 0.00034 -0.00745 -0.00285
O14 0.00051 -0.01260 -0.01900
O15 -0.00058 -0.00324 0.00086
O16 0.00124 0.00011 0.00324
O17 -0.00103 0.00048 -0.00332
O18 -0.00080 0.00119 -0.00016
O19 -0.00019 0.00365 0.00430
O20 0.00640 0.00806 -0.00495
O21 -0.00860 -0.01444 0.00927
O22 0.00039 0.00535 0.00476
O23 -0.00111 0.00073 0.00360
O24 -0.00221 0.00877 -0.00132
O25 0.00122 -0.00054 -0.00041
O26 -0.00191 0.00130 -0.00005
O27 0.00151 -0.00177 -0.00051
O28 0.00084 0.00000 -0.00295
O29 -0.00019 -0.00507 0.00168
O30 0.00693 -0.01093 -0.00115
O31 -0.00075 -0.00742 -0.00186
O32 0.00076 -0.00060 0.00037
O33 0.00094 -0.00357 0.00015
O34 0.00141 0.00160 0.00165
O35 -0.00115 -0.00101 -0.00206
O36 -0.00003 -0.00057 -0.00002
Xe1 0.00005 -0.00017 0.00036
Xe2 0.00036 0.00002 -0.00183
Xe3 -0.00023 0.00078 0.00039
Xe4 0.00038 0.00042 -0.00004
Pb1 0.00257 -0.05501 -0.04673
Pb2 0.01031 -0.02526 -0.01409
Pb3 -0.00169 -0.00697 -0.00434
Pb4 -0.00150 0.01074 -0.00540
Pb5 0.00342 0.01185 -0.00855
Pb6 0.00054 0.00117 -0.00368
Pb7 -0.00053 -0.00457 0.00533
Pb8 -0.01725 -0.03112 -0.01764
Pb9 0.00055 -0.00447 -0.00019
Pb10 0.00235 0.00837 -0.00626
Pb11 -0.00219 0.01108 -0.00600
Pb12 0.00227 0.00385 0.00514

O4 moved by -0.00046 -0.00163 0.01490; energy -186719.445625
Li1 -0.00038 0.00221 0.00147
Li2 -0.00017 -0.00655 0.02410
Li3 -0.00015 -0.00148 -0.00015
Li4 0.00000 -0.00285 0.00199
Li5 0.00018 -0.00135 -0.00043
Li6 -0.00007 0.00395 0.00245
Li7 -0.00051 0.00047 0.00170
Li8 -0.00029 -0.00128 0.00084
O1 0.00046 -0.00224 -0.00287
O2 0.00714 -0.00217 0.00719
O3 0.00171 0.00032 -0.00492
O4 0.01048 -0.07037 -0.18488
O5 -0.00053 -0.00385 -0.00272
O6 -0.01208 -0.00105 0.01513
O7 -0.00105 0.00110 -0.00098
O8 0.00076 -0.00128 0.00203
O9 -0.00240 0.00368 0.00103
O10 -0.00058 -0.00069 -0.00212
O11 0.00020 0.00256 -0.00118
O12 0.00553 0.00804 -0.00731
O13 -0.00058 0.00045 -0.00354
O14 -0.00056 0.01421 0.00689
O15 -0.00145 0.00069 -0.00122
O16 -0.00031 -0.00067 0.00127
O17 0.00063 0.00117 -0.00148
O18 -0.00107 0.00073 -0.00158
O19 -0.00106 -0.00528 -0.00094
O20 -0.01509 -0.00362 0.01322
O21 -0.00178 0.00090 -0.00633
O22 0.00067 -0.00290 -0.01094
O23 0.00112 -0.00203 -0.00440
O24 0.01100 -0.00060 0.01742
O25 -0.00016 0.00025 -0.00020
O26 -0.00052 0.00048 -0.00004
O27 0.00279 -0.00347 -0.00088
O28 0.00066 0.00485 -0.00066
O29 -0.00032 0.00169 -0.00075
O30 -0.00416 0.00472 -0.00327
O31 0.00033 0.00012 -0.00232
O32 -0.00075 0.00177 -0.00254
O33 0.00214 0.00070 -0.00218
O34 0.00010 0.00073 0.00078
O35 -0.00014 -0.00023 -0.00106
O36 0.00032 -0.00007 0.00146
Xe1 0.00004 -0.00008 0.00032
Xe2 0.00038 -0.00014 -0.00164
Xe3 -0.00015 0.00080 0.00009
Xe4 0.00045 0.00033 0.00036
Pb1 -0.00409 0.05466 0.08329
Pb2 -0.00427 0.00445 0.02486
Pb3 0.00060 -0.00005 0.00751
Pb4 -0.00150 0.00080 0.00379
Pb5 0.00338 -0.00200 0.01093
Pb6 0.00048 -0.00043 -0.00148
Pb7 0.00018 -0.00483 -0.00832
Pb8 0.00637 0.00469 0.02654
Pb9 -0.00046 0.00389 -0.00366
Pb10 0.00156 -0.00129 0.00325
Pb11 -0.00361 -0.00037 0.00858
Pb12 0.00053 -0.00221 -0.00165

O4 moved by 0.00046 0.00163 -0.01490; energy -186719.445608
Li1 0.00056 -0.00147 -0.00270
Li2 -0.00015 0.00782 -0.02594
Li3 -0.00025 0.00168 0.00099
Li4 0.00000 0.00383 -0.00152
Li5 -0.00058 0.00026 0.00123
Li6 0.00052 -0.00243 -0.00132
Li7 -0.00097 -0.00041 0.00153
Li8 -0.00027 0.00061 -0.00087
O1 0.00015 0.00219 0.00088
O2 -0.00564 -0.00097 -0.00957
O3 -0.00191 -0.00114 0.00710
O4 -0.00992 0.06673 0.18520
O5 0.00006 0.00633 0.00287
O6 0.01264 0.00051 -0.01478
O7 -0.00116 0.00166 -0.00140
O8 0.00088 -0.00182 0.00253
O9 -0.00090 0.00142 0.00065
O10 -0.00072 0.00233 0.00433
O11 0.00068 0.00188 0.00081
O12 -0.00586 -0.00841 0.00681
O13 0.00016 -0.00181 0.00121
O14 0.00086 -0.01529 -0.00835
O15 0.00011 -0.00184 0.00173
O16 0.00175 0.00033 0.00380
O17 -0.00156 0.00026 -0.00392
O18 -0.00078 0.00126 0.00008
O19 -0.00013 0.00339 0.00240
O20 0.01406 0.00480 -0.01400
O21 0.00182 -0.00064 0.00630
O22 -0.00083 0.00214 0.00974
O23 -0.00095 0.00299 0.00402
O24 -0.01244 0.00128 -0.01816
O25 0.00257 -0.00138 -0.00027
O26 -0.00331 0.00215 -0.00011
O27 0.00115 -0.00131 -0.00048
O28 0.00115 -0.00386 -0.00138
O29 -0.00064 -0.00025 0.00076
O30 0.00318 -0.00594 0.00543
O31 -0.00042 -0.00129 0.00246
O32 0.00003 -0.00133 0.00236
O33 0.00024 -0.00205 0.00112
O34 0.00157 0.00177 0.00177
O35 -0.00130 -0.00111 -0.00222
O36 -0.00006 -0.00066 -0.00036
Xe1 0.00006 -0.00015 0.00030
Xe2 0.00032 0.00006 -0.00181
Xe3 -0.00026 0.00067 0.00037
Xe4 0.00038 0.00041 -0.00001
Pb1 0.00450 -0.05255 -0.07629
Pb2 0.00176 -0.00477 -0.02557
Pb3 -0.00122 -0.00247 -0.00643
Pb4 -0.00180 0.00045 -0.00453
Pb5 0.00015 0.00163 -0.00885
Pb6 0.00062 -0.00106 -0.00159
Pb7 -0.00105 0.00220 0.00855
Pb8 -0.00260 -0.00584 -0.02660
Pb9 0.00003 -0.00486 0.00401
Pb10 0.00227 -0.00022 -0.00558
Pb11 0.00050 0.00196 -0.00820
Pb12 0.00296 0.00234 0.00152

O5 moved by 0.01499 -0.00002 0.00039; energy -186719.445988
Li1 -0.00258 0.00033 -0.00021
Li2 0.00557 -0.00429 0.00034
Li3 -0.00020 0.00017 0.00028
Li4 0.00448 0.00052 0.00004
Li5 -0.00029 -0.00173 -0.00109
Li6 -0.00184 -0.00001 0.00029
Li7 -0.00074 0.00003 0.00169
Li8 -0.00575 -0.00037 -0.00038
O1 0.00027 -0.00009 -0.00110
O2 0.00072 -0.00191 -0.00084
O3 -0.00026 -0.00050 0.00085
O4 -0.00206 0.00023 0.00038
O5 -0.12688 -0.00064 -0.01353
O6 0.00133 -0.00646 0.00044
O7 -0.00110 0.00135 -0.00117
O8 0.00081 -0.00152 0.00224
O9 -0.00180 0.00280 0.00088
O10 -0.00233 0.00117 0.00179
O11 0.00034 0.00268 -0.00033
O12 0.00019 -0.00473 0.00984
O13 -0.00929 -0.00034 -0.00108
O14 -0.00227 -0.00052 -0.00080
O15 0.00148 0.01884 -0.01161
O16 0.00063 -0.00022 0.00241
O17 -0.00036 0.00075 -0.00260
O18 -0.00096 0.00095 -0.00089
O19 -0.00054 -0.00097 0.00063
O20 -0.00020 0.00140 -0.00116
O21 -0.00013 -0.00026 0.00022
O22 0.00075 -0.00052 -0.00068
O23 0.02799 0.00076 0.00081
O24 -0.00029 0.00715 -0.00023
O25 0.00104 -0.00046 -0.00024
O26 -0.00177 0.00124 -0.00010
O27 0.00214 -0.00261 -0.00074
O28 0.00254 0.00031 -0.00052
O29 -0.00071 0.00015 -0.00020
O30 -0.00051 0.00179 -0.00672
O31 0.00383 -0.00022 0.00028
O32 0.00207 0.00014 -0.00001
O33 0.00387 -0.01973 0.01035
O34 0.00070 0.00110 0.00115
O35 -0.00060 -0.00057 -0.00153
O36 0.00016 -0.00031 0.00067
Xe1 0.00008 -0.00017 0.00039
Xe2 -0.00013 0.00005 -0.00159
Xe3 -0.00025 0.00072 0.00023
Xe4 0.00042 0.00037 0.00016
Pb1 0.00967 -0.00019 0.00069
Pb2 -0.00165 0.00130 -0.00196
Pb3 -0.00122 -0.00091 0.00048
Pb4 -0.00209 0.00079 -0.00002
Pb5 0.04176 0.01872 0.01990
Pb6 0.02599 -0.00202 -0.00047
Pb7 0.00213 -0.00109 0.00026
Pb8 0.00210 -0.00114 0.00179
Pb9 0.00002 -0.00046 0.00032
Pb10 0.00160 -0.00033 -0.00070
Pb11 0.02258 -0.01139 -0.01040
Pb12 0.00154 0.00086 0.00299

O5 moved by -0.01499 0.00002 -0.00039; energy -186719.446001
Li1 0.00276 0.00039 -0.00106
Li2 -0.00601 0.00467 -0.00013
Li3 -0.00020 0.00005 0.00057
Li4 -0.00448 0.00048 0.00041
Li5 -0.00010 0.00064 0.00189
Li6 0.00230 0.00157 0.00086
Li7 -0.00075 0.00002 0.00153
Li8 0.00518 -0.00031 0.00035
O1 0.00034 0.00006 -0.00087
O2 0.00064 -0.00117 -0.00180
O3 0.00008 -0.00041 0.00141
O4 0.00223 0.00159 0.00139
O5 0.12526 -0.00148 0.00920
O6 -0.00104 0.00578 0.00019
O7 -0.00112 0.00141 -0.00122
O8 0.00082 -0.00159 0.00232
O9 -0.00150 0.00232 0.00080
O10 0.00104 0.00061 0.00064
O11 0.00054 0.00175 -0.00003
O12 -0.00073 0.00408 -0.00997
O13 0.00885 -0.00117 -0.00139
O14 0.00258 -0.00029 -0.00055
O15 -0.00292 -0.01952 0.01186
O16 0.00081 -0.00011 0.00267
O17 -0.00057 0.00067 -0.00281
O18 -0.00089 0.00104 -0.00062
O19 -0.00065 -0.00085 0.00086
O20 -0.00048 -0.00011 0.00006
O21 0.00013 0.00039 -0.00013
O22 -0.00095 -0.00025 -0.00045
O23 -0.02792 0.00018 -0.00111
O24 -0.00085 -0.00658 -0.00023
O25 0.00136 -0.00066 -0.00023
O26 -0.00205 0.00138 -0.00006
O27 0.00179 -0.00218 -0.00062
O28 -0.00074 0.00065 -0.00152
O29 -0.00023 0.00124 0.00023
O30 -0.00034 -0.00318 0.00908
O31 -0.00393 -0.00116 -0.00023
O32 -0.00276 0.00028 -0.00018
O33 -0.00139 0.01879 -0.01162
O34 0.00097 0.00140 0.00140
O35 -0.00083 -0.00076 -0.00174
O36 0.00010 -0.00041 0.00043
Xe1 0.00003 -0.00006 0.00025
Xe2 0.00084 -0.00012 -0.00185
Xe3 -0.00015 0.00075 0.00024
Xe4 0.00041 0.00037 0.00019
Pb1 -0.00901 -0.00205 0.00249
Pb2 -0.00116 -0.00140 0.00112
Pb3 0.00063 -0.00163 0.00049
Pb4 -0.00123 0.00055 -0.00072
Pb5 -0.03448 -0.01691 -0.01547
Pb6 -0.02483 0.00036 -0.00214
Pb7 -0.00299 -0.00159 -0.00004
Pb8 0.00195 0.00019 -0.00197
Pb9 -0.00047 -0.00054 0.00008
Pb10 0.00226 -0.00111 -0.00168
Pb11 -0.02812 0.01464 0.01261
Pb12 0.00196 -0.00072 -0.00313

O5 moved by -0.00016 0.01500 0.00016; energy -186719.445304
Li1 0.00021 0.00074 -0.00008
Li2 -0.00402 0.06709 -0.00591
Li3 -0.00017 0.00021 0.00063
Li4 -0.00027 -0.00307 -0.00100
Li5 -0.00026 0.00034 0.00074
Li6 -0.00029 0.00107 0.00026
Li7 -0.00075 -0.00027 0.00143
Li8 0.00018 -0.00262 -0.00222
O1 0.00016 0.00045 -0.00113
O2 0.00020 -0.00118 -0.00226
O3 0.00082 0.00280 -0.00008
O4 -0.00024 0.00567 -0.00369
O5 0.00078 -0.21904 0.01300
O6 -0.00391 0.00882 0.00109
O7 -0.00113 0.00142 -0.00123
O8 0.00083 -0.00160 0.00235
O9 -0.00146 0.00225 0.00075
O10 -0.00015 0.00028 0.00034
O11 0.00155 0.00242 0.00089
O12 -0.00372 -0.00386 -0.00566
O13 0.00068 0.01001 0.01466
O14 0.00017 0.00399 -0.00100
O15 0.01305 0.01209 -0.00483
O16 0.00088 -0.00009 0.00273
O17 -0.00065 0.00064 -0.00290
O18 -0.00090 0.00105 -0.00060
O19 -0.00053 0.00012 0.00077
O20 0.00026 0.00117 -0.00167
O21 -0.00068 0.00279 -0.00107
O22 0.00006 0.00044 -0.00258
O23 0.00011 -0.00580 -0.00155
O24 0.00337 0.01083 0.00084
O25 0.00127 -0.00061 -0.00031
O26 -0.00196 0.00134 -0.00005
O27 0.00174 -0.00214 -0.00061
O28 0.00076 -0.00010 -0.00186
O29 -0.00214 0.00038 0.00117
O30 0.00179 -0.00362 -0.00252
O31 -0.00050 0.00030 0.00170
O32 -0.00022 0.00439 0.00022
O33 -0.01280 0.01525 -0.00652
O34 0.00107 0.00138 0.00141
O35 -0.00090 -0.00079 -0.00180
O36 0.00009 -0.00042 0.00041
Xe1 0.00009 0.00007 0.00020
Xe2 0.00058 -0.00008 -0.00189
Xe3 -0.00017 0.00078 0.00026
Xe4 0.00042 0.00035 0.00018
Pb1 -0.00062 -0.00117 0.01008
Pb2 0.00080 -0.00725 0.00353
Pb3 -0.00037 -0.00194 0.00214
Pb4 -0.00094 -0.00468 -0.00589
Pb5 0.03375 0.03762 0.01621
Pb6 -0.00098 0.04180 -0.03357
Pb7 -0.00017 -0.00715 -0.00404
Pb8 -0.00041 -0.00806 0.00381
Pb9 -0.00019 -0.00120 0.00056
Pb10 0.00175 -0.00309 -0.00145
Pb11 -0.02741 0.03768 0.01649
Pb12 0.00150 0.00179 0.00099

O5 moved by 0.00016 -0.01500 -0.00016; energy -186719.445243
Li1 -0.00003 -0.00005 -0.00116
Li2 0.00410 -0.07377 0.00689
Li3 -0.00023 0.00000 0.00023
Li4 0.00026 0.00407 0.00148
Li5 -0.00013 -0.00140 0.00008
Li6 0.00074 0.00041 0.00086
Li7 -0.00074 0.00032 0.00179
Li8 -0.00074 0.00195 0.00218
O1 0.00045 -0.00048 -0.00085
O2 0.00116 -0.00188 -0.00038
O3 -0.00097 -0.00370 0.00234
O4 0.00042 -0.00387 0.00558
O5 -0.00148 0.22625 -0.01271
O6 0.00428 -0.00951 -0.00046
O7 -0.00109 0.00135 -0.00116
O8 0.00080 -0.00150 0.00221
O9 -0.00184 0.00286 0.00093
O10 -0.00111 0.00148 0.00202
O11 -0.00065 0.00200 -0.00123
O12 0.00327 0.00342 0.00527
O13 -0.00109 -0.01122 -0.01673
O14 0.00014 -0.00483 -0.00035
O15 -0.01399 -0.01291 0.00516
O16 0.00057 -0.00024 0.00236
O17 -0.00029 0.00078 -0.00251
O18 -0.00095 0.00095 -0.00089
O19 -0.00065 -0.00193 0.00072
O20 -0.00094 0.00015 0.00056
O21 0.00065 -0.00266 0.00116
O22 -0.00026 -0.00118 0.00147
O23 0.00007 0.00679 0.00118
O24 -0.00461 -0.01032 -0.00129
O25 0.00114 -0.00051 -0.00016
O26 -0.00186 0.00128 -0.00010
O27 0.00219 -0.00265 -0.00074
O28 0.00104 0.00105 -0.00021
O29 0.00118 0.00099 -0.00112
O30 -0.00267 0.00230 0.00473
O31 0.00041 -0.00157 -0.00158
O32 -0.00047 -0.00400 -0.00042
O33 0.01474 -0.01613 0.00524
O34 0.00061 0.00113 0.00114
O35 -0.00053 -0.00055 -0.00147
O36 0.00017 -0.00030 0.00069
Xe1 0.00002 -0.00030 0.00044
Xe2 0.00012 0.00000 -0.00155
Xe3 -0.00024 0.00069 0.00020
Xe4 0.00040 0.00039 0.00017
Pb1 0.00124 -0.00121 -0.00693
Pb2 -0.00363 0.00718 -0.00439
Pb3 -0.00022 -0.00063 -0.00118
Pb4 -0.00236 0.00599 0.00508
Pb5 -0.02932 -0.03806 -0.01370
Pb6 0.00204 -0.04242 0.02856
Pb7 -0.00070 0.00455 0.00430
Pb8 0.00448 0.00714 -0.00402
Pb9 -0.00025 0.00019 -0.00016
Pb10 0.00211 0.00166 -0.00094
Pb11 0.02324 -0.03593 -0.01546
Pb12 0.00198 -0.00160 -0.00108

O5 moved by -0.00046 -0.00163 0.01490; energy -186719.445991
Li1 -0.00038 0.00177 0.00091
Li2 0.00004 -0.01617 0.00934
Li3 -0.00045 0.00038 0.00020
Li4 -0.00015 0.00101 0.00443
Li5 -0.00042 -0.00172 -0.00150
Li6 -0.00001 0.00053 0.00269
Li7 -0.00062 -0.00013 0.00149
Li8 -0.00004 0.00039 0.00169
O1 0.00018 -0.00007 -0.00118
O2 0.00121 -0.00207 -0.00063
O3 0.00132 0.00097 -0.00014
O4 0.00016 -0.00614 -0.00211
O5 -0.00426 0.03692 -0.12284
O6 -0.00077 0.00224 -0.00463
O7 -0.00099 0.00102 -0.00096
O8 0.00072 -0.00118 0.00189
O9 -0.00278 0.00442 0.00121
O10 -0.00178 0.00194 0.00466
O11 0.00151 0.00311 0.00009
O12 0.00646 -0.00385 0.01231
O13 0.00022 0.01431 0.00575
O14 0.00030 -0.00123 -0.00433
O15 -0.01159 -0.00602 -0.01480
O16 -0.00087 -0.00092 0.00061
O17 0.00126 0.00139 -0.00083
O18 -0.00137 0.00049 -0.00256
O19 -0.00063 -0.00102 0.00079
O20 -0.00060 -0.00083 0.00052
O21 -0.00126 0.00090 -0.00113
O22 0.00025 -0.00195 -0.00320
O23 -0.00161 0.00251 -0.00601
O24 0.00059 0.00292 -0.00553
O25 -0.00131 0.00093 -0.00006
O26 0.00066 -0.00017 -0.00012
O27 0.00324 -0.00414 -0.00098
O28 0.00094 0.00059 0.00217
O29 -0.00202 0.00070 0.00117
O30 -0.00484 -0.00215 0.01147
O31 -0.00005 0.00099 -0.00392
O32 -0.00019 -0.00068 -0.00243
O33 0.01124 -0.00453 -0.01819
O34 -0.00048 0.00031 0.00038
O35 0.00038 0.00017 -0.00064
O36 0.00050 0.00021 0.00219
Xe1 -0.00013 -0.00091 0.00122
Xe2 0.00046 -0.00003 -0.00207
Xe3 -0.00021 0.00081 0.00023
Xe4 0.00040 0.00039 0.00012
Pb1 0.00129 0.00906 -0.00762
Pb2 -0.00313 0.00171 0.00645
Pb3 -0.00006 -0.00019 0.00081
Pb4 -0.00085 -0.00362 -0.00509
Pb5 0.01650 -0.00151 0.03609
Pb6 -0.00034 -0.02930 0.06263
Pb7 -0.00054 -0.00243 0.00255
Pb8 0.00347 0.00163 0.00659
Pb9 -0.00021 0.00011 -0.00078
Pb10 0.00166 -0.00042 0.00175
Pb11 -0.01317 0.00097 0.03582
Pb12 0.00314 -0.00243 -0.00609

O5 moved by 0.00046 0.00163 -0.01490; energy -186719.445978
Li1 0.00057 -0.00107 -0.00211
Li2 -0.00043 0.01626 -0.00945
Li3 0.00005 -0.00017 0.00066
Li4 0.00015 0.00003 -0.00393
Li5 0.00003 0.00064 0.00231
Li6 0.00046 0.00096 -0.00159
Li7 -0.00086 0.00018 0.00174
Li8 -0.00052 -0.00103 -0.00169
O1 0.00043 0.00004 -0.00080
O2 0.00016 -0.00100 -0.00202
O3 -0.00146 -0.00184 0.00237
O4 0.00002 0.00791 0.00389
O5 0.00409 -0.03953 0.12601
O6 0.00108 -0.00280 0.00531
O7 -0.00122 0.00174 -0.00142
O8 0.00091 -0.00192 0.00266
O9 -0.00052 0.00068 0.00047
O10 0.00051 -0.00017 -0.00227
O11 -0.00061 0.00131 -0.00045
O12 -0.00669 0.00331 -0.01253
O13 -0.00060 -0.01540 -0.00800
O14 0.00001 0.00040 0.00296
O15 0.01023 0.00478 0.01549
O16 0.00230 0.00059 0.00447
O17 -0.00219 0.00004 -0.00456
O18 -0.00049 0.00151 0.00105
O19 -0.00056 -0.00080 0.00069
O20 -0.00008 0.00213 -0.00163
O21 0.00123 -0.00074 0.00119
O22 -0.00044 0.00120 0.00203
O23 0.00176 -0.00158 0.00559
O24 -0.00176 -0.00225 0.00513
O25 0.00374 -0.00206 -0.00041
O26 -0.00450 0.00280 -0.00003
O27 0.00069 -0.00064 -0.00038
O28 0.00085 0.00035 -0.00422
O29 0.00106 0.00069 -0.00115
O30 0.00385 0.00078 -0.00911
O31 -0.00001 -0.00232 0.00399
O32 -0.00050 0.00108 0.00222
O33 -0.00880 0.00306 0.01725
O34 0.00216 0.00220 0.00217
O35 -0.00181 -0.00151 -0.00264
O36 -0.00023 -0.00093 -0.00108
Xe1 0.00023 0.00069 -0.00060
Xe2 0.00024 -0.00005 -0.00138
Xe3 -0.00020 0.00067 0.00023
Xe4 0.00043 0.00035 0.00023
Pb1 -0.00069 -0.01129 0.01075
Pb2 0.00031 -0.00183 -0.00722
Pb3 -0.00052 -0.00235 0.00018
Pb4 -0.00246 0.00492 0.00429
Pb5 -0.01215 0.00170 -0.03373
Pb6 0.00135 0.03119 -0.07001
Pb7 -0.00034 -0.00022 -0.00238
Pb8 0.00058 -0.00259 -0.00672
Pb9 -0.00023 -0.00112 0.00119
Pb10 0.00220 -0.00101 -0.00409
Pb11 0.00886 0.00146 -0.03482
Pb12 0.00035 0.00259 0.00595

O6 moved by 0.01499 -0.00002 0.00039; energy -186719.445968
Li1 -0.00042 -0.00127 -0.00231
Li2 0.01619 -0.00213 -0.00327
Li3 -0.00018 0.00015 0.00045
Li4 0.00029 -0.00081 0.00068
Li5 -0.00018 -0.00055 0.00039
Li6 0.01418 0.00455 0.00203
Li7 -0.00069 0.00006 0.00156
Li8 0.00008 0.00109 0.00091
O1 0.00030 0.00011 -0.00067
O2 0.00012 -0.00122 -0.00158
O3 -0.00175 0.00014 0.00027
O4 0.00136 -0.00063 -0.01124
O5 0.00101 -0.00281 -0.00139
O6 -0.12925 -0.03140 -0.02001
O7 -0.00104 0.00124 -0.00106
O8 0.00078 -0.00137 0.00210
O9 -0.00193 0.00299 0.00094
O10 -0.00071 0.00120 0.00164
O11 0.00029 0.00222 -0.00012
O12 -0.00174 -0.00069 0.00053
O13 -0.00039 -0.00111 -0.00200
O14 0.00307 0.01228 -0.00874
O15 -0.00181 -0.00014 -0.00041
O16 0.00033 -0.00035 0.00206
O17 -0.00002 0.00088 -0.00222
O18 -0.00101 0.00091 -0.00107
O19 -0.00062 -0.00136 0.00104
O20 0.00181 0.00103 -0.00019
O21 0.00221 -0.00053 0.00069
O22 0.00408 -0.00104 0.00971
O23 0.00363 0.00750 0.00296
O24 0.02614 0.00079 -0.00606
O25 0.00057 -0.00016 -0.00022
O26 -0.00126 0.00091 -0.00007
O27 0.00229 -0.00280 -0.00076
O28 0.00081 0.00108 -0.00039
O29 -0.00043 0.00035 0.00025
O30 0.00077 -0.00131 0.00180
O31 -0.00032 -0.00017 0.00094
O32 0.01066 -0.00955 0.00356
O33 0.00273 -0.00009 -0.00154
O34 0.00055 0.00103 0.00108
O35 -0.00048 -0.00048 -0.00141
O36 0.00020 -0.00026 0.00084
Xe1 0.00009 0.00002 0.00045
Xe2 0.00032 0.00021 -0.00205
Xe3 0.00104 0.00125 0.00106
Xe4 0.00045 0.00023 0.00051
Pb1 0.00010 0.00089 0.00424
Pb2 0.02123 0.00525 -0.00079
Pb3 0.00075 -0.00133 -0.00465
Pb4 -0.00189 0.00113 -0.00020
Pb5 0.00539 -0.00156 0.00098
Pb6 0.00046 -0.00043 -0.00146
Pb7 0.03755 0.02084 0.03138
Pb8 -0.01417 -0.00433 0.00384
Pb9 -0.00027 -0.00038 -0.00022
Pb10 0.00215 -0.00026 -0.00245
Pb11 -0.00518 0.00033 0.00011
Pb12 0.00176 -0.00015 -0.00040

O6 moved by -0.01499 0.00002 -0.00039; energy -186719.445956
Li1 0.00060 0.00197 0.00106
Li2 -0.01791 0.00273 0.00417
Li3 -0.00022 0.00007 0.00040
Li4 -0.00028 0.00178 -0.00020
Li5 -0.00022 -0.00053 0.00041
Li6 -0.01174 -0.00205 -0.00077
Li7 -0.00079 -0.00001 0.00166
Li8 -0.00064 -0.00178 -0.00094
O1 0.00030 -0.00013 -0.00130
O2 0.00124 -0.00184 -0.00107
O3 0.00157 -0.00105 0.00201
O4 -0.00102 0.00244 0.01310
O5 -0.00145 0.00530 0.00154
O6 0.13111 0.03038 0.02227
O7 -0.00117 0.00154 -0.00132
O8 0.00086 -0.00174 0.00247
O9 -0.00136 0.00212 0.00074
O10 -0.00056 0.00056 0.00075
O11 0.00060 0.00221 -0.00023
O12 0.00127 0.00016 -0.00090
O13 -0.00004 -0.00028 -0.00033
O14 -0.00261 -0.01330 0.00748
O15 0.00047 -0.00100 0.00092
O16 0.00112 0.00002 0.00302
O17 -0.00091 0.00054 -0.00319
O18 -0.00084 0.00108 -0.00043
O19 -0.00056 -0.00045 0.00045
O20 -0.00248 0.00028 -0.00093
O21 -0.00222 0.00071 -0.00064
O22 -0.00430 0.00026 -0.01077
O23 -0.00347 -0.00647 -0.00330
O24 -0.02761 -0.00027 0.00561
O25 0.00185 -0.00097 -0.00025
O26 -0.00257 0.00172 -0.00008
O27 0.00164 -0.00198 -0.00060
O28 0.00099 -0.00014 -0.00166
O29 -0.00053 0.00104 -0.00022
O30 -0.00163 -0.00005 0.00042
O31 0.00022 -0.00103 -0.00080
O32 -0.01144 0.00983 -0.00372
O33 -0.00035 -0.00123 0.00047
O34 0.00113 0.00148 0.00148
O35 -0.00096 -0.00086 -0.00187
O36 0.00005 -0.00047 0.00026
Xe1 0.00002 -0.00024 0.00017
Xe2 0.00038 -0.00030 -0.00139
Xe3 -0.00144 0.00023 -0.00059
Xe4 0.00038 0.00051 -0.00015
Pb1 0.00053 -0.00313 -0.00100
Pb2 -0.02403 -0.00491 -0.00049
Pb3 -0.00135 -0.00122 0.00564
Pb4 -0.00140 0.00016 -0.00060
Pb5 -0.00186 0.00122 0.00106
Pb6 0.00064 -0.00106 -0.00162
Pb7 -0.04048 -0.02506 -0.03339
Pb8 0.01816 0.00350 -0.00413
Pb9 -0.00017 -0.00064 0.00063
Pb10 0.00170 -0.00121 0.00007
Pb11 0.00207 0.00127 0.00022
Pb12 0.00172 0.00032 0.00029

O6 moved by -0.00016 0.01500 0.00016; energy -186719.445917
Li1 -0.00104 0.00110 -0.00294
Li2 -0.00018 0.00952 0.00030
Li3 -0.00020 0.00025 0.00039
Li4 0.00068 -0.00336 0.00028
Li5 -0.00028 -0.00077 -0.00010
Li6 -0.00010 0.00968 0.00053
Li7 -0.00072 -0.00017 0.00167
Li8 -0.00077 -0.00390 -0.00062
O1 0.00021 0.00007 -0.00150
O2 0.00058 -0.00195 -0.00143
O3 -0.00004 -0.00022 0.00069
O4 0.00019 -0.00730 -0.00056
O5 -0.00648 0.01039 0.00339
O6 -0.02999 -0.13663 0.03158
O7 -0.00105 0.00128 -0.00103
O8 0.00078 -0.00134 0.00209
O9 -0.00161 0.00254 0.00085
O10 -0.00084 0.00100 0.00221
O11 0.00036 0.00279 0.00011
O12 -0.00141 -0.00078 0.00327
O13 -0.00046 0.00204 0.00055
O14 0.01708 0.01195 -0.00190
O15 -0.00043 0.00269 0.00054
O16 0.00071 -0.00018 0.00250
O17 -0.00046 0.00070 -0.00270
O18 -0.00091 0.00103 -0.00061
O19 -0.00044 -0.00104 0.00021
O20 -0.00023 0.00029 -0.00100
O21 -0.00022 0.00269 -0.00397
O22 0.00060 -0.00423 -0.00153
O23 0.00647 0.00865 0.00545
O24 -0.00097 -0.00830 -0.00181
O25 0.00153 -0.00075 -0.00018
O26 -0.00227 0.00150 -0.00010
O27 0.00193 -0.00236 -0.00069
O28 0.00107 -0.00015 -0.00077
O29 -0.00050 0.00176 -0.00001
O30 0.00037 -0.00255 0.00431
O31 -0.00005 0.00312 0.00186
O32 -0.01084 0.00498 -0.00512
O33 0.00063 0.00468 -0.00077
O34 0.00076 0.00120 0.00121
O35 -0.00067 -0.00063 -0.00158
O36 0.00012 -0.00040 0.00037
Xe1 0.00008 -0.00005 0.00028
Xe2 0.00077 0.00076 -0.00272
Xe3 0.00016 0.00103 0.00020
Xe4 0.00050 0.00022 0.00060
Pb1 0.00135 0.00306 0.00102
Pb2 -0.00465 0.06935 -0.05226
Pb3 -0.00063 -0.00037 0.00210
Pb4 -0.00034 -0.00214 -0.00017
Pb5 0.00173 -0.01043 -0.00502
Pb6 0.00149 -0.00450 -0.00032
Pb7 0.02539 0.03437 0.02101
Pb8 0.00235 0.00904 0.00764
Pb9 -0.00014 -0.00035 0.00039
Pb10 0.00056 -0.00397 -0.00051
Pb11 -0.00159 -0.00448 -0.00488
Pb12 0.00207 -0.00046 -0.00094

O6 moved by 0.00016 -0.01500 -0.00016; energy -186719.445912
Li1 0.00121 -0.00038 0.00170
Li2 -0.00070 -0.00951 0.00012
Li3 -0.00020 -0.00004 0.00046
Li4 -0.00069 0.00437 0.00019
Li5 -0.00012 -0.00031 0.00090
Li6 0.00095 -0.00805 0.00062
Li7 -0.00076 0.00022 0.00155
Li8 0.00022 0.00322 0.00060
O1 0.00039 -0.00009 -0.00047
O2 0.00078 -0.00112 -0.00123
O3 -0.00011 -0.00056 0.00146
O4 0.00002 0.00915 0.00223
O5 0.00593 -0.00784 -0.00321
O6 0.03136 0.13876 -0.03433
O7 -0.00116 0.00149 -0.00135
O8 0.00085 -0.00177 0.00247
O9 -0.00169 0.00257 0.00083
O10 -0.00043 0.00076 0.00019
O11 0.00053 0.00164 -0.00046
O12 0.00094 0.00026 -0.00362
O13 0.00004 -0.00342 -0.00287
O14 -0.01735 -0.01316 0.00062
O15 -0.00091 -0.00383 -0.00004
O16 0.00073 -0.00016 0.00258
O17 -0.00047 0.00072 -0.00271
O18 -0.00095 0.00097 -0.00090
O19 -0.00074 -0.00076 0.00128
O20 -0.00043 0.00101 -0.00013
O21 0.00021 -0.00255 0.00409
O22 -0.00077 0.00351 0.00039
O23 -0.00625 -0.00766 -0.00577
O24 -0.00013 0.00894 0.00133
O25 0.00088 -0.00037 -0.00028
O26 -0.00155 0.00112 -0.00005
O27 0.00200 -0.00243 -0.00067
O28 0.00074 0.00109 -0.00128
O29 -0.00046 -0.00038 0.00006
O30 -0.00123 0.00118 -0.00206
O31 -0.00005 -0.00433 -0.00172
O32 0.01040 -0.00466 0.00497
O33 0.00174 -0.00601 -0.00032
O34 0.00091 0.00130 0.00134
O35 -0.00077 -0.00071 -0.00170
O36 0.00014 -0.00033 0.00074
Xe1 0.00003 -0.00017 0.00035
Xe2 -0.00006 -0.00083 -0.00075
Xe3 -0.00055 0.00044 0.00026
Xe4 0.00033 0.00052 -0.00025
Pb1 -0.00073 -0.00528 0.00219
Pb2 0.00207 -0.07203 0.05539
Pb3 0.00004 -0.00218 -0.00111
Pb4 -0.00298 0.00343 -0.00065
Pb5 0.00177 0.01001 0.00701
Pb6 -0.00038 0.00299 -0.00274
Pb7 -0.02725 -0.03715 -0.02150
Pb8 0.00171 -0.01020 -0.00784
Pb9 -0.00030 -0.00067 0.00001
Pb10 0.00331 0.00251 -0.00190
Pb11 -0.00151 0.00609 0.00519
Pb12 0.00142 0.00064 0.00081

O6 moved by -0.00046 -0.00163 0.01490; energy -186719.445862
Li1 -0.00074 -0.00204 -0.00125
Li2 -0.00436 0.00000 0.01424
Li3 -0.00041 -0.00003 0.00031
Li4 -0.00044 0.00172 0.00094
Li5 -0.00020 -0.00063 0.00003
Li6 -0.00044 0.00046 0.01118
Li7 -0.00059 0.00021 0.00137
Li8 0.00030 0.00138 0.00222
O1 0.00033 -0.00027 -0.00062
O2 0.00172 -0.00119 0.00020
O3 -0.00043 0.00110 -0.00169
O4 -0.02090 0.00270 0.01604
O5 0.00068 0.00116 -0.00514
O6 -0.00919 0.05268 -0.14034
O7 -0.00103 0.00090 -0.00084
O8 0.00072 -0.00115 0.00193
O9 -0.00273 0.00425 0.00116
O10 -0.00119 0.00165 0.00187
O11 0.00045 0.00210 -0.00019
O12 0.00043 0.00286 -0.00005
O13 -0.00036 -0.00156 -0.00281
O14 -0.01121 -0.00611 -0.01718
O15 -0.00132 -0.00069 -0.00287
O16 -0.00093 -0.00092 0.00054
O17 0.00133 0.00143 -0.00072
O18 -0.00133 0.00054 -0.00241
O19 -0.00089 -0.00206 0.00148
O20 -0.00078 -0.00017 0.00380
O21 0.00070 -0.00358 0.00233
O22 0.00673 -0.00097 0.00905
O23 0.00218 0.00245 -0.00319
O24 0.00633 0.00009 -0.02032
O25 -0.00141 0.00100 -0.00018
O26 0.00079 -0.00027 -0.00005
O27 0.00319 -0.00401 -0.00094
O28 0.00056 0.00296 0.00044
O29 -0.00054 -0.00094 0.00108
O30 -0.00132 0.00188 0.00062
O31 -0.00012 -0.00148 -0.00109
O32 0.00986 -0.00476 -0.00354
O33 0.00245 -0.00166 -0.00402
O34 -0.00036 0.00036 0.00047
O35 0.00026 0.00013 -0.00074
O36 0.00046 0.00014 0.00214
Xe1 0.00008 0.00009 0.00043
Xe2 -0.00044 -0.00124 -0.00009
Xe3 0.00153 0.00131 0.00112
Xe4 0.00038 0.00030 0.00034
Pb1 -0.00043 -0.00825 -0.00614
Pb2 0.00603 -0.05295 0.07709
Pb3 0.00204 -0.00212 -0.00676
Pb4 -0.00274 0.00239 -0.00076
Pb5 0.00239 -0.00282 0.00630
Pb6 -0.00042 0.00053 0.00257
Pb7 0.01374 0.01288 0.05334
Pb8 -0.00020 -0.00151 0.01067
Pb9 -0.00055 0.00058 -0.00155
Pb10 0.00301 0.00172 -0.00181
Pb11 -0.00288 0.00008 0.00404
Pb12 0.00219 -0.00064 -0.00201

O6 moved by 0.00046 0.00163 -0.01490; energy -186719.445880
Li1 0.00091 0.00272 0.00003
Li2 0.00374 -0.00009 -0.01395
Li3 0.00001 0.00024 0.00054
Li4 0.00044 -0.00075 -0.00046
Li5 -0.00019 -0.00045 0.00078
Li6 0.00083 0.00102 -0.01000
Li7 -0.00089 -0.00015 0.00186
Li8 -0.00086 -0.00205 -0.00225
O1 0.00027 0.00023 -0.00136
O2 -0.00035 -0.00187 -0.00284
O3 0.00030 -0.00183 0.00371
O4 0.02057 -0.00079 -0.01391
O5 -0.00109 0.00123 0.00524
O6 0.01079 -0.04741 0.13667
O7 -0.00118 0.00186 -0.00153
O8 0.00091 -0.00195 0.00262
O9 -0.00057 0.00086 0.00052
O10 -0.00008 0.00011 0.00051
O11 0.00044 0.00233 -0.00018
O12 -0.00088 -0.00332 -0.00034
O13 -0.00006 0.00016 0.00045
O14 0.01153 0.00538 0.01563
O15 -0.00002 -0.00046 0.00338
O16 0.00236 0.00058 0.00452
O17 -0.00225 0.00001 -0.00467
O18 -0.00053 0.00145 0.00090
O19 -0.00029 0.00023 0.00000
O20 0.00010 0.00146 -0.00488
O21 -0.00071 0.00370 -0.00226
O22 -0.00674 0.00024 -0.00999
O23 -0.00205 -0.00153 0.00276
O24 -0.00741 0.00058 0.01985
O25 0.00382 -0.00212 -0.00028
O26 -0.00461 0.00289 -0.00010
O27 0.00074 -0.00077 -0.00041
O28 0.00124 -0.00200 -0.00248
O29 -0.00041 0.00232 -0.00104
O30 0.00043 -0.00318 0.00157
O31 0.00002 0.00026 0.00120
O32 -0.01045 0.00513 0.00322
O33 -0.00007 0.00031 0.00297
O34 0.00203 0.00215 0.00208
O35 -0.00170 -0.00147 -0.00254
O36 -0.00020 -0.00087 -0.00103
Xe1 0.00003 -0.00031 0.00020
Xe2 0.00118 0.00121 -0.00342
Xe3 -0.00192 0.00015 -0.00068
Xe4 0.00045 0.00043 0.00002
Pb1 0.00103 0.00590 0.00929
Pb2 -0.00830 0.04753 -0.07276
Pb3 -0.00261 -0.00042 0.00767
Pb4 -0.00059 -0.00109 -0.00002
Pb5 0.00113 0.00251 -0.00418
Pb6 0.00152 -0.00201 -0.00568
Pb7 -0.01607 -0.01652 -0.05410
Pb8 0.00420 0.00060 -0.01062
Pb9 0.00011 -0.00158 0.00195
Pb10 0.00086 -0.00316 -0.00055
Pb11 -0.00023 0.00155 -0.00363
Pb12 0.00129 0.00081 0.00189

O7 moved by 0.01499 -0.00002 0.00039; energy -186719.446798
Li1 0.00009 0.00035 -0.00065
Li2 -0.00018 -0.00012 0.00008
Li3 -0.00022 0.00018 0.00061
Li4 0.00000 0.00051 0.00020
Li5 -0.00021 -0.00052 0.00041
Li6 0.00024 0.00071 0.00061
Li7 -0.00075 0.00000 0.00164
Li8 -0.00027 -0.00031 -0.00008
O1 0.00029 -0.00006 -0.00107
O2 0.00085 -0.00144 -0.00139
O3 -0.00008 -0.00046 0.00117
O4 0.00008 0.00093 0.00097
O5 -0.00022 0.00121 0.00019
O6 0.00022 -0.00024 0.00042
O7 -0.01650 0.08874 -0.08595
O8 0.01275 -0.09111 0.08741
O9 -0.00140 0.00220 0.00091
O10 -0.00075 0.00094 0.00116
O11 0.00049 0.00220 -0.00018
O12 -0.00023 -0.00028 -0.00012
O13 -0.00023 -0.00065 -0.00108
O14 0.00015 -0.00041 -0.00057
O15 -0.00065 -0.00061 0.00035
O16 0.00093 -0.00006 0.00282
O17 -0.00070 0.00064 -0.00299
O18 -0.00084 0.00130 -0.00034
O19 -0.00059 -0.00088 0.00074
O20 -0.00039 0.00067 -0.00058
O21 -0.00002 0.00000 0.00014
O22 -0.00011 -0.00034 -0.00045
O23 0.00007 0.00048 -0.00017
O24 -0.00064 0.00035 -0.00010
O25 0.00158 -0.00087 -0.00083
O26 -0.00185 0.00134 -0.00011
O27 0.00173 -0.00206 -0.00070
O28 0.00087 0.00069 -0.00100
O29 -0.00053 0.00052 0.00017
O30 -0.00044 -0.00067 0.00116
O31 -0.00004 -0.00059 0.00013
O32 -0.00034 0.00023 0.00001
O33 0.00118 -0.00071 -0.00044
O34 0.00078 0.00136 0.00126
O35 -0.00070 -0.00071 -0.00162
O36 0.00018 -0.00011 0.00065
Xe1 0.00314 0.00081 0.00051
Xe2 0.00034 0.00080 -0.00234
Xe3 -0.00020 0.00066 0.00014
Xe4 0.00038 0.00043 0.00017
Pb1 0.00026 -0.00112 0.00145
Pb2 -0.00141 -0.00007 -0.00056
Pb3 -0.00021 -0.00144 0.00039
Pb4 -0.00154 0.00071 -0.00044
Pb5 0.00174 -0.00017 0.00092
Pb6 0.00045 -0.00068 -0.00172
Pb7 -0.00046 -0.00141 -0.00013
Pb8 0.00203 -0.00046 -0.00027
Pb9 -0.00028 -0.00054 0.00034
Pb10 0.00183 -0.00067 -0.00129
Pb11 -0.00153 0.00081 0.00004
Pb12 0.00185 -0.00002 -0.00015

O7 moved by -0.01499 0.00002 -0.00039; energy -186719.446853
Li1 0.00008 0.00035 -0.00059
Li2 -0.00018 -0.00012 0.00012
Li3 -0.00017 0.00004 0.00025
Li4 0.00000 0.00049 0.00027
Li5 -0.00019 -0.00056 0.00040
Li6 0.00022 0.00080 0.00052
Li7 -0.00073 0.00005 0.00159
Li8 -0.00029 -0.00036 0.00005
O1 0.00031 0.00003 -0.00092
O2 0.00053 -0.00161 -0.00127
O3 -0.00008 -0.00043 0.00108
O4 0.00009 0.00089 0.00084
O5 -0.00024 0.00126 -0.00005
O6 0.00009 -0.00036 0.00023
O7 0.01023 -0.07734 0.07515
O8 -0.00717 0.07930 -0.07446
O9 -0.00189 0.00289 0.00075
O10 -0.00053 0.00082 0.00122
O11 0.00040 0.00222 -0.00018
O12 -0.00023 -0.00023 -0.00025
O13 -0.00019 -0.00074 -0.00125
O14 0.00016 -0.00040 -0.00078
O15 -0.00069 -0.00055 0.00017
O16 0.00054 -0.00027 0.00229
O17 -0.00027 0.00078 -0.00247
O18 -0.00100 0.00071 -0.00114
O19 -0.00059 -0.00092 0.00074
O20 -0.00029 0.00064 -0.00054
O21 0.00000 0.00015 -0.00005
O22 -0.00009 -0.00041 -0.00068
O23 0.00009 0.00049 -0.00019
O24 -0.00053 0.00027 -0.00033
O25 0.00091 -0.00032 0.00035
O26 -0.00203 0.00132 -0.00006
O27 0.00219 -0.00270 -0.00064
O28 0.00092 0.00027 -0.00106
O29 -0.00043 0.00086 -0.00012
O30 -0.00043 -0.00067 0.00107
O31 -0.00006 -0.00063 0.00001
O32 -0.00035 0.00019 -0.00020
O33 0.00121 -0.00064 -0.00062
O34 0.00091 0.00115 0.00130
O35 -0.00075 -0.00064 -0.00167
O36 0.00007 -0.00064 0.00040
Xe1 -0.00296 -0.00095 0.00013
Xe2 0.00037 -0.00087 -0.00113
Xe3 -0.00020 0.00081 0.00031
Xe4 0.00045 0.00031 0.00018
Pb1 0.00036 -0.00116 0.00171
Pb2 -0.00141 -0.00004 -0.00027
Pb3 -0.00037 -0.00114 0.00056
Pb4 -0.00176 0.00059 -0.00037
Pb5 0.00178 -0.00019 0.00113
Pb6 0.00065 -0.00080 -0.00135
Pb7 -0.00042 -0.00125 0.00034
Pb8 0.00202 -0.00049 0.00009
Pb9 -0.00017 -0.00049 0.00007
Pb10 0.00202 -0.00078 -0.00111
Pb11 -0.00158 0.00080 0.00030
Pb12 0.00164 0.00019 0.00001

O7 moved by -0.00016 0.01500 0.00016; energy -186719.442564
Li1 0.00008 0.00037 -0.00053
Li2 -0.00018 -0.00007 0.00019
Li3 -0.00026 0.00002 -0.00009
Li4 0.00001 0.00043 0.00034
Li5 -0.00020 -0.00061 0.00045
Li6 0.00023 0.00088 0.00065
Li7 -0.00071 0.00005 0.00157
Li8 -0.00030 -0.00045 0.00021
O1 0.00034 0.00009 -0.00085
O2 0.00033 -0.00183 -0.00118
O3 -0.00009 -0.00036 0.00094
O4 0.00010 0.00081 0.00064
O5 -0.00025 0.00127 -0.00024
O6 0.00003 -0.00041 -0.00013
O7 0.06936 -0.59507 0.57581
O8 -0.07051 0.58999 -0.57348
O9 -0.00124 0.00177 0.00061
O10 -0.00032 0.00062 0.00097
O11 0.00034 0.00228 -0.00026
O12 -0.00018 -0.00019 -0.00039
O13 -0.00016 -0.00081 -0.00143
O14 0.00018 -0.00035 -0.00105
O15 -0.00068 -0.00044 0.00004
O16 0.00041 -0.00034 0.00205
O17 -0.00011 0.00080 -0.00223
O18 -0.00114 0.00100 -0.00141
O19 -0.00060 -0.00096 0.00071
O20 -0.00022 0.00059 -0.00054
O21 0.00001 0.00032 -0.00026
O22 -0.00007 -0.00047 -0.00098
O23 0.00010 0.00043 -0.00030
O24 -0.00045 0.00021 -0.00067
O25 -0.00049 0.00138 -0.00069
O26 -0.00066 0.00034 0.00029
O27 0.00127 -0.00162 -0.00115
O28 0.00089 -0.00015 -0.00122
O29 -0.00036 0.00115 -0.00040
O30 -0.00044 -0.00066 0.00089
O31 -0.00006 -0.00067 -0.00013
O32 -0.00036 0.00019 -0.00047
O33 0.00124 -0.00057 -0.00080
O34 0.00177 0.00200 0.00121
O35 -0.00163 -0.00141 -0.00199
O36 0.00070 0.00116 0.00215
Xe1 0.00048 0.00016 0.00038
Xe2 0.00098 0.00180 -0.00318
Xe3 -0.00033 0.00163 0.00099
Xe4 0.00047 0.00022 0.00017
Pb1 0.00042 -0.00106 0.00216
Pb2 -0.00140 -0.00009 0.00018
Pb3 -0.00052 -0.00089 0.00078
Pb4 -0.00192 0.00045 -0.00019
Pb5 0.00180 -0.00015 0.00136
Pb6 0.00057 -0.00087 -0.00113
Pb7 -0.00042 -0.00111 0.00085
Pb8 0.00201 -0.00056 0.00056
Pb9 -0.00010 -0.00041 -0.00014
Pb10 0.00215 -0.00091 -0.00087
Pb11 -0.00160 0.00081 0.00059
Pb12 0.00170 0.00022 0.00048

O7 moved by 0.00016 -0.01500 -0.00016; energy -186719.442669
Li1 0.00010 0.00034 -0.00074
Li2 -0.00018 -0.00016 -0.00002
Li3 -0.00014 0.00020 0.00103
Li4 -0.00001 0.00056 0.00010
Li5 -0.00019 -0.00046 0.00033
Li6 0.00022 0.00063 0.00043
Li7 -0.00077 -0.00002 0.00167
Li8 -0.00026 -0.00022 -0.00030
O1 0.00026 -0.00013 -0.00116
O2 0.00114 -0.00115 -0.00151
O3 -0.00007 -0.00054 0.00135
O4 0.00006 0.00103 0.00124
O5 -0.00021 0.00119 0.00049
O6 0.00030 -0.00021 0.00087
O7 -0.06569 0.56857 -0.53113
O8 0.06636 -0.56377 0.53072
O9 -0.00191 0.00308 0.00102
O10 -0.00100 0.00120 0.00147
O11 0.00058 0.00213 -0.00008
O12 -0.00030 -0.00035 0.00011
O13 -0.00027 -0.00054 -0.00081
O14 0.00012 -0.00046 -0.00023
O15 -0.00065 -0.00072 0.00059
O16 0.00123 0.00009 0.00328
O17 -0.00105 0.00055 -0.00344
O18 -0.00067 0.00102 -0.00001
O19 -0.00058 -0.00082 0.00077
O20 -0.00049 0.00073 -0.00057
O21 -0.00004 -0.00023 0.00042
O22 -0.00013 -0.00027 -0.00005
O23 0.00005 0.00055 0.00000
O24 -0.00074 0.00040 0.00033
O25 0.00301 -0.00274 0.00041
O26 -0.00332 0.00242 -0.00050
O27 0.00246 -0.00291 -0.00013
O28 0.00088 0.00125 -0.00076
O29 -0.00062 0.00010 0.00056
O30 -0.00042 -0.00071 0.00141
O31 -0.00002 -0.00052 0.00034
O32 -0.00033 0.00024 0.00034
O33 0.00113 -0.00078 -0.00016
O34 0.00006 0.00065 0.00151
O35 0.00006 -0.00002 -0.00143
O36 -0.00049 -0.00198 -0.00118
Xe1 -0.00036 -0.00040 0.00023
Xe2 -0.00029 -0.00189 -0.00025
Xe3 -0.00008 -0.00012 -0.00055
Xe4 0.00035 0.00052 0.00018
Pb1 0.00017 -0.00122 0.00084
Pb2 -0.00142 -0.00001 -0.00113
Pb3 -0.00001 -0.00181 0.00007
Pb4 -0.00130 0.00089 -0.00068
Pb5 0.00171 -0.00019 0.00054
Pb6 0.00052 -0.00061 -0.00212
Pb7 -0.00045 -0.00155 -0.00075
Pb8 0.00205 -0.00038 -0.00088
Pb9 -0.00038 -0.00065 0.00062
Pb10 0.00164 -0.00051 -0.00163
Pb11 -0.00149 0.00082 -0.00040
Pb12 0.00186 -0.00009 -0.00080

O7 moved by -0.00046 -0.00163 0.01490; energy -186719.442100
Li1 0.00010 0.00034 -0.00072
Li2 -0.00018 -0.00017 0.00000
Li3 -0.00005 0.00027 0.00086
Li4 -0.00001 0.00057 0.00013
Li5 -0.00020 -0.00046 0.00037
Li6 0.00024 0.00057 0.00053
Li7 -0.00078 -0.00004 0.00166
Li8 -0.00026 -0.00020 -0.00029
O1 0.00026 -0.00004 -0.00108
O2 0.00104 -0.00125 -0.00143
O3 -0.00008 -0.00053 0.00133
O4 0.00008 0.00102 0.00120
O5 -0.00020 0.00120 0.00039
O6 0.00029 -0.00014 0.00078
O7 -0.07009 0.59091 -0.57960
O8 0.06984 -0.59141 0.57524
O9 -0.00208 0.00323 0.00105
O10 -0.00089 0.00106 0.00143
O11 0.00055 0.00217 -0.00012
O12 -0.00026 -0.00033 0.00005
O13 -0.00025 -0.00060 -0.00092
O14 0.00013 -0.00045 -0.00030
O15 -0.00068 -0.00074 0.00045
O16 0.00106 -0.00004 0.00306
O17 -0.00085 0.00068 -0.00321
O18 -0.00043 0.00182 0.00056
O19 -0.00059 -0.00082 0.00080
O20 -0.00045 0.00070 -0.00053
O21 -0.00003 -0.00016 0.00035
O22 -0.00014 -0.00026 -0.00011
O23 0.00005 0.00053 -0.00009
O24 -0.00072 0.00043 0.00028
O25 0.00309 -0.00279 0.00177
O26 -0.00398 0.00271 -0.00067
O27 0.00256 -0.00292 -0.00036
O28 0.00079 0.00101 -0.00091
O29 -0.00058 0.00031 0.00039
O30 -0.00043 -0.00070 0.00132
O31 -0.00003 -0.00057 0.00025
O32 -0.00034 0.00024 0.00033
O33 0.00116 -0.00080 -0.00028
O34 -0.00016 0.00015 0.00167
O35 0.00020 0.00016 -0.00132
O36 0.00008 -0.00033 0.00031
Xe1 0.00053 0.00031 0.00023
Xe2 -0.00017 -0.00174 -0.00072
Xe3 -0.00029 0.00187 0.00088
Xe4 0.00040 0.00042 0.00019
Pb1 0.00020 -0.00118 0.00096
Pb2 -0.00139 -0.00005 -0.00105
Pb3 -0.00007 -0.00173 0.00012
Pb4 -0.00141 0.00083 -0.00063
Pb5 0.00171 -0.00018 0.00069
Pb6 0.00051 -0.00050 -0.00202
Pb7 -0.00047 -0.00160 -0.00068
Pb8 0.00203 -0.00042 -0.00079
Pb9 -0.00034 -0.00068 0.00046
Pb10 0.00173 -0.00057 -0.00155
Pb11 -0.00149 0.00082 -0.00023
Pb12 0.00172 0.00007 -0.00062

O7 moved by 0.00046 0.00163 -0.01490; energy -186719.441943
Li1 0.00008 0.00037 -0.00054
Li2 -0.00018 -0.00007 0.00017
Li3 -0.00033 -0.00004 0.00005
Li4 0.00001 0.00043 0.00032
Li5 -0.00020 -0.00061 0.00042
Li6 0.00021 0.00093 0.00056
Li7 -0.00070 0.00007 0.00158
Li8 -0.00030 -0.00046 0.00021
O1 0.00034 0.00001 -0.00093
O2 0.00041 -0.00174 -0.00125
O3 -0.00008 -0.00036 0.00096
O4 0.00009 0.00082 0.00067
O5 -0.00025 0.00127 -0.00016
O6 0.00003 -0.00047 -0.00005
O7 0.07547 -0.64264 0.61049
O8 -0.07579 0.64291 -0.60411
O9 -0.00115 0.00178 0.00059
O10 -0.00042 0.00074 0.00101
O11 0.00036 0.00225 -0.00023
O12 -0.00021 -0.00020 -0.00035
O13 -0.00019 -0.00076 -0.00134
O14 0.00017 -0.00037 -0.00098
O15 -0.00065 -0.00042 0.00015
O16 0.00057 -0.00022 0.00226
O17 -0.00030 0.00069 -0.00245
O18 -0.00138 0.00020 -0.00194
O19 -0.00059 -0.00097 0.00068
O20 -0.00026 0.00062 -0.00058
O21 0.00001 0.00026 -0.00020
O22 -0.00007 -0.00047 -0.00094
O23 0.00011 0.00045 -0.00022
O24 -0.00047 0.00017 -0.00063
O25 -0.00036 0.00135 -0.00208
O26 -0.00014 0.00011 0.00044
O27 0.00128 -0.00179 -0.00092
O28 0.00097 0.00006 -0.00110
O29 -0.00040 0.00097 -0.00026
O30 -0.00044 -0.00066 0.00097
O31 -0.00006 -0.00063 -0.00006
O32 -0.00035 0.00019 -0.00045
O33 0.00121 -0.00055 -0.00070
O34 0.00196 0.00245 0.00102
O35 -0.00174 -0.00156 -0.00207
O36 0.00013 -0.00048 0.00063
Xe1 -0.00044 -0.00056 0.00038
Xe2 0.00088 0.00167 -0.00276
Xe3 -0.00011 -0.00039 -0.00043
Xe4 0.00043 0.00033 0.00016
Pb1 0.00040 -0.00110 0.00207
Pb2 -0.00143 -0.00006 0.00011
Pb3 -0.00047 -0.00095 0.00075
Pb4 -0.00183 0.00051 -0.00023
Pb5 0.00180 -0.00017 0.00125
Pb6 0.00058 -0.00097 -0.00119
Pb7 -0.00040 -0.00107 0.00079
Pb8 0.00203 -0.00053 0.00049
Pb9 -0.00013 -0.00039 0.00000
Pb10 0.00207 -0.00086 -0.00093
Pb11 -0.00160 0.00080 0.00046
Pb12 0.00180 0.00009 0.00033

O8 moved by 0.01499 -0.00002 0.00039; energy -186719.446816
Li1 0.00008 0.00035 -0.00059
Li2 -0.00018 -0.00011 0.00012
Li3 -0.00019 0.00003 0.00027
Li4 0.00000 0.00049 0.00027
Li5 -0.00018 -0.00057 0.00039
Li6 0.00022 0.00079 0.00057
Li7 -0.00073 0.00005 0.00157
Li8 -0.00028 -0.00036 0.00004
O1 0.00032 0.00001 -0.00093
O2 0.00055 -0.00161 -0.00128
O3 -0.00008 -0.00043 0.00108
O4 0.00009 0.00089 0.00083
O5 -0.00024 0.00125 -0.00004
O6 0.00011 -0.00034 0.00022
O7 0.00691 -0.07822 0.07484
O8 -0.01487 0.07789 -0.07551
O9 -0.00167 0.00306 0.00115
O10 -0.00053 0.00084 0.00121
O11 0.00040 0.00222 -0.00018
O12 -0.00022 -0.00023 -0.00025
O13 -0.00020 -0.00074 -0.00125
O14 0.00016 -0.00040 -0.00078
O15 -0.00069 -0.00055 0.00018
O16 0.00066 -0.00014 0.00244
O17 -0.00041 0.00075 -0.00265
O18 -0.00097 0.00088 -0.00094
O19 -0.00060 -0.00093 0.00074
O20 -0.00029 0.00064 -0.00055
O21 0.00000 0.00015 -0.00005
O22 -0.00009 -0.00041 -0.00069
O23 0.00009 0.00048 -0.00021
O24 -0.00055 0.00028 -0.00033
O25 0.00191 -0.00098 -0.00060
O26 -0.00166 0.00095 -0.00024
O27 0.00332 -0.00243 0.00172
O28 0.00094 0.00027 -0.00106
O29 -0.00043 0.00085 -0.00011
O30 -0.00043 -0.00067 0.00105
O31 -0.00006 -0.00063 0.00001
O32 -0.00035 0.00019 -0.00020
O33 0.00120 -0.00064 -0.00062
O34 0.00119 0.00165 0.00110
O35 -0.00075 -0.00053 -0.00203
O36 0.00019 -0.00031 0.00062
Xe1 0.00507 0.00006 0.00061
Xe2 0.00034 -0.00013 -0.00165
Xe3 -0.00018 0.00066 0.00018
Xe4 0.00041 0.00037 0.00018
Pb1 0.00035 -0.00116 0.00173
Pb2 -0.00140 -0.00005 -0.00026
Pb3 -0.00037 -0.00113 0.00056
Pb4 -0.00175 0.00060 -0.00036
Pb5 0.00177 -0.00019 0.00113
Pb6 0.00056 -0.00079 -0.00142
Pb7 -0.00043 -0.00127 0.00031
Pb8 0.00202 -0.00049 0.00009
Pb9 -0.00018 -0.00048 0.00009
Pb10 0.00201 -0.00077 -0.00111
Pb11 -0.00157 0.00080 0.00030
Pb12 0.00164 0.00019 0.00013

O8 moved by -0.01499 0.00002 -0.00039; energy -186719.446770
Li1 0.00009 0.00036 -0.00065
Li2 -0.00018 -0.00012 0.00008
Li3 -0.00020 0.00018 0.00058
Li4 0.00000 0.00051 0.00021
Li5 -0.00021 -0.00051 0.00042
Li6 0.00023 0.00072 0.00056
Li7 -0.00075 -0.00001 0.00166
Li8 -0.00027 -0.00031 -0.00008
O1 0.00028 -0.00004 -0.00105
O2 0.00083 -0.00145 -0.00138
O3 -0.00008 -0.00045 0.00117
O4 0.00008 0.00093 0.00098
O5 -0.00022 0.00122 0.00018
O6 0.00020 -0.00026 0.00043
O7 -0.01304 0.08967 -0.08566
O8 0.02037 -0.08972 0.08850
O9 -0.00164 0.00204 0.00050
O10 -0.00074 0.00093 0.00118
O11 0.00049 0.00221 -0.00018
O12 -0.00023 -0.00028 -0.00011
O13 -0.00023 -0.00066 -0.00108
O14 0.00015 -0.00041 -0.00058
O15 -0.00065 -0.00060 0.00033
O16 0.00079 -0.00019 0.00265
O17 -0.00055 0.00067 -0.00279
O18 -0.00087 0.00112 -0.00055
O19 -0.00058 -0.00087 0.00074
O20 -0.00039 0.00067 -0.00057
O21 -0.00002 0.00000 0.00013
O22 -0.00011 -0.00034 -0.00044
O23 0.00007 0.00049 -0.00015
O24 -0.00063 0.00033 -0.00010
O25 0.00061 -0.00023 0.00013
O26 -0.00223 0.00172 0.00007
O27 0.00060 -0.00235 -0.00311
O28 0.00085 0.00068 -0.00099
O29 -0.00052 0.00053 0.00016
O30 -0.00044 -0.00068 0.00117
O31 -0.00004 -0.00059 0.00013
O32 -0.00034 0.00022 0.00001
O33 0.00118 -0.00071 -0.00044
O34 0.00048 0.00086 0.00144
O35 -0.00068 -0.00081 -0.00125
O36 0.00006 -0.00043 0.00043
Xe1 -0.00493 -0.00021 0.00010
Xe2 0.00037 0.00006 -0.00181
Xe3 -0.00022 0.00081 0.00026
Xe4 0.00042 0.00037 0.00017
Pb1 0.00027 -0.00112 0.00143
Pb2 -0.00141 -0.00006 -0.00056
Pb3 -0.00021 -0.00145 0.00039
Pb4 -0.00155 0.00070 -0.00044
Pb5 0.00175 -0.00017 0.00091
Pb6 0.00055 -0.00069 -0.00165
Pb7 -0.00045 -0.00139 -0.00010
Pb8 0.00203 -0.00046 -0.00027
Pb9 -0.00026 -0.00054 0.00032
Pb10 0.00184 -0.00068 -0.00129
Pb11 -0.00153 0.00081 0.00005
Pb12 0.00185 -0.00002 -0.00027

O8 moved by -0.00016 0.01500 0.00016; energy -186719.442681
Li1 0.00010 0.00034 -0.00073
Li2 -0.00019 -0.00016 -0.00001
Li3 -0.00017 0.00019 0.00103
Li4 -0.00001 0.00056 0.00010
Li5 -0.00019 -0.00046 0.00032
Li6 0.00026 0.00057 0.00057
Li7 -0.00076 -0.00001 0.00166
Li8 -0.00026 -0.00020 -0.00032
O1 0.00028 -0.00015 -0.00119
O2 0.00115 -0.00114 -0.00152
O3 -0.00008 -0.00054 0.00136
O4 0.00007 0.00102 0.00122
O5 -0.00020 0.00117 0.00049
O6 0.00034 -0.00010 0.00081
O7 -0.06781 0.56366 -0.53219
O8 0.06628 -0.56685 0.53019
O9 -0.00209 0.00313 0.00072
O10 -0.00099 0.00121 0.00146
O11 0.00058 0.00212 -0.00007
O12 -0.00029 -0.00035 0.00010
O13 -0.00028 -0.00054 -0.00081
O14 0.00013 -0.00045 -0.00023
O15 -0.00065 -0.00075 0.00059
O16 0.00131 0.00001 0.00341
O17 -0.00107 0.00047 -0.00348
O18 -0.00049 0.00136 0.00050
O19 -0.00059 -0.00082 0.00076
O20 -0.00049 0.00074 -0.00059
O21 -0.00003 -0.00024 0.00043
O22 -0.00014 -0.00026 -0.00006
O23 0.00004 0.00052 -0.00005
O24 -0.00075 0.00044 0.00034
O25 0.00214 -0.00215 0.00091
O26 -0.00353 0.00260 -0.00039
O27 0.00317 -0.00294 0.00118
O28 0.00088 0.00126 -0.00078
O29 -0.00063 0.00008 0.00056
O30 -0.00043 -0.00070 0.00141
O31 -0.00002 -0.00053 0.00034
O32 -0.00033 0.00025 0.00040
O33 0.00113 -0.00080 -0.00016
O34 0.00072 0.00184 0.00031
O35 0.00003 0.00005 -0.00187
O36 -0.00022 -0.00106 -0.00061
Xe1 0.00059 0.00033 0.00073
Xe2 0.00047 0.00059 -0.00221
Xe3 -0.00029 0.00170 0.00129
Xe4 0.00041 0.00036 0.00017
Pb1 0.00017 -0.00124 0.00085
Pb2 -0.00139 -0.00005 -0.00113
Pb3 -0.00001 -0.00182 0.00007
Pb4 -0.00129 0.00091 -0.00066
Pb5 0.00169 -0.00017 0.00056
Pb6 0.00055 -0.00054 -0.00207
Pb7 -0.00049 -0.00163 -0.00080
Pb8 0.00203 -0.00039 -0.00090
Pb9 -0.00040 -0.00068 0.00065
Pb10 0.00163 -0.00049 -0.00162
Pb11 -0.00147 0.00084 -0.00038
Pb12 0.00188 -0.00009 -0.00084

O8 moved by 0.00016 -0.01500 -0.00016; energy -186719.442581
Li1 0.00008 0.00037 -0.00053
Li2 -0.00017 -0.00007 0.00018
Li3 -0.00025 0.00004 -0.00009
Li4 0.00001 0.00043 0.00034
Li5 -0.00021 -0.00061 0.00046
Li6 0.00019 0.00094 0.00050
Li7 -0.00072 0.00005 0.00157
Li8 -0.00030 -0.00047 0.00023
O1 0.00032 0.00011 -0.00082
O2 0.00032 -0.00184 -0.00116
O3 -0.00008 -0.00035 0.00094
O4 0.00009 0.00082 0.00066
O5 -0.00025 0.00128 -0.00024
O6 -0.00001 -0.00052 -0.00006
O7 0.07145 -0.59013 0.57685
O8 -0.07047 0.59286 -0.57291
O9 -0.00105 0.00167 0.00090
O10 -0.00033 0.00061 0.00098
O11 0.00034 0.00230 -0.00026
O12 -0.00018 -0.00019 -0.00038
O13 -0.00016 -0.00081 -0.00143
O14 0.00017 -0.00037 -0.00104
O15 -0.00067 -0.00041 0.00004
O16 0.00033 -0.00025 0.00193
O17 -0.00010 0.00088 -0.00220
O18 -0.00132 0.00068 -0.00192
O19 -0.00059 -0.00096 0.00073
O20 -0.00022 0.00058 -0.00052
O21 0.00001 0.00033 -0.00026
O22 -0.00006 -0.00047 -0.00097
O23 0.00011 0.00046 -0.00024
O24 -0.00044 0.00016 -0.00067
O25 0.00033 0.00084 -0.00121
O26 -0.00040 0.00012 0.00018
O27 0.00055 -0.00150 -0.00244
O28 0.00089 -0.00017 -0.00120
O29 -0.00036 0.00117 -0.00040
O30 -0.00044 -0.00066 0.00090
O31 -0.00007 -0.00065 -0.00013
O32 -0.00035 0.00018 -0.00052
O33 0.00123 -0.00055 -0.00079
O34 0.00111 0.00081 0.00237
O35 -0.00157 -0.00145 -0.00156
O36 0.00046 0.00029 0.00164
Xe1 -0.00048 -0.00057 -0.00012
Xe2 0.00025 -0.00063 -0.00127
Xe3 -0.00012 -0.00021 -0.00084
Xe4 0.00042 0.00039 0.00018
Pb1 0.00042 -0.00104 0.00214
Pb2 -0.00143 -0.00005 0.00017
Pb3 -0.00051 -0.00088 0.00078
Pb4 -0.00193 0.00043 -0.00022
Pb5 0.00182 -0.00018 0.00133
Pb6 0.00055 -0.00094 -0.00118
Pb7 -0.00038 -0.00103 0.00089
Pb8 0.00204 -0.00054 0.00057
Pb9 -0.00008 -0.00038 -0.00018
Pb10 0.00215 -0.00093 -0.00089
Pb11 -0.00162 0.00078 0.00056
Pb12 0.00169 0.00022 0.00052

O8 moved by -0.00046 -0.00163 0.01490; energy -186719.441960
Li1 0.00008 0.00036 -0.00053
Li2 -0.00017 -0.00009 0.00018
Li3 -0.00028 -0.00011 -0.00012
Li4 0.00001 0.00045 0.00035
Li5 -0.00019 -0.00063 0.00040
Li6 0.00019 0.00093 0.00048
Li7 -0.00070 0.00012 0.00153
Li8 -0.00030 -0.00045 0.00024
O1 0.00033 0.00003 -0.00080
O2 0.00027 -0.00183 -0.00117
O3 -0.00009 -0.00038 0.00096
O4 0.00009 0.00082 0.00066
O5 -0.00025 0.00131 -0.00028
O6 -0.00003 -0.00052 -0.00004
O7 0.07639 -0.64091 0.60559
O8 -0.07716 0.64056 -0.60966
O9 -0.00109 0.00206 0.00106
O10 -0.00028 0.00067 0.00103
O11 0.00031 0.00225 -0.00021
O12 -0.00019 -0.00017 -0.00040
O13 -0.00016 -0.00082 -0.00144
O14 0.00017 -0.00039 -0.00103
O15 -0.00067 -0.00040 -0.00001
O16 0.00025 -0.00028 0.00184
O17 0.00001 0.00077 -0.00206
O18 -0.00135 0.00049 -0.00185
O19 -0.00059 -0.00100 0.00072
O20 -0.00021 0.00060 -0.00054
O21 0.00002 0.00031 -0.00026
O22 -0.00006 -0.00048 -0.00098
O23 0.00011 0.00048 -0.00023
O24 -0.00042 0.00017 -0.00065
O25 -0.00088 0.00180 -0.00122
O26 -0.00066 0.00039 0.00051
O27 0.00378 -0.00121 0.00262
O28 0.00094 -0.00016 -0.00120
O29 -0.00034 0.00118 -0.00041
O30 -0.00044 -0.00065 0.00092
O31 -0.00007 -0.00065 -0.00013
O32 -0.00035 0.00015 -0.00048
O33 0.00123 -0.00054 -0.00083
O34 0.00103 0.00056 0.00260
O35 -0.00146 -0.00143 -0.00158
O36 0.00039 0.00022 0.00136
Xe1 -0.00029 -0.00011 0.00049
Xe2 0.00025 -0.00067 -0.00123
Xe3 -0.00030 0.00134 0.00126
Xe4 0.00042 0.00034 0.00019
Pb1 0.00043 -0.00112 0.00215
Pb2 -0.00142 -0.00003 0.00013
Pb3 -0.00053 -0.00084 0.00079
Pb4 -0.00194 0.00046 -0.00026
Pb5 0.00184 -0.00021 0.00136
Pb6 0.00052 -0.00096 -0.00114
Pb7 -0.00038 -0.00103 0.00089
Pb8 0.00203 -0.00052 0.00055
Pb9 -0.00008 -0.00031 -0.00015
Pb10 0.00217 -0.00088 -0.00089
Pb11 -0.00164 0.00077 0.00058
Pb12 0.00173 0.00016 0.00024

O8 moved by 0.00046 0.00163 -0.01490; energy -186719.442088
Li1 0.00010 0.00035 -0.00075
Li2 -0.00019 -0.00015 -0.00001
Li3 -0.00011 0.00035 0.00108
Li4 -0.00001 0.00054 0.00009
Li5 -0.00020 -0.00043 0.00038
Li6 0.00026 0.00059 0.00057
Li7 -0.00078 -0.00010 0.00172
Li8 -0.00026 -0.00022 -0.00034
O1 0.00026 -0.00006 -0.00122
O2 0.00123 -0.00113 -0.00152
O3 -0.00007 -0.00052 0.00135
O4 0.00007 0.00103 0.00124
O5 -0.00020 0.00114 0.00056
O6 0.00036 -0.00010 0.00081
O7 -0.07086 0.58863 -0.57430
O8 0.07118 -0.58862 0.58036
O9 -0.00216 0.00294 0.00057
O10 -0.00107 0.00116 0.00144
O11 0.00061 0.00215 -0.00012
O12 -0.00029 -0.00038 0.00013
O13 -0.00028 -0.00052 -0.00078
O14 0.00013 -0.00043 -0.00021
O15 -0.00065 -0.00076 0.00066
O16 0.00145 0.00004 0.00358
O17 -0.00124 0.00057 -0.00369
O18 -0.00043 0.00157 0.00054
O19 -0.00058 -0.00076 0.00077
O20 -0.00051 0.00072 -0.00057
O21 -0.00004 -0.00024 0.00045
O22 -0.00014 -0.00024 -0.00001
O23 0.00004 0.00050 -0.00004
O24 -0.00078 0.00043 0.00035
O25 0.00359 -0.00330 0.00102
O26 -0.00347 0.00245 -0.00076
O27 -0.00005 -0.00351 -0.00403
O28 0.00081 0.00130 -0.00078
O29 -0.00065 0.00002 0.00061
O30 -0.00043 -0.00072 0.00141
O31 -0.00001 -0.00052 0.00036
O32 -0.00033 0.00029 0.00039
O33 0.00113 -0.00081 -0.00009
O34 0.00082 0.00212 0.00009
O35 -0.00010 0.00003 -0.00185
O36 -0.00019 -0.00101 -0.00045
Xe1 0.00038 -0.00015 0.00014
Xe2 0.00048 0.00064 -0.00226
Xe3 -0.00010 0.00014 -0.00079
Xe4 0.00041 0.00041 0.00016
Pb1 0.00015 -0.00116 0.00079
Pb2 -0.00140 -0.00008 -0.00113
Pb3 0.00002 -0.00191 0.00003
Pb4 -0.00126 0.00089 -0.00063
Pb5 0.00167 -0.00014 0.00050
Pb6 0.00057 -0.00052 -0.00214
Pb7 -0.00049 -0.00164 -0.00083
Pb8 0.00203 -0.00041 -0.00092
Pb9 -0.00040 -0.00078 0.00065
Pb10 0.00160 -0.00053 -0.00163
Pb11 -0.00145 0.00085 -0.00043
Pb12 0.00182 -0.00003 -0.00060

O9 moved by 0.01499 -0.00002 0.00039; energy -186719.444689
Li1 -0.00003 0.00028 -0.00002
Li2 -0.00019 -0.00010 0.00035
Li3 -0.00137 -0.00473 -0.00405
Li4 -0.00001 0.00046 0.00047
Li5 -0.00030 -0.00291 -0.00342
Li6 0.00025 0.00078 0.00104
Li7 -0.00045 0.00414 -0.00192
Li8 -0.00031 -0.00039 0.00042
O1 0.00169 -0.00157 0.00085
O2 -0.00168 -0.00323 -0.00024
O3 0.00001 -0.00149 0.00186
O4 0.00035 0.00051 0.00014
O5 -0.00035 0.00142 -0.00102
O6 -0.00008 -0.00027 -0.00072
O7 -0.00085 0.00173 -0.00162
O8 0.00080 -0.00209 0.00278
O9 -0.30077 0.45046 0.07394
O10 0.00435 0.00259 0.00359
O11 -0.00001 -0.00050 0.00474
O12 -0.00039 0.00052 -0.00112
O13 0.00037 -0.00092 -0.00159
O14 0.00041 -0.00037 -0.00143
O15 -0.00086 -0.00043 -0.00070
O16 0.00170 0.00075 0.00366
O17 -0.00144 0.00036 -0.00366
O18 -0.00210 -0.00033 -0.00489
O19 -0.00103 -0.00252 0.00158
O20 0.00070 0.00004 -0.00016
O21 0.00026 0.00123 -0.00104
O22 -0.00012 -0.00098 -0.00198
O23 0.00025 0.00044 -0.00071
O24 -0.00029 0.00027 -0.00123
O25 -0.01023 0.00588 -0.00113
O26 0.00917 -0.00463 -0.00042
O27 0.29126 -0.44874 -0.06903
O28 0.00058 -0.00228 -0.00104
O29 -0.00019 0.00504 -0.00263
O30 0.00001 -0.00068 0.00058
O31 -0.00050 -0.00067 -0.00013
O32 -0.00068 0.00001 -0.00075
O33 0.00138 -0.00058 -0.00137
O34 0.00222 0.00027 0.00001
O35 0.00099 0.00082 -0.00058
O36 0.00097 0.00107 0.00441
Xe1 0.00016 -0.00019 -0.00051
Xe2 0.00034 -0.00007 -0.00173
Xe3 -0.00022 0.00074 0.00033
Xe4 0.00039 0.00044 0.00022
Pb1 0.00128 -0.00122 0.00349
Pb2 -0.00117 0.00046 0.00041
Pb3 -0.00133 0.00313 0.00158
Pb4 -0.00531 0.00073 -0.00221
Pb5 0.00172 -0.00055 0.00203
Pb6 0.00054 -0.00085 -0.00008
Pb7 -0.00046 -0.00107 0.00154
Pb8 0.00189 -0.00053 0.00155
Pb9 0.00023 0.00191 -0.00149
Pb10 0.00530 -0.00036 -0.00196
Pb11 -0.00164 0.00055 0.00140
Pb12 0.00476 -0.00177 0.00346

O9 moved by -0.01499 0.00002 -0.00039; energy -186719.444766
Li1 0.00023 0.00044 -0.00126
Li2 -0.00017 -0.00013 -0.00016
Li3 0.00106 0.00547 0.00540
Li4 0.00001 0.00054 -0.00001
Li5 -0.00011 0.00197 0.00446
Li6 0.00020 0.00073 0.00006
Li7 -0.00113 -0.00451 0.00546
Li8 -0.00024 -0.00028 -0.00048
O1 -0.00123 0.00168 -0.00300
O2 0.00327 0.00031 -0.00253
O3 -0.00017 0.00069 0.00034
O4 -0.00020 0.00134 0.00173
O5 -0.00010 0.00104 0.00122
O6 0.00041 -0.00035 0.00144
O7 -0.00137 0.00104 -0.00078
O8 0.00084 -0.00102 0.00179
O9 0.29235 -0.41798 -0.06763
O10 -0.00599 -0.00094 -0.00141
O11 0.00099 0.00509 -0.00548
O12 -0.00005 -0.00109 0.00083
O13 -0.00084 -0.00045 -0.00070
O14 -0.00012 -0.00045 0.00012
O15 -0.00048 -0.00072 0.00127
O16 -0.00018 -0.00102 0.00155
O17 0.00038 0.00099 -0.00190
O18 0.00031 0.00241 0.00364
O19 -0.00011 0.00083 -0.00014
O20 -0.00144 0.00129 -0.00097
O21 -0.00030 -0.00117 0.00121
O22 -0.00007 0.00027 0.00095
O23 -0.00010 0.00053 0.00038
O24 -0.00090 0.00034 0.00086
O25 0.01343 -0.00739 0.00067
O26 -0.01373 0.00759 0.00033
O27 -0.28223 0.41638 0.06286
O28 0.00124 0.00342 -0.00107
O29 -0.00081 -0.00398 0.00291
O30 -0.00092 -0.00066 0.00166
O31 0.00044 -0.00055 0.00027
O32 0.00001 0.00042 0.00060
O33 0.00099 -0.00077 0.00035
O34 -0.00011 0.00263 0.00277
O35 -0.00261 -0.00240 -0.00292
O36 -0.00075 -0.00190 -0.00356
Xe1 -0.00003 -0.00003 0.00112
Xe2 0.00036 -0.00001 -0.00173
Xe3 -0.00019 0.00074 0.00012
Xe4 0.00044 0.00030 0.00013
Pb1 -0.00074 -0.00101 -0.00045
Pb2 -0.00166 -0.00061 -0.00128
Pb3 0.00086 -0.00605 -0.00071
Pb4 0.00232 0.00058 0.00155
Pb5 0.00181 0.00022 -0.00004
Pb6 0.00056 -0.00063 -0.00309
Pb7 -0.00042 -0.00160 -0.00141
Pb8 0.00218 -0.00042 -0.00184
Pb9 -0.00069 -0.00311 0.00201
Pb10 -0.00174 -0.00112 -0.00041
Pb11 -0.00147 0.00107 -0.00114
Pb12 -0.00125 0.00192 -0.00408

O9 moved by -0.00016 0.01500 0.00016; energy -186719.442033
Li1 0.00026 0.00031 -0.00158
Li2 -0.00017 -0.00019 -0.00036
Li3 0.00105 0.00934 0.00844
Li4 0.00001 0.00060 -0.00016
Li5 -0.00010 0.00353 0.00693
Li6 0.00018 0.00064 -0.00026
Li7 -0.00069 -0.00907 0.00959
Li8 -0.00022 -0.00020 -0.00079
O1 -0.00241 0.00299 -0.00487
O2 0.00438 0.00192 -0.00316
O3 -0.00023 0.00139 -0.00027
O4 -0.00039 0.00164 0.00218
O5 -0.00002 0.00091 0.00204
O6 0.00056 -0.00032 0.00213
O7 -0.00150 0.00070 -0.00053
O8 0.00134 -0.00078 0.00193
O9 0.41358 -0.64264 -0.10033
O10 -0.00950 0.00033 -0.00042
O11 0.00145 0.00649 -0.01099
O12 -0.00026 -0.00169 0.00177
O13 -0.00128 -0.00042 -0.00039
O14 -0.00032 -0.00049 0.00064
O15 -0.00034 -0.00086 0.00194
O16 -0.00030 0.00096 0.00180
O17 0.00072 0.00089 -0.00161
O18 0.00131 0.00379 0.00719
O19 0.00035 0.00229 -0.00120
O20 -0.00141 0.00223 -0.00133
O21 -0.00049 -0.00207 0.00195
O22 0.00001 0.00064 0.00160
O23 -0.00023 0.00057 0.00087
O24 -0.00110 0.00041 0.00153
O25 0.02315 -0.01166 0.00159
O26 -0.02281 0.01163 0.00057
O27 -0.40325 0.63794 0.09352
O28 0.00240 0.00498 -0.00126
O29 -0.00127 -0.00765 0.00485
O30 -0.00091 -0.00077 0.00248
O31 0.00076 -0.00072 0.00034
O32 0.00027 0.00051 0.00103
O33 0.00085 -0.00087 0.00094
O34 0.00288 0.00209 0.00233
O35 -0.00208 -0.00153 -0.00237
O36 -0.00149 -0.00317 -0.00687
Xe1 0.00041 -0.00026 -0.00006
Xe2 0.00036 0.00001 -0.00171
Xe3 -0.00018 0.00074 0.00004
Xe4 0.00046 0.00022 0.00008
Pb1 -0.00132 -0.00261 -0.00276
Pb2 -0.00171 -0.00096 -0.00176
Pb3 0.00140 -0.00890 -0.00171
Pb4 0.00485 0.00113 0.00309
Pb5 0.00177 0.00072 -0.00093
Pb6 0.00057 -0.00054 -0.00412
Pb7 -0.00040 -0.00177 -0.00239
Pb8 0.00214 -0.00037 -0.00293
Pb9 -0.00092 -0.00531 0.00313
Pb10 -0.00409 -0.00087 0.00036
Pb11 -0.00135 0.00154 -0.00224
Pb12 -0.00480 0.00263 -0.00754

O9 moved by 0.00016 -0.01500 -0.00016; energy -186719.441650
Li1 -0.00005 0.00040 0.00025
Li2 -0.00020 -0.00004 0.00051
Li3 -0.00126 -0.00831 -0.00665
Li4 -0.00002 0.00040 0.00059
Li5 -0.00028 -0.00428 -0.00570
Li6 0.00027 0.00086 0.00132
Li7 -0.00093 0.00825 -0.00561
Li8 -0.00033 -0.00047 0.00069
O1 0.00273 -0.00269 0.00247
O2 -0.00258 -0.00457 0.00029
O3 0.00006 -0.00213 0.00242
O4 0.00052 0.00023 -0.00025
O5 -0.00042 0.00154 -0.00172
O6 -0.00021 -0.00029 -0.00131
O7 -0.00076 0.00207 -0.00187
O8 0.00030 -0.00230 0.00265
O9 -0.46857 0.70619 0.11436
O10 0.00762 0.00141 0.00276
O11 -0.00038 -0.00181 0.00988
O12 -0.00020 0.00105 -0.00194
O13 0.00075 -0.00093 -0.00182
O14 0.00058 -0.00033 -0.00186
O15 -0.00096 -0.00031 -0.00126
O16 0.00186 -0.00110 0.00348
O17 -0.00182 0.00044 -0.00397
O18 -0.00305 -0.00166 -0.00818
O19 -0.00144 -0.00384 0.00254
O20 0.00067 -0.00082 0.00017
O21 0.00043 0.00199 -0.00166
O22 -0.00020 -0.00132 -0.00253
O23 0.00035 0.00041 -0.00114
O24 -0.00013 0.00020 -0.00180
O25 -0.01935 0.00983 -0.00199
O26 0.01775 -0.00824 -0.00066
O27 0.45905 -0.70124 -0.10755
O28 -0.00047 -0.00362 -0.00090
O29 0.00018 0.00821 -0.00423
O30 0.00000 -0.00058 -0.00016
O31 -0.00077 -0.00049 -0.00016
O32 -0.00090 -0.00007 -0.00111
O33 0.00150 -0.00049 -0.00186
O34 -0.00073 0.00068 0.00051
O35 0.00025 -0.00009 -0.00121
O36 0.00166 0.00226 0.00749
Xe1 -0.00028 0.00004 0.00067
Xe2 0.00034 -0.00009 -0.00174
Xe3 -0.00022 0.00074 0.00040
Xe4 0.00037 0.00051 0.00027
Pb1 0.00175 0.00029 0.00553
Pb2 -0.00113 0.00078 0.00079
Pb3 -0.00173 0.00560 0.00244
Pb4 -0.00747 0.00029 -0.00354
Pb5 0.00177 -0.00101 0.00277
Pb6 0.00054 -0.00093 0.00079
Pb7 -0.00047 -0.00092 0.00237
Pb8 0.00193 -0.00056 0.00247
Pb9 0.00041 0.00384 -0.00245
Pb10 0.00732 -0.00055 -0.00270
Pb11 -0.00175 0.00009 0.00233
Pb12 0.00810 -0.00252 0.00620

O9 moved by -0.00046 -0.00163 0.01490; energy -186719.446846
Li1 0.00009 0.00034 -0.00065
Li2 -0.00018 -0.00012 0.00005
Li3 -0.00014 0.00101 0.00092
Li4 0.00000 0.00049 0.00020
Li5 -0.00011 0.00033 0.00203
Li6 0.00022 0.00073 0.00050
Li7 -0.00084 0.00009 0.00190
Li8 -0.00027 -0.00034 -0.00008
O1 0.00036 -0.00008 -0.00085
O2 0.00088 -0.00134 -0.00144
O3 -0.00008 -0.00031 0.00106
O4 0.00005 0.00095 0.00101
O5 -0.00021 0.00118 0.00028
O6 0.00021 -0.00030 0.00050
O7 -0.00100 0.00123 -0.00103
O8 0.00111 -0.00170 0.00256
O9 0.03406 -0.04822 -0.01813
O10 -0.00143 0.00134 0.00179
O11 -0.00025 0.00236 0.00196
O12 -0.00031 -0.00054 0.00003
O13 -0.00030 -0.00072 -0.00119
O14 0.00012 -0.00040 -0.00054
O15 -0.00064 -0.00061 0.00039
O16 0.00037 -0.00007 0.00219
O17 -0.00011 0.00081 -0.00231
O18 -0.00075 0.00119 -0.00017
O19 -0.00052 -0.00063 0.00071
O20 -0.00021 0.00077 -0.00058
O21 0.00001 -0.00013 0.00027
O22 -0.00009 -0.00031 -0.00036
O23 0.00005 0.00047 -0.00006
O24 -0.00065 0.00032 -0.00004
O25 0.00301 -0.00166 -0.00003
O26 -0.00364 0.00240 0.00004
O27 -0.03074 0.04714 0.00946
O28 0.00103 0.00072 -0.00088
O29 -0.00059 -0.00007 0.00053
O30 -0.00036 -0.00073 0.00135
O31 0.00003 -0.00063 0.00004
O32 -0.00029 0.00025 0.00003
O33 0.00117 -0.00070 -0.00042
O34 0.00067 0.00124 0.00150
O35 -0.00092 -0.00085 -0.00175
O36 0.00001 -0.00061 0.00004
Xe1 -0.00118 0.00022 0.00324
Xe2 0.00035 -0.00004 -0.00173
Xe3 -0.00021 0.00074 0.00020
Xe4 0.00042 0.00035 0.00016
Pb1 0.00022 -0.00147 0.00096
Pb2 -0.00144 -0.00013 -0.00056
Pb3 -0.00012 -0.00155 0.00031
Pb4 -0.00083 0.00033 -0.00033
Pb5 0.00173 0.00001 0.00085
Pb6 0.00055 -0.00068 -0.00180
Pb7 -0.00043 -0.00139 -0.00016
Pb8 0.00205 -0.00045 -0.00038
Pb9 -0.00034 -0.00067 0.00048
Pb10 0.00121 -0.00092 -0.00105
Pb11 -0.00151 0.00101 -0.00009
Pb12 0.00074 0.00035 -0.00105

O9 moved by 0.00046 0.00163 -0.01490; energy -186719.446837
Li1 0.00009 0.00037 -0.00059
Li2 -0.00018 -0.00011 0.00014
Li3 -0.00023 -0.00070 0.00004
Li4 0.00000 0.00050 0.00027
Li5 -0.00029 -0.00139 -0.00117
Li6 0.00023 0.00078 0.00062
Li7 -0.00061 -0.00010 0.00138
Li8 -0.00029 -0.00033 0.00004
O1 0.00023 0.00007 -0.00118
O2 0.00053 -0.00170 -0.00124
O3 -0.00008 -0.00056 0.00119
O4 0.00012 0.00087 0.00082
O5 -0.00024 0.00130 -0.00012
O6 0.00010 -0.00031 0.00017
O7 -0.00121 0.00152 -0.00133
O8 0.00058 -0.00140 0.00202
O9 -0.03113 0.04403 0.01693
O10 0.00006 0.00038 0.00053
O11 0.00118 0.00214 -0.00257
O12 -0.00014 0.00002 -0.00038
O13 -0.00013 -0.00067 -0.00113
O14 0.00019 -0.00041 -0.00080
O15 -0.00070 -0.00054 0.00014
O16 0.00109 -0.00027 0.00291
O17 -0.00085 0.00061 -0.00314
O18 -0.00107 0.00083 -0.00125
O19 -0.00066 -0.00116 0.00075
O20 -0.00049 0.00055 -0.00054
O21 -0.00004 0.00026 -0.00017
O22 -0.00010 -0.00044 -0.00075
O23 0.00011 0.00050 -0.00029
O24 -0.00052 0.00029 -0.00037
O25 -0.00027 0.00036 -0.00042
O26 -0.00050 0.00037 -0.00018
O27 0.02853 -0.04268 -0.00802
O28 0.00076 0.00028 -0.00119
O29 -0.00037 0.00139 -0.00045
O30 -0.00051 -0.00061 0.00088
O31 -0.00012 -0.00058 0.00010
O32 -0.00040 0.00017 -0.00021
O33 0.00122 -0.00065 -0.00063
O34 0.00104 0.00130 0.00109
O35 -0.00057 -0.00054 -0.00157
O36 0.00022 -0.00015 0.00095
Xe1 0.00123 -0.00042 -0.00249
Xe2 0.00035 -0.00004 -0.00173
Xe3 -0.00019 0.00074 0.00026
Xe4 0.00041 0.00039 0.00019
Pb1 0.00039 -0.00081 0.00217
Pb2 -0.00138 0.00001 -0.00028
Pb3 -0.00044 -0.00109 0.00063
Pb4 -0.00245 0.00099 -0.00046
Pb5 0.00179 -0.00037 0.00117
Pb6 0.00055 -0.00080 -0.00130
Pb7 -0.00044 -0.00127 0.00036
Pb8 0.00201 -0.00050 0.00018
Pb9 -0.00011 -0.00039 -0.00005
Pb10 0.00262 -0.00052 -0.00135
Pb11 -0.00160 0.00060 0.00042
Pb12 0.00268 -0.00016 0.00087

O10 moved by 0.01499 -0.00002 0.00039; energy -186719.445659
Li1 -0.00234 0.00051 -0.00024
Li2 0.00006 0.00005 0.00049
Li3 0.02345 -0.01468 0.00725
Li4 -0.00002 0.00045 0.00034
Li5 0.00903 -0.00111 -0.00430
Li6 0.00032 0.00088 0.00087
Li7 -0.00121 0.00058 0.00023
Li8 -0.00025 -0.00044 0.00019
O1 -0.00033 -0.00141 -0.00088
O2 0.00453 -0.01724 -0.00052
O3 -0.00027 -0.00034 0.00067
O4 -0.00071 0.00069 0.00081
O5 -0.00187 0.00168 -0.00099
O6 0.00011 -0.00047 -0.00023
O7 -0.00121 0.00172 -0.00139
O8 0.00091 -0.00188 0.00263
O9 0.00356 -0.00588 -0.00064
O10 -0.16981 0.03197 -0.02130
O11 0.00511 0.00673 0.00040
O12 0.00632 0.00303 -0.01839
O13 -0.00246 0.00088 -0.00068
O14 0.00008 -0.00041 -0.00105
O15 -0.00058 -0.00069 0.00037
O16 0.00189 0.00054 0.00411
O17 -0.00183 0.00022 -0.00411
O18 -0.00037 0.00092 0.00008
O19 0.00053 -0.00127 0.00145
O20 0.00205 0.00276 0.00091
O21 0.00004 -0.00032 0.00072
O22 0.00082 -0.00083 -0.00069
O23 0.00457 0.00053 -0.00041
O24 -0.00052 0.00016 -0.00073
O25 0.00466 -0.00273 0.00028
O26 -0.00554 0.00358 -0.00069
O27 -0.00180 0.00763 0.00292
O28 0.01522 -0.00215 -0.00158
O29 -0.00455 -0.00112 0.00137
O30 0.00451 -0.00191 0.01442
O31 0.00144 -0.00031 -0.00012
O32 -0.00018 0.00017 -0.00028
O33 0.00138 -0.00036 -0.00118
O34 0.00311 0.00223 0.00227
O35 -0.00228 -0.00207 -0.00321
O36 -0.00003 -0.00050 -0.00020
Xe1 0.00006 -0.00010 0.00031
Xe2 0.00035 -0.00005 -0.00171
Xe3 -0.00022 0.00074 0.00028
Xe4 0.00041 0.00038 0.00022
Pb1 0.01851 0.01796 0.02628
Pb2 -0.00174 0.00041 0.00055
Pb3 -0.00714 0.00439 0.00228
Pb4 0.00008 -0.00097 -0.00075
Pb5 0.00119 -0.00539 0.00701
Pb6 0.00035 -0.00092 -0.00067
Pb7 -0.00048 -0.00121 0.00085
Pb8 0.00235 0.00006 0.00033
Pb9 0.00335 0.00124 -0.00194
Pb10 0.00053 -0.00057 -0.00195
Pb11 -0.00113 0.00329 -0.00327
Pb12 0.08801 -0.02906 -0.00694

O10 moved by -0.01499 0.00002 -0.00039; energy -186719.445652
Li1 0.00254 0.00016 -0.00100
Li2 -0.00042 -0.00029 -0.00029
Li3 -0.02240 0.01349 -0.00515
Li4 0.00002 0.00055 0.00012
Li5 -0.00781 0.00087 0.00427
Li6 0.00013 0.00061 0.00024
Li7 -0.00028 -0.00056 0.00304
Li8 -0.00031 -0.00023 -0.00023
O1 0.00092 0.00140 -0.00112
O2 -0.00337 0.01428 -0.00211
O3 0.00011 -0.00053 0.00157
O4 0.00088 0.00108 0.00092
O5 0.00142 0.00078 0.00115
O6 0.00021 -0.00013 0.00089
O7 -0.00100 0.00104 -0.00099
O8 0.00072 -0.00122 0.00193
O9 -0.00698 0.01121 0.00237
O10 0.17210 -0.03233 0.02293
O11 -0.00427 -0.00229 -0.00079
O12 -0.00694 -0.00354 0.01807
O13 0.00203 -0.00231 -0.00164
O14 0.00023 -0.00041 -0.00030
O15 -0.00075 -0.00046 0.00016
O16 -0.00050 -0.00090 0.00090
O17 0.00096 0.00123 -0.00123
O18 -0.00151 0.00106 -0.00168
O19 -0.00171 -0.00052 0.00001
O20 -0.00257 -0.00135 -0.00210
O21 -0.00005 0.00046 -0.00062
O22 -0.00102 0.00009 -0.00044
O23 -0.00443 0.00043 0.00009
O24 -0.00067 0.00046 0.00031
O25 -0.00241 0.00170 -0.00074
O26 0.00190 -0.00105 0.00050
O27 0.00584 -0.01263 -0.00433
O28 -0.01300 0.00327 -0.00039
O29 0.00354 0.00239 -0.00127
O30 -0.00533 0.00054 -0.01243
O31 -0.00154 -0.00092 0.00026
O32 -0.00051 0.00024 0.00010
O33 0.00100 -0.00099 0.00014
O34 -0.00149 0.00024 0.00025
O35 0.00088 0.00076 -0.00003
O36 0.00031 -0.00020 0.00139
Xe1 0.00005 -0.00013 0.00032
Xe2 0.00035 -0.00003 -0.00174
Xe3 -0.00019 0.00074 0.00018
Xe4 0.00042 0.00036 0.00013
Pb1 -0.01759 -0.02006 -0.02277
Pb2 -0.00109 -0.00052 -0.00140
Pb3 0.00658 -0.00697 -0.00131
Pb4 -0.00334 0.00235 -0.00004
Pb5 0.00233 0.00511 -0.00509
Pb6 0.00076 -0.00057 -0.00244
Pb7 -0.00040 -0.00144 -0.00066
Pb8 0.00172 -0.00101 -0.00053
Pb9 -0.00380 -0.00235 0.00244
Pb10 0.00330 -0.00088 -0.00043
Pb11 -0.00197 -0.00165 0.00354
Pb12 -0.09160 0.03155 0.00715

O10 moved by -0.00016 0.01500 0.00016; energy -186719.446039
Li1 0.00044 -0.00028 -0.00100
Li2 -0.00021 -0.00031 -0.00029
Li3 -0.01551 0.02161 -0.00707
Li4 0.00001 0.00038 0.00028
Li5 0.00360 0.01120 -0.00103
Li6 0.00020 0.00053 0.00006
Li7 -0.00108 -0.00236 0.00270
Li8 -0.00028 -0.00038 -0.00023
O1 -0.00046 0.00522 0.00016
O2 -0.01802 0.02109 -0.00107
O3 0.00000 0.00186 0.00036
O4 0.00025 -0.00093 -0.00079
O5 0.00005 0.00061 0.00113
O6 0.00047 -0.00017 0.00113
O7 -0.00105 0.00109 -0.00105
O8 0.00077 -0.00125 0.00206
O9 0.00007 0.00213 0.00136
O10 0.03366 -0.11945 -0.04237
O11 0.00478 0.01097 -0.00447
O12 -0.00290 -0.00907 0.00357
O13 -0.00019 -0.00165 -0.00335
O14 0.00008 -0.00038 -0.00052
O15 -0.00056 -0.00069 0.00031
O16 -0.00078 -0.00089 0.00057
O17 0.00126 0.00131 -0.00088
O18 -0.00152 0.00078 -0.00206
O19 -0.00053 0.00712 0.00082
O20 0.01113 0.01195 -0.00123
O21 -0.00066 0.00118 0.00011
O22 -0.00003 0.00031 0.00157
O23 -0.00084 0.00019 0.00119
O24 -0.00088 0.00054 0.00045
O25 -0.00334 0.00194 -0.00011
O26 0.00241 -0.00128 -0.00145
O27 0.00157 -0.00083 0.00063
O28 -0.00363 -0.01234 -0.00396
O29 -0.00343 0.00150 0.00074
O30 0.00074 -0.00795 0.00090
O31 -0.00003 -0.00249 -0.00148
O32 -0.00033 0.00051 0.00023
O33 0.00099 -0.00082 -0.00037
O34 -0.00103 -0.00029 -0.00020
O35 0.00085 0.00056 -0.00030
O36 0.00034 -0.00005 0.00169
Xe1 0.00005 -0.00014 0.00032
Xe2 0.00036 -0.00003 -0.00174
Xe3 -0.00019 0.00074 0.00018
Xe4 0.00042 0.00035 0.00007
Pb1 0.00366 0.05516 0.05274
Pb2 -0.00240 -0.00121 -0.00144
Pb3 0.00233 -0.00231 -0.00180
Pb4 -0.00017 -0.00849 0.00349
Pb5 0.00061 0.00388 -0.00110
Pb6 0.00062 -0.00044 -0.00246
Pb7 -0.00043 -0.00160 -0.00070
Pb8 0.00295 -0.00148 -0.00151
Pb9 -0.00146 -0.00908 0.00550
Pb10 0.00069 -0.00650 0.00083
Pb11 -0.00004 0.00367 -0.00043
Pb12 -0.01340 0.02681 0.00135

O10 moved by 0.00016 -0.01500 -0.00016; energy -186719.446004
Li1 -0.00025 0.00096 -0.00024
Li2 -0.00016 0.00007 0.00049
Li3 0.01606 -0.02181 0.00856
Li4 -0.00001 0.00062 0.00020
Li5 -0.00362 -0.01220 0.00165
Li6 0.00026 0.00097 0.00107
Li7 -0.00041 0.00242 0.00051
Li8 -0.00028 -0.00028 0.00021
O1 0.00106 -0.00527 -0.00215
O2 0.01983 -0.02470 -0.00157
O3 -0.00017 -0.00274 0.00186
O4 -0.00010 0.00290 0.00273
O5 -0.00050 0.00186 -0.00098
O6 -0.00015 -0.00043 -0.00049
O7 -0.00116 0.00168 -0.00133
O8 0.00086 -0.00186 0.00250
O9 -0.00336 0.00300 0.00035
O10 -0.03593 0.12426 0.04795
O11 -0.00381 -0.00653 0.00409
O12 0.00241 0.00862 -0.00385
O13 -0.00024 0.00024 0.00099
O14 0.00023 -0.00042 -0.00084
O15 -0.00078 -0.00047 0.00020
O16 0.00220 0.00056 0.00449
O17 -0.00218 0.00012 -0.00451
O18 -0.00036 0.00120 0.00049
O19 -0.00064 -0.00901 0.00068
O20 -0.01205 -0.01082 0.00009
O21 0.00065 -0.00103 -0.00004
O22 -0.00015 -0.00105 -0.00275
O23 0.00100 0.00078 -0.00152
O24 -0.00029 0.00008 -0.00089
O25 0.00565 -0.00302 -0.00036
O26 -0.00612 0.00386 0.00128
O27 0.00236 -0.00398 -0.00200
O28 0.00541 0.01357 0.00195
O29 0.00228 -0.00011 -0.00069
O30 -0.00155 0.00662 0.00141
O31 -0.00007 0.00124 0.00158
O32 -0.00036 -0.00010 -0.00043
O33 0.00139 -0.00053 -0.00070
O34 0.00272 0.00279 0.00275
O35 -0.00230 -0.00191 -0.00299
O36 -0.00007 -0.00065 -0.00052
Xe1 0.00006 -0.00009 0.00030
Xe2 0.00034 -0.00005 -0.00171
Xe3 -0.00022 0.00074 0.00028
Xe4 0.00041 0.00039 0.00028
Pb1 -0.00330 -0.05962 -0.05342
Pb2 -0.00039 0.00109 0.00064
Pb3 -0.00293 -0.00038 0.00279
Pb4 -0.00314 0.00972 -0.00421
Pb5 0.00290 -0.00417 0.00312
Pb6 0.00048 -0.00104 -0.00062
Pb7 -0.00045 -0.00105 0.00091
Pb8 0.00108 0.00051 0.00136
Pb9 0.00102 0.00810 -0.00510
Pb10 0.00318 0.00508 -0.00315
Pb11 -0.00305 -0.00199 0.00075
Pb12 0.01669 -0.02675 -0.00157

O10 moved by -0.00046 -0.00163 0.01490; energy -186719.445952
Li1 0.00034 -0.00314 0.00004
Li2 -0.00027 -0.00160 -0.00061
Li3 0.01273 -0.01180 0.01659
Li4 0.00001 0.00123 0.00009
Li5 -0.00602 -0.00372 0.01558
Li6 0.00019 -0.00055 -0.00042
Li7 -0.00091 -0.00089 0.00367
Li8 -0.00028 0.00046 -0.00053
O1 0.00087 0.00006 -0.00301
O2 -0.00198 -0.00084 -0.01003
O3 -0.00001 -0.00060 -0.00019
O4 0.00069 0.00057 -0.00209
O5 0.00028 0.00043 0.00337
O6 0.00055 0.00069 0.00106
O7 -0.00115 0.00116 -0.00101
O8 0.00084 -0.00134 0.00212
O9 0.00047 0.00134 0.00140
O10 -0.01791 -0.02832 -0.13662
O11 -0.00064 0.00112 -0.00437
O12 -0.01369 -0.00346 0.01733
O13 0.00038 -0.00568 -0.00298
O14 0.00023 -0.00086 -0.00060
O15 -0.00042 -0.00138 0.00108
O16 -0.00143 -0.00120 -0.00024
O17 0.00197 0.00159 -0.00012
O18 -0.00082 0.00078 -0.00066
O19 0.00002 -0.00065 -0.00097
O20 0.00443 0.00435 -0.00664
O21 -0.00020 0.00050 -0.00157
O22 0.00009 0.00109 -0.00251
O23 -0.00135 0.00028 0.00424
O24 -0.00097 0.00123 0.00037
O25 0.01168 -0.00721 0.00164
O26 -0.01475 0.00731 0.00383
O27 0.00299 0.00123 0.00173
O28 0.00281 -0.00445 -0.00660
O29 0.00416 0.00242 -0.00417
O30 0.01515 -0.00321 0.01388
O31 -0.00042 -0.00488 -0.00154
O32 -0.00055 -0.00031 -0.00017
O33 0.00080 -0.00155 0.00060
O34 -0.00217 -0.00115 -0.00105
O35 0.00179 0.00106 0.00048
O36 0.00006 -0.00046 0.00049
Xe1 0.00005 -0.00014 0.00036
Xe2 0.00036 -0.00003 -0.00176
Xe3 -0.00018 0.00075 0.00014
Xe4 0.00044 0.00033 0.00013
Pb1 0.00479 0.03859 0.08495
Pb2 -0.00151 -0.00062 -0.00023
Pb3 -0.00196 -0.00051 0.00418
Pb4 -0.00243 0.00520 0.00583
Pb5 0.00063 0.00874 -0.00671
Pb6 0.00071 -0.00016 -0.00412
Pb7 -0.00044 -0.00166 -0.00122
Pb8 0.00208 -0.00106 0.00021
Pb9 -0.00023 0.00081 0.00347
Pb10 0.00202 0.00135 0.00329
Pb11 0.00011 0.00858 -0.00588
Pb12 -0.00206 0.00018 0.01653

O10 moved by 0.00046 0.00163 -0.01490; energy -186719.445907
Li1 -0.00016 0.00387 -0.00128
Li2 -0.00009 0.00138 0.00082
Li3 -0.01225 0.01139 -0.01558
Li4 -0.00001 -0.00025 0.00039
Li5 0.00612 0.00282 -0.01493
Li6 0.00026 0.00207 0.00156
Li7 -0.00058 0.00095 -0.00044
Li8 -0.00028 -0.00114 0.00050
O1 -0.00026 -0.00008 0.00105
O2 0.00327 -0.00213 0.00745
O3 -0.00015 -0.00029 0.00246
O4 -0.00054 0.00137 0.00408
O5 -0.00074 0.00205 -0.00327
O6 -0.00024 -0.00130 -0.00041
O7 -0.00107 0.00161 -0.00137
O8 0.00080 -0.00177 0.00244
O9 -0.00375 0.00380 0.00032
O10 0.01533 0.03453 0.14304
O11 0.00150 0.00324 0.00408
O12 0.01363 0.00303 -0.01811
O13 -0.00080 0.00432 0.00065
O14 0.00008 0.00005 -0.00076
O15 -0.00092 0.00024 -0.00058
O16 0.00284 0.00086 0.00529
O17 -0.00287 -0.00015 -0.00526
O18 -0.00103 0.00121 -0.00083
O19 -0.00121 -0.00116 0.00247
O20 -0.00512 -0.00305 0.00558
O21 0.00019 -0.00034 0.00166
O22 -0.00029 -0.00185 0.00140
O23 0.00152 0.00068 -0.00464
O24 -0.00020 -0.00063 -0.00081
O25 -0.00897 0.00588 -0.00198
O26 0.01056 -0.00452 -0.00387
O27 0.00099 -0.00599 -0.00306
O28 -0.00109 0.00546 0.00459
O29 -0.00513 -0.00104 0.00425
O30 -0.01642 0.00192 -0.01198
O31 0.00032 0.00371 0.00169
O32 -0.00015 0.00073 -0.00002
O33 0.00158 0.00021 -0.00167
O34 0.00383 0.00364 0.00359
O35 -0.00322 -0.00241 -0.00375
O36 0.00020 -0.00027 0.00060
Xe1 0.00006 -0.00008 0.00027
Xe2 0.00034 -0.00005 -0.00169
Xe3 -0.00023 0.00073 0.00032
Xe4 0.00039 0.00041 0.00022
Pb1 -0.00454 -0.04499 -0.08570
Pb2 -0.00129 0.00050 -0.00061
Pb3 0.00139 -0.00204 -0.00325
Pb4 -0.00089 -0.00388 -0.00671
Pb5 0.00290 -0.00916 0.00881
Pb6 0.00039 -0.00133 0.00107
Pb7 -0.00044 -0.00099 0.00145
Pb8 0.00197 0.00010 -0.00039
Pb9 -0.00022 -0.00183 -0.00304
Pb10 0.00185 -0.00280 -0.00576
Pb11 -0.00323 -0.00702 0.00628
Pb12 0.00606 -0.00025 -0.01678

O11 moved by 0.01499 -0.00002 0.00039; energy -186719.445841
Li1 0.00021 0.00074 -0.00060
Li2 -0.00019 -0.00035 0.00019
Li3 0.00028 0.00015 0.00058
Li4 0.00013 0.00159 -0.00098
Li5 0.00863 0.00230 0.00063
Li6 0.00019 0.00098 0.00072
Li7 0.00976 -0.00049 0.00169
Li8 -0.00036 -0.00114 0.00124
O1 0.01380 -0.02340 -0.01349
O2 -0.00239 -0.00143 -0.00058
O3 -0.00960 -0.00294 0.00274
O4 0.00014 0.00060 0.00060
O5 -0.00036 0.00234 0.00125
O6 0.00000 -0.00038 0.00032
O7 -0.00106 0.00127 -0.00112
O8 0.00077 -0.00143 0.00214
O9 -0.00201 0.00323 0.00023
O10 0.00410 0.00508 0.00062
O11 -0.14762 -0.01613 0.02285
O12 -0.00201 0.00046 0.00026
O13 0.00617 0.00425 0.01043
O14 0.00006 -0.00066 -0.00056
O15 -0.00228 -0.00059 0.00030
O16 0.00049 -0.00038 0.00212
O17 -0.00017 0.00081 -0.00241
O18 -0.00105 0.00103 -0.00110
O19 0.00056 0.01611 0.00341
O20 0.00325 0.00132 0.00097
O21 -0.00010 -0.00180 0.00182
O22 -0.00034 -0.00078 -0.00148
O23 -0.00009 -0.00104 -0.00084
O24 -0.00049 0.00026 -0.00025
O25 -0.00053 0.00041 -0.00038
O26 0.00000 0.00026 -0.00016
O27 0.00247 -0.00304 -0.00051
O28 0.00034 -0.00067 -0.00153
O29 0.03504 -0.00347 0.00213
O30 0.00100 -0.00116 0.00048
O31 0.00255 -0.00589 -0.01220
O32 -0.00073 0.00072 -0.00001
O33 0.00335 -0.00075 0.00006
O34 0.00112 0.00116 0.00120
O35 -0.00079 -0.00059 -0.00125
O36 0.00022 -0.00031 0.00084
Xe1 0.00005 -0.00013 0.00033
Xe2 0.00035 -0.00004 -0.00174
Xe3 -0.00020 0.00073 0.00023
Xe4 0.00041 0.00037 0.00009
Pb1 -0.00029 -0.00234 0.00153
Pb2 -0.00183 0.00038 -0.00057
Pb3 0.00066 -0.00766 0.00480
Pb4 0.02880 -0.01463 0.01070
Pb5 0.01089 -0.00019 0.00027
Pb6 0.00069 -0.00053 -0.00220
Pb7 -0.00041 -0.00129 -0.00003
Pb8 0.00143 -0.00040 0.00023
Pb9 -0.00397 0.00691 -0.00194
Pb10 0.05823 0.03561 -0.03083
Pb11 -0.01204 0.00032 0.00051
Pb12 -0.00522 0.00662 -0.00189

O11 moved by -0.01499 0.00002 -0.00039; energy -186719.445827
Li1 -0.00002 -0.00003 -0.00064
Li2 -0.00017 0.00012 0.00001
Li3 -0.00069 0.00004 0.00029
Li4 -0.00013 -0.00062 0.00146
Li5 -0.00901 -0.00314 0.00018
Li6 0.00026 0.00053 0.00040
Li7 -0.01125 0.00050 0.00153
Li8 -0.00020 0.00046 -0.00127
O1 -0.01326 0.02386 0.01192
O2 0.00377 -0.00162 -0.00210
O3 0.00949 0.00191 -0.00035
O4 0.00005 0.00119 0.00120
O5 -0.00009 0.00011 -0.00113
O6 0.00031 -0.00023 0.00033
O7 -0.00115 0.00151 -0.00127
O8 0.00086 -0.00167 0.00242
O9 -0.00132 0.00197 0.00144
O10 -0.00534 -0.00339 0.00177
O11 0.14912 0.01463 -0.01851
O12 0.00158 -0.00095 -0.00060
O13 -0.00658 -0.00580 -0.01309
O14 0.00027 -0.00015 -0.00078
O15 0.00094 -0.00055 0.00018
O16 0.00095 0.00004 0.00295
O17 -0.00077 0.00061 -0.00300
O18 -0.00081 0.00095 -0.00043
O19 -0.00181 -0.01783 -0.00186
O20 -0.00394 -0.00002 -0.00210
O21 0.00003 0.00180 -0.00163
O22 0.00012 0.00001 0.00033
O23 0.00024 0.00201 0.00047
O24 -0.00069 0.00035 -0.00018
O25 0.00294 -0.00153 -0.00010
O26 -0.00382 0.00236 0.00000
O27 0.00151 -0.00181 -0.00088
O28 0.00144 0.00165 -0.00053
O29 -0.03568 0.00475 -0.00207
O30 -0.00187 -0.00020 0.00174
O31 -0.00272 0.00463 0.01223
O32 0.00002 -0.00031 -0.00018
O33 -0.00098 -0.00058 -0.00114
O34 0.00056 0.00135 0.00136
O35 -0.00065 -0.00076 -0.00204
O36 0.00004 -0.00041 0.00026
Xe1 0.00006 -0.00010 0.00030
Xe2 0.00035 -0.00004 -0.00171
Xe3 -0.00020 0.00074 0.00023
Xe4 0.00042 0.00037 0.00026
Pb1 0.00089 0.00008 0.00168
Pb2 -0.00096 -0.00043 -0.00033
Pb3 -0.00125 0.00511 -0.00379
Pb4 -0.03643 0.01829 -0.01363
Pb5 -0.00743 -0.00015 0.00173
Pb6 0.00042 -0.00095 -0.00086
Pb7 -0.00046 -0.00136 0.00024
Pb8 0.00263 -0.00055 -0.00040
Pb9 0.00357 -0.00800 0.00235
Pb10 -0.05090 -0.03379 0.02570
Pb11 0.00900 0.00131 -0.00013
Pb12 0.00873 -0.00633 0.00172

O11 moved by -0.00016 0.01500 0.00016; energy -186719.445700
Li1 0.00087 -0.00139 -0.00123
Li2 -0.00034 -0.00098 -0.00010
Li3 -0.00023 -0.00254 0.00099
Li4 0.00023 0.00170 0.00030
Li5 0.00327 0.03149 0.00536
Li6 0.00024 0.00006 0.00059
Li7 -0.00171 0.01738 0.00701
Li8 -0.00034 0.00064 -0.00001
O1 -0.01450 0.01063 0.00770
O2 0.00040 0.00221 -0.00245
O3 -0.00344 0.01560 -0.01707
O4 -0.00110 0.00445 0.00159
O5 0.00021 0.00145 0.00100
O6 0.00017 0.00027 0.00027
O7 -0.00111 0.00146 -0.00123
O8 0.00082 -0.00164 0.00232
O9 -0.00440 0.00657 0.00132
O10 0.00380 0.00956 0.00119
O11 -0.01428 -0.16831 0.03202
O12 0.00111 0.00656 0.00460
O13 0.00255 -0.00396 0.00263
O14 -0.00136 -0.00024 -0.00263
O15 -0.00077 -0.00120 0.00056
O16 0.00147 0.00028 0.00382
O17 -0.00140 0.00037 -0.00374
O18 -0.00070 0.00116 -0.00013
O19 0.00586 0.01503 0.00363
O20 0.00125 0.00453 -0.00202
O21 -0.00123 -0.00115 0.00055
O22 0.00126 0.00242 -0.00046
O23 -0.00053 0.00072 0.00046
O24 -0.00044 0.00109 -0.00070
O25 0.00179 -0.00085 -0.00032
O26 -0.00242 0.00165 0.00004
O27 0.00497 -0.00557 -0.00258
O28 -0.00134 0.00628 -0.00165
O29 0.00038 -0.00538 0.00129
O30 -0.00022 0.00033 0.00194
O31 -0.00243 -0.00524 0.00282
O32 0.00185 -0.00017 -0.00157
O33 0.00121 -0.00137 0.00037
O34 0.00166 0.00224 0.00212
O35 -0.00147 -0.00148 -0.00250
O36 -0.00004 -0.00054 0.00000
Xe1 0.00006 -0.00011 0.00031
Xe2 0.00034 -0.00005 -0.00172
Xe3 -0.00020 0.00075 0.00026
Xe4 0.00040 0.00038 0.00020
Pb1 -0.00268 -0.01110 0.00033
Pb2 -0.00175 -0.00657 0.00707
Pb3 0.00017 -0.01243 0.00163
Pb4 -0.02880 0.03917 -0.01393
Pb5 0.00249 0.00036 -0.00699
Pb6 0.00061 -0.00062 -0.00185
Pb7 -0.00059 -0.00176 0.00096
Pb8 0.00086 -0.00091 -0.00052
Pb9 0.00003 -0.00595 0.00005
Pb10 0.04632 0.05530 -0.03208
Pb11 -0.00194 0.00081 -0.00163
Pb12 0.00508 -0.00140 0.00177

O11 moved by 0.00016 -0.01500 -0.00016; energy -186719.445620
Li1 -0.00070 0.00210 0.00001
Li2 -0.00002 0.00074 0.00031
Li3 -0.00016 0.00278 -0.00013
Li4 -0.00023 -0.00068 0.00017
Li5 -0.00411 -0.03659 -0.00498
Li6 0.00021 0.00144 0.00053
Li7 0.00023 -0.01649 -0.00285
Li8 -0.00022 -0.00129 -0.00003
O1 0.01492 -0.01069 -0.00956
O2 0.00096 -0.00528 -0.00019
O3 0.00318 -0.01616 0.01891
O4 0.00125 -0.00262 0.00022
O5 -0.00067 0.00105 -0.00086
O6 0.00015 -0.00088 0.00038
O7 -0.00110 0.00131 -0.00117
O8 0.00081 -0.00146 0.00224
O9 0.00110 -0.00145 0.00033
O10 -0.00515 -0.00787 0.00120
O11 0.01484 0.17464 -0.03095
O12 -0.00158 -0.00710 -0.00505
O13 -0.00292 0.00265 -0.00488
O14 0.00164 -0.00058 0.00126
O15 -0.00057 0.00005 -0.00003
O16 -0.00005 -0.00062 0.00123
O17 0.00047 0.00105 -0.00167
O18 -0.00117 0.00083 -0.00141
O19 -0.00689 -0.01662 -0.00204
O20 -0.00190 -0.00323 0.00092
O21 0.00117 0.00122 -0.00041
O22 -0.00143 -0.00317 -0.00068
O23 0.00070 0.00028 -0.00082
O24 -0.00074 -0.00047 0.00025
O25 0.00065 -0.00029 -0.00014
O26 -0.00143 0.00099 -0.00019
O27 -0.00103 0.00076 0.00127
O28 0.00317 -0.00537 -0.00039
O29 -0.00134 0.00680 -0.00125
O30 -0.00066 -0.00164 0.00024
O31 0.00229 0.00408 -0.00263
O32 -0.00251 0.00058 0.00137
O33 0.00117 0.00002 -0.00140
O34 -0.00001 0.00024 0.00041
O35 0.00003 0.00014 -0.00077
O36 0.00030 -0.00018 0.00110
Xe1 0.00005 -0.00011 0.00032
Xe2 0.00036 -0.00004 -0.00173
Xe3 -0.00020 0.00073 0.00020
Xe4 0.00043 0.00036 0.00015
Pb1 0.00334 0.00885 0.00287
Pb2 -0.00108 0.00644 -0.00785
Pb3 -0.00076 0.00987 -0.00063
Pb4 0.02430 -0.03773 0.01252
Pb5 0.00104 -0.00081 0.00906
Pb6 0.00050 -0.00087 -0.00124
Pb7 -0.00028 -0.00090 -0.00074
Pb8 0.00320 -0.00002 0.00034
Pb9 -0.00050 0.00498 0.00033
Pb10 -0.04021 -0.05602 0.02831
Pb11 -0.00119 0.00072 0.00197
Pb12 -0.00167 0.00152 -0.00190

O11 moved by -0.00046 -0.00163 0.01490; energy -186719.446070
Li1 0.00017 0.00005 0.00046
Li2 -0.00017 -0.00045 0.00018
Li3 -0.00022 0.00132 0.00030
Li4 -0.00002 0.00131 -0.00039
Li5 -0.00098 0.00110 0.00909
Li6 0.00021 0.00047 0.00022
Li7 -0.00114 0.00136 0.00989
Li8 -0.00044 0.00064 -0.00127
O1 -0.00922 0.01152 -0.00281
O2 0.00027 -0.00212 -0.00286
O3 0.00279 -0.01801 0.01111
O4 0.00190 -0.00064 -0.00023
O5 -0.00042 0.00223 0.00031
O6 0.00021 -0.00008 0.00035
O7 -0.00111 0.00130 -0.00115
O8 0.00082 -0.00146 0.00225
O9 0.00370 -0.00828 0.00213
O10 -0.00055 -0.00442 -0.00349
O11 0.02950 0.05237 -0.10968
O12 0.00161 0.00445 -0.00375
O13 0.00738 0.00201 0.00419
O14 0.00129 -0.00132 0.00043
O15 -0.00022 -0.00055 0.00186
O16 0.00137 0.00032 0.00370
O17 -0.00131 0.00039 -0.00359
O18 -0.00108 0.00075 -0.00132
O19 0.00132 0.00285 -0.00436
O20 0.00017 0.00107 -0.00267
O21 0.00131 0.00111 -0.00249
O22 -0.00150 -0.00223 -0.00377
O23 0.00011 0.00251 -0.00013
O24 -0.00074 0.00024 0.00016
O25 -0.00011 0.00018 -0.00041
O26 -0.00080 0.00056 -0.00006
O27 -0.00503 0.00624 0.00228
O28 0.00157 -0.00240 -0.00324
O29 -0.00174 0.00415 -0.00661
O30 -0.00115 0.00177 -0.00404
O31 -0.00807 0.00350 0.01008
O32 -0.00204 -0.00084 0.00047
O33 0.00003 -0.00070 0.00278
O34 0.00247 0.00212 0.00204
O35 -0.00142 -0.00132 -0.00208
O36 0.00021 -0.00014 0.00106
Xe1 0.00004 -0.00014 0.00032
Xe2 0.00033 -0.00002 -0.00177
Xe3 -0.00019 0.00074 0.00014
Xe4 0.00042 0.00037 0.00023
Pb1 -0.00026 -0.00125 0.01024
Pb2 -0.00048 0.00575 -0.00576
Pb3 -0.00005 0.00130 0.00625
Pb4 0.01882 -0.01528 0.03353
Pb5 0.00002 -0.00698 -0.00351
Pb6 0.00109 -0.00159 -0.00329
Pb7 -0.00032 -0.00106 -0.00113
Pb8 0.00231 -0.00001 0.00226
Pb9 0.00060 -0.00193 0.00003
Pb10 -0.04004 -0.03828 0.05070
Pb11 0.00001 -0.00622 0.00128
Pb12 -0.00124 0.00163 0.00540

O11 moved by 0.00046 0.00163 -0.01490; energy -186719.446082
Li1 0.00001 0.00065 -0.00171
Li2 -0.00019 0.00022 0.00002
Li3 -0.00017 -0.00109 0.00057
Li4 0.00002 -0.00032 0.00087
Li5 0.00061 -0.00192 -0.00818
Li6 0.00025 0.00104 0.00091
Li7 -0.00034 -0.00049 -0.00597
Li8 -0.00012 -0.00132 0.00125
O1 0.00989 -0.01163 0.00072
O2 0.00109 -0.00096 0.00022
O3 -0.00304 0.01756 -0.00907
O4 -0.00175 0.00248 0.00205
O5 -0.00003 0.00024 -0.00017
O6 0.00011 -0.00054 0.00030
O7 -0.00111 0.00148 -0.00124
O8 0.00081 -0.00165 0.00232
O9 -0.00702 0.01336 -0.00038
O10 -0.00070 0.00617 0.00583
O11 -0.02994 -0.05138 0.10949
O12 -0.00207 -0.00494 0.00340
O13 -0.00793 -0.00343 -0.00659
O14 -0.00100 0.00051 -0.00179
O15 -0.00113 -0.00060 -0.00135
O16 0.00008 -0.00065 0.00139
O17 0.00034 0.00102 -0.00186
O18 -0.00078 0.00123 -0.00021
O19 -0.00254 -0.00472 0.00585
O20 -0.00085 0.00022 0.00158
O21 -0.00138 -0.00104 0.00263
O22 0.00133 0.00149 0.00264
O23 0.00005 -0.00156 -0.00023
O24 -0.00044 0.00037 -0.00059
O25 0.00256 -0.00133 -0.00006
O26 -0.00306 0.00208 -0.00008
O27 0.00895 -0.01108 -0.00358
O28 0.00023 0.00334 0.00117
O29 0.00077 -0.00277 0.00665
O30 0.00028 -0.00311 0.00627
O31 0.00817 -0.00481 -0.01018
O32 0.00136 0.00126 -0.00066
O33 0.00237 -0.00064 -0.00387
O34 -0.00078 0.00038 0.00052
O35 -0.00003 -0.00003 -0.00121
O36 0.00005 -0.00059 0.00002
Xe1 0.00007 -0.00008 0.00030
Xe2 0.00037 -0.00006 -0.00168
Xe3 -0.00022 0.00074 0.00032
Xe4 0.00041 0.00037 0.00012
Pb1 0.00088 -0.00103 -0.00706
Pb2 -0.00235 -0.00589 0.00498
Pb3 -0.00055 -0.00382 -0.00531
Pb4 -0.02303 0.01709 -0.03440
Pb5 0.00354 0.00666 0.00556
Pb6 0.00001 0.00012 0.00022
Pb7 -0.00056 -0.00160 0.00134
Pb8 0.00174 -0.00093 -0.00245
Pb9 -0.00105 0.00099 0.00036
Pb10 0.04620 0.03853 -0.05362
Pb11 -0.00316 0.00786 -0.00096
Pb12 0.00470 -0.00149 -0.00546

O12 moved by 0.01499 -0.00002 0.00039; energy -186719.445884
Li1 0.02658 -0.00769 -0.00987
Li2 -0.00054 -0.00014 -0.00259
Li3 0.00179 -0.00055 0.00065
Li4 -0.00012 -0.00013 -0.00021
Li5 0.00732 0.00102 -0.00070
Li6 0.00052 0.00332 0.00217
Li7 -0.00075 -0.00009 0.00128
Li8 -0.00003 -0.00120 0.00091
O1 0.00003 0.00075 -0.00033
O2 -0.00138 -0.00023 -0.00248
O3 -0.00157 0.00066 0.00087
O4 0.00335 0.01321 0.00781
O5 0.00037 -0.00244 0.00660
O6 -0.00133 -0.00141 0.00082
O7 -0.00111 0.00144 -0.00120
O8 0.00082 -0.00160 0.00232
O9 -0.00184 0.00258 0.00076
O10 0.00586 -0.00140 -0.01201
O11 -0.00140 0.00361 0.00167
O12 -0.14186 -0.02433 0.03567
O13 -0.00193 -0.00546 0.00241
O14 -0.00001 0.00095 0.00107
O15 -0.00174 -0.00060 0.00091
O16 0.00096 -0.00005 0.00285
O17 -0.00073 0.00061 -0.00298
O18 -0.00107 0.00088 -0.00129
O19 -0.00071 -0.00041 0.00100
O20 0.00075 0.00088 -0.00001
O21 0.00175 0.00146 -0.00006
O22 0.00239 -0.00611 -0.00064
O23 0.01808 0.00283 -0.01461
O24 0.00098 -0.00112 0.00095
O25 0.00099 -0.00029 -0.00051
O26 -0.00150 0.00104 -0.00008
O27 0.00207 -0.00254 -0.00067
O28 0.00386 -0.00310 0.00846
O29 0.00054 -0.00029 0.00107
O30 0.01980 -0.00549 0.00650
O31 0.00513 0.00748 0.00094
O32 -0.00055 0.00076 -0.00049
O33 0.00350 0.00067 -0.00232
O34 0.00115 0.00143 0.00149
O35 -0.00097 -0.00082 -0.00185
O36 0.00027 -0.00018 0.00091
Xe1 0.00005 -0.00012 0.00034
Xe2 0.00034 -0.00005 -0.00173
Xe3 -0.00021 0.00074 0.00025
Xe4 0.00042 0.00036 0.00018
Pb1 0.05684 0.03131 -0.01992
Pb2 0.00461 -0.00104 -0.00098
Pb3 0.00087 0.00261 -0.00291
Pb4 -0.00103 0.00141 -0.00045
Pb5 0.01839 -0.00578 0.00744
Pb6 0.00003 0.00015 -0.00124
Pb7 -0.00033 -0.00109 -0.00044
Pb8 -0.00467 -0.00284 -0.00138
Pb9 -0.00104 -0.00132 0.00022
Pb10 0.00118 -0.00495 -0.00609
Pb11 -0.01677 0.00153 -0.00809
Pb12 -0.00640 0.00115 -0.00033

O12 moved by -0.01499 0.00002 -0.00039; energy -186719.445889
Li1 -0.02358 0.00717 0.00788
Li2 0.00016 -0.00011 0.00281
Li3 -0.00220 0.00075 0.00020
Li4 0.00012 0.00113 0.00067
Li5 -0.00776 -0.00224 0.00132
Li6 -0.00006 -0.00183 -0.00104
Li7 -0.00073 0.00014 0.00195
Li8 -0.00053 0.00053 -0.00094
O1 0.00058 -0.00079 -0.00165
O2 0.00277 -0.00288 -0.00011
O3 0.00140 -0.00156 0.00139
O4 -0.00316 -0.01161 -0.00618
O5 -0.00073 0.00495 -0.00650
O6 0.00165 0.00082 -0.00018
O7 -0.00111 0.00133 -0.00118
O8 0.00082 -0.00150 0.00224
O9 -0.00145 0.00254 0.00092
O10 -0.00713 0.00327 0.01464
O11 0.00226 0.00077 -0.00205
O12 0.14168 0.02895 -0.03756
O13 0.00165 0.00404 -0.00480
O14 0.00032 -0.00178 -0.00245
O15 0.00037 -0.00054 -0.00044
O16 0.00048 -0.00028 0.00223
O17 -0.00021 0.00081 -0.00243
O18 -0.00079 0.00111 -0.00024
O19 -0.00047 -0.00141 0.00049
O20 -0.00132 0.00053 -0.00118
O21 -0.00175 -0.00132 0.00013
O22 -0.00262 0.00534 -0.00050
O23 -0.01784 -0.00189 0.01395
O24 -0.00216 0.00175 -0.00141
O25 0.00143 -0.00084 0.00005
O26 -0.00234 0.00159 -0.00008
O27 0.00186 -0.00225 -0.00069
O28 -0.00210 0.00403 -0.01049
O29 -0.00148 0.00170 -0.00104
O30 -0.02093 0.00424 -0.00429
O31 -0.00524 -0.00862 -0.00085
O32 -0.00014 -0.00035 0.00030
O33 -0.00111 -0.00202 0.00126
O34 0.00052 0.00107 0.00106
O35 -0.00047 -0.00052 -0.00143
O36 -0.00001 -0.00054 0.00020
Xe1 0.00006 -0.00011 0.00029
Xe2 0.00036 -0.00003 -0.00172
Xe3 -0.00020 0.00074 0.00021
Xe4 0.00041 0.00038 0.00017
Pb1 -0.05945 -0.03682 0.02529
Pb2 -0.00746 0.00093 0.00017
Pb3 -0.00147 -0.00516 0.00389
Pb4 -0.00230 -0.00007 -0.00028
Pb5 -0.01475 0.00493 -0.00484
Pb6 0.00109 -0.00161 -0.00186
Pb7 -0.00055 -0.00157 0.00066
Pb8 0.00876 0.00191 0.00123
Pb9 0.00061 0.00032 0.00018
Pb10 0.00270 0.00350 0.00370
Pb11 0.01361 -0.00006 0.00862
Pb12 0.00991 -0.00099 0.00014

O12 moved by -0.00016 0.01500 0.00016; energy -186719.445977
Li1 -0.00781 0.01474 0.00077
Li2 -0.00239 0.00278 -0.00384
Li3 0.00029 0.00060 0.00112
Li4 -0.00052 -0.00242 0.00202
Li5 0.00081 0.01554 0.00938
Li6 0.00113 0.00394 0.00087
Li7 -0.00083 -0.00090 0.00041
Li8 0.00009 -0.00267 0.00141
O1 -0.00049 0.00283 0.00079
O2 -0.00005 0.00205 -0.00662
O3 -0.00004 0.00533 -0.00047
O4 0.01100 0.01872 0.01125
O5 -0.00443 -0.00247 -0.00396
O6 -0.00032 -0.00080 0.00334
O7 -0.00113 0.00147 -0.00125
O8 0.00084 -0.00163 0.00237
O9 -0.00084 0.00121 0.00043
O10 0.00253 -0.00779 -0.00265
O11 0.00105 0.00905 0.00529
O12 -0.02608 -0.12960 0.06146
O13 -0.01346 0.01559 -0.00069
O14 -0.00024 0.00316 0.00101
O15 0.00027 -0.00117 0.00169
O16 0.00138 0.00021 0.00344
O17 -0.00124 0.00040 -0.00353
O18 -0.00086 0.00116 -0.00019
O19 -0.00069 0.00283 0.00172
O20 -0.00091 0.00030 -0.00034
O21 -0.00046 0.00676 -0.00149
O22 -0.00639 0.00728 0.00206
O23 0.00832 -0.00708 -0.00388
O24 0.00037 -0.00244 0.00308
O25 0.00134 -0.00064 -0.00036
O26 -0.00196 0.00131 -0.00001
O27 0.00097 -0.00128 -0.00039
O28 -0.00341 -0.00319 -0.00650
O29 -0.00113 0.00027 0.00319
O30 0.00373 -0.00994 0.00802
O31 0.00784 0.00826 0.00119
O32 -0.00063 0.00314 0.00036
O33 0.00215 0.00100 -0.00450
O34 0.00179 0.00193 0.00192
O35 -0.00143 -0.00123 -0.00231
O36 -0.00001 -0.00057 -0.00005
Xe1 0.00007 -0.00004 0.00027
Xe2 0.00039 -0.00006 -0.00166
Xe3 -0.00019 0.00073 0.00025
Xe4 0.00042 0.00036 0.00019
Pb1 0.02361 0.03374 -0.01169
Pb2 0.00255 -0.01039 -0.00394
Pb3 0.00571 -0.00682 0.00484
Pb4 0.00096 -0.01087 -0.00945
Pb5 0.00634 0.05394 -0.04809
Pb6 -0.00076 -0.00190 0.00161
Pb7 -0.00061 -0.00169 -0.00094
Pb8 -0.00247 -0.00924 -0.00437
Pb9 -0.00196 -0.00326 0.00065
Pb10 -0.00011 -0.01138 -0.00770
Pb11 -0.00159 0.00645 -0.00237
Pb12 -0.00052 0.00436 -0.00328

O12 moved by 0.00016 -0.01500 -0.00016; energy -186719.445992
Li1 0.00836 -0.01403 -0.00203
Li2 0.00203 -0.00307 0.00404
Li3 -0.00069 -0.00042 -0.00026
Li4 0.00051 0.00342 -0.00153
Li5 -0.00112 -0.01634 -0.00779
Li6 -0.00068 -0.00246 0.00026
Li7 -0.00065 0.00095 0.00280
Li8 -0.00064 0.00201 -0.00142
O1 0.00109 -0.00286 -0.00275
O2 0.00143 -0.00519 0.00412
O3 -0.00013 -0.00622 0.00272
O4 -0.01105 -0.01717 -0.00965
O5 0.00398 0.00485 0.00419
O6 0.00064 0.00021 -0.00272
O7 -0.00108 0.00130 -0.00113
O8 0.00079 -0.00148 0.00219
O9 -0.00246 0.00390 0.00124
O10 -0.00369 0.00962 0.00492
O11 -0.00015 -0.00458 -0.00556
O12 0.02677 0.12758 -0.05989
O13 0.01277 -0.01677 -0.00171
O14 0.00056 -0.00399 -0.00240
O15 -0.00159 -0.00012 -0.00109
O16 0.00006 -0.00055 0.00164
O17 0.00030 0.00102 -0.00188
O18 -0.00099 0.00083 -0.00131
O19 -0.00049 -0.00464 -0.00022
O20 0.00030 0.00110 -0.00082
O21 0.00045 -0.00663 0.00159
O22 0.00634 -0.00812 -0.00323
O23 -0.00823 0.00789 0.00359
O24 -0.00154 0.00309 -0.00356
O25 0.00106 -0.00047 -0.00011
O26 -0.00185 0.00131 -0.00014
O27 0.00297 -0.00351 -0.00097
O28 0.00520 0.00424 0.00440
O29 0.00017 0.00107 -0.00313
O30 -0.00458 0.00859 -0.00582
O31 -0.00775 -0.00935 -0.00110
O32 -0.00006 -0.00273 -0.00057
O33 0.00024 -0.00237 0.00340
O34 -0.00011 0.00058 0.00063
O35 0.00000 -0.00011 -0.00097
O36 0.00027 -0.00015 0.00116
Xe1 0.00004 -0.00018 0.00035
Xe2 0.00031 -0.00002 -0.00179
Xe3 -0.00022 0.00074 0.00021
Xe4 0.00041 0.00038 0.00016
Pb1 -0.02497 -0.03709 0.01597
Pb2 -0.00539 0.01032 0.00317
Pb3 -0.00638 0.00426 -0.00394
Pb4 -0.00425 0.01215 0.00862
Pb5 -0.00241 -0.05197 0.04646
Pb6 0.00187 0.00045 -0.00471
Pb7 -0.00027 -0.00097 0.00118
Pb8 0.00654 0.00831 0.00426
Pb9 0.00155 0.00224 -0.00025
Pb10 0.00396 0.00991 0.00527
Pb11 -0.00153 -0.00464 0.00277
Pb12 0.00397 -0.00413 0.00319

O12 moved by -0.00046 -0.00163 0.01490; energy -186719.445505
Li1 -0.00471 -0.00041 0.00996
Li2 -0.00220 -0.00569 -0.00135
Li3 -0.00109 0.00144 -0.00102
Li4 0.00044 0.00255 0.00019
Li5 -0.00163 0.00943 0.02928
Li6 -0.00014 -0.00313 -0.00135
Li7 -0.00067 -0.00001 0.00271
Li8 -0.00067 0.00180 -0.00057
O1 0.00034 -0.00149 -0.00287
O2 0.00098 -0.00616 0.00197
O3 -0.00020 -0.00166 -0.00126
O4 0.00060 -0.00139 -0.00745
O5 0.00959 -0.00371 0.01230
O6 0.00096 0.00320 0.00053
O7 -0.00105 0.00112 -0.00100
O8 0.00075 -0.00131 0.00204
O9 -0.00272 0.00454 0.00126
O10 -0.01995 0.00530 0.01976
O11 0.00095 0.00623 -0.00388
O12 0.04846 0.07411 -0.18217
O13 0.00681 -0.01047 -0.00948
O14 0.00016 -0.00194 -0.00231
O15 -0.00224 -0.00072 -0.00327
O16 -0.00102 -0.00108 0.00027
O17 0.00151 0.00148 -0.00057
O18 -0.00139 0.00044 -0.00276
O19 -0.00008 -0.00309 -0.00136
O20 0.00088 0.00083 -0.00334
O21 0.00029 -0.00161 -0.00222
O22 0.00080 -0.00044 -0.00655
O23 -0.02244 -0.00216 0.00828
O24 -0.00134 0.00373 -0.00136
O25 0.00053 -0.00018 0.00036
O26 -0.00152 0.00108 -0.00024
O27 0.00335 -0.00408 -0.00112
O28 0.01222 -0.00249 0.01153
O29 0.00019 0.00197 -0.00366
O30 -0.00544 0.00556 -0.01227
O31 -0.00455 -0.00882 -0.00669
O32 -0.00024 -0.00134 -0.00117
O33 0.00052 -0.00465 0.00164
O34 -0.00115 -0.00022 -0.00012
O35 0.00083 0.00056 -0.00020
O36 0.00058 0.00028 0.00240
Xe1 0.00003 -0.00022 0.00043
Xe2 0.00035 -0.00001 -0.00186
Xe3 -0.00016 0.00076 0.00014
Xe4 0.00043 0.00036 0.00018
Pb1 -0.01738 -0.01982 0.02921
Pb2 -0.00277 -0.00017 0.00390
Pb3 -0.00574 0.00498 0.00533
Pb4 -0.00041 0.00348 0.01090
Pb5 -0.00378 -0.05401 0.08492
Pb6 0.00276 0.00322 -0.00742
Pb7 -0.00068 -0.00209 -0.00080
Pb8 0.00330 0.00161 0.00391
Pb9 0.00165 0.00182 0.00044
Pb10 0.00056 0.00320 0.00958
Pb11 0.00028 0.00539 0.01539
Pb12 0.00629 -0.00593 0.00296

O12 moved by 0.00046 0.00163 -0.01490; energy -186719.445495
Li1 0.00483 0.00118 -0.01118
Li2 0.00185 0.00553 0.00153
Li3 0.00069 -0.00123 0.00187
Li4 -0.00044 -0.00158 0.00027
Li5 0.00130 -0.00911 -0.02638
Li6 0.00060 0.00466 0.00249
Li7 -0.00082 0.00006 0.00052
Li8 0.00011 -0.00250 0.00054
O1 0.00027 0.00145 0.00089
O2 0.00040 0.00300 -0.00453
O3 0.00004 0.00081 0.00349
O4 -0.00033 0.00335 0.00932
O5 -0.01038 0.00619 -0.01245
O6 -0.00065 -0.00384 0.00013
O7 -0.00117 0.00164 -0.00138
O8 0.00088 -0.00180 0.00252
O9 -0.00058 0.00057 0.00042
O10 0.01836 -0.00337 -0.01700
O11 -0.00006 -0.00187 0.00349
O12 -0.04850 -0.08103 0.18480
O13 -0.00734 0.00914 0.00733
O14 0.00015 0.00115 0.00098
O15 0.00096 -0.00057 0.00402
O16 0.00244 0.00073 0.00478
O17 -0.00242 -0.00005 -0.00481
O18 -0.00047 0.00155 0.00123
O19 -0.00110 0.00128 0.00284
O20 -0.00151 0.00054 0.00217
O21 -0.00029 0.00182 0.00228
O22 -0.00106 -0.00021 0.00546
O23 0.02320 0.00303 -0.00887
O24 0.00017 -0.00316 0.00096
O25 0.00190 -0.00095 -0.00081
O26 -0.00232 0.00155 0.00008
O27 0.00059 -0.00071 -0.00024
O28 -0.01024 0.00346 -0.01342
O29 -0.00116 -0.00064 0.00374
O30 0.00457 -0.00693 0.01455
O31 0.00459 0.00775 0.00695
O32 -0.00045 0.00178 0.00099
O33 0.00187 0.00337 -0.00272
O34 0.00281 0.00272 0.00266
O35 -0.00226 -0.00190 -0.00307
O36 -0.00032 -0.00100 -0.00128
Xe1 0.00008 0.00000 0.00020
Xe2 0.00035 -0.00006 -0.00158
Xe3 -0.00024 0.00071 0.00032
Xe4 0.00040 0.00038 0.00017
Pb1 0.01663 0.01651 -0.02576
Pb2 0.00000 -0.00002 -0.00478
Pb3 0.00513 -0.00761 -0.00431
Pb4 -0.00292 -0.00216 -0.01172
Pb5 0.00791 0.05950 -0.08873
Pb6 -0.00168 -0.00475 0.00439
Pb7 -0.00019 -0.00055 0.00100
Pb8 0.00072 -0.00264 -0.00415
Pb9 -0.00207 -0.00284 -0.00001
Pb10 0.00331 -0.00465 -0.01204
Pb11 -0.00341 -0.00379 -0.01529
Pb12 -0.00273 0.00611 -0.00303

O13 moved by 0.01499 -0.00002 0.00039; energy -186719.445925
Li1 -0.00309 0.00020 -0.00110
Li2 0.00002 -0.00033 0.00041
Li3 -0.00017 0.00000 -0.00009
Li4 0.00858 0.00027 0.00177
Li5 -0.00071 0.00070 -0.00212
Li6 -0.00005 0.00092 0.00079
Li7 -0.00065 -0.00072 0.00063
Li8 -0.00390 -0.00019 0.00051
O1 -0.00084 0.00051 -0.00023
O2 0.00075 -0.00181 -0.00030
O3 0.00398 0.00940 0.00294
O4 -0.00224 0.00035 0.00032
O5 -0.00930 0.00240 0.00050
O6 -0.00004 -0.00051 0.00010
O7 -0.00112 0.00143 -0.00122
O8 0.00083 -0.00160 0.00232
O9 -0.00104 0.00156 0.00066
O10 -0.00289 0.00083 0.00168
O11 0.00688 0.00504 0.00824
O12 -0.00211 -0.01353 0.00528
O13 -0.13526 -0.00155 -0.00048
O14 -0.00155 -0.00055 -0.00119
O15 -0.00157 -0.00135 -0.01567
O16 0.00102 -0.00003 0.00294
O17 -0.00080 0.00060 -0.00307
O18 -0.00085 0.00103 -0.00053
O19 0.00061 -0.00026 0.00118
O20 -0.00013 0.00197 -0.00185
O21 0.00477 -0.00808 -0.00133
O22 0.00201 -0.00014 -0.00046
O23 0.00284 0.00078 0.00013
O24 -0.00054 0.00055 -0.00062
O25 0.00201 -0.00104 -0.00014
O26 -0.00281 0.00183 -0.00008
O27 0.00129 -0.00147 -0.00044
O28 0.00266 0.00037 -0.00071
O29 0.00932 -0.00029 -0.01127
O30 -0.00069 0.00982 -0.00548
O31 0.02591 -0.00087 0.00051
O32 0.00165 0.00023 -0.00029
O33 0.00255 -0.00026 0.01665
O34 0.00102 0.00143 0.00139
O35 -0.00084 -0.00081 -0.00173
O36 0.00010 -0.00041 0.00034
Xe1 0.00007 -0.00012 0.00033
Xe2 0.00019 0.00000 -0.00171
Xe3 -0.00021 0.00073 0.00024
Xe4 0.00041 0.00037 0.00018
Pb1 0.01216 -0.00162 0.00057
Pb2 -0.00174 -0.00311 0.00304
Pb3 -0.00264 -0.00202 -0.00030
Pb4 0.01505 -0.00094 -0.00302
Pb5 0.03192 -0.01802 -0.00895
Pb6 0.00998 -0.00139 -0.00181
Pb7 -0.00043 -0.00133 0.00047
Pb8 0.00183 0.00230 -0.00232
Pb9 0.00045 -0.00086 0.00038
Pb10 -0.01040 -0.00168 -0.00252
Pb11 0.03671 0.02241 0.01215
Pb12 0.00103 -0.00117 0.00424

O13 moved by -0.01499 0.00002 -0.00039; energy -186719.445925
Li1 0.00328 0.00053 -0.00014
Li2 -0.00038 0.00010 -0.00021
Li3 -0.00023 0.00021 0.00094
Li4 -0.00857 0.00058 -0.00116
Li5 0.00031 -0.00179 0.00290
Li6 0.00051 0.00060 0.00035
Li7 -0.00085 0.00078 0.00261
Li8 0.00334 -0.00050 -0.00051
O1 0.00145 -0.00047 -0.00164
O2 0.00062 -0.00127 -0.00234
O3 -0.00427 -0.01024 -0.00062
O4 0.00241 0.00143 0.00146
O5 0.00886 0.00006 -0.00034
O6 0.00035 -0.00010 0.00055
O7 -0.00109 0.00134 -0.00117
O8 0.00080 -0.00150 0.00224
O9 -0.00226 0.00355 0.00102
O10 0.00160 0.00095 0.00074
O11 -0.00604 -0.00059 -0.00846
O12 0.00158 0.01285 -0.00553
O13 0.13595 0.00516 0.00115
O14 0.00186 -0.00029 -0.00014
O15 0.00017 0.00027 0.01599
O16 0.00042 -0.00030 0.00215
O17 -0.00014 0.00083 -0.00234
O18 -0.00100 0.00096 -0.00097
O19 -0.00179 -0.00158 0.00029
O20 -0.00056 -0.00068 0.00075
O21 -0.00470 0.00832 0.00148
O22 -0.00222 -0.00063 -0.00068
O23 -0.00266 0.00036 -0.00042
O24 -0.00063 0.00006 0.00018
O25 0.00041 -0.00009 -0.00033
O26 -0.00103 0.00081 -0.00007
O27 0.00264 -0.00331 -0.00091
O28 -0.00085 0.00058 -0.00133
O29 -0.01022 0.00171 0.01154
O30 -0.00014 -0.01136 0.00787
O31 -0.02591 -0.00024 -0.00034
O32 -0.00235 0.00020 0.00011
O33 -0.00010 -0.00100 -0.01804
O34 0.00065 0.00107 0.00116
O35 -0.00060 -0.00053 -0.00154
O36 0.00016 -0.00031 0.00076
Xe1 0.00003 -0.00010 0.00030
Xe2 0.00051 -0.00008 -0.00174
Xe3 -0.00020 0.00075 0.00022
Xe4 0.00042 0.00037 0.00017
Pb1 -0.01155 -0.00063 0.00259
Pb2 -0.00108 0.00304 -0.00390
Pb3 0.00205 -0.00049 0.00127
Pb4 -0.01835 0.00184 0.00176
Pb5 -0.02623 0.01567 0.00966
Pb6 -0.00889 -0.00007 -0.00127
Pb7 -0.00045 -0.00132 -0.00026
Pb8 0.00223 -0.00323 0.00213
Pb9 -0.00087 -0.00017 0.00003
Pb10 0.01426 0.00012 -0.00005
Pb11 -0.04318 -0.02348 -0.01345
Pb12 0.00247 0.00129 -0.00439

O13 moved by -0.00016 0.01500 0.00016; energy -186719.445910
Li1 0.00065 -0.00188 -0.00146
Li2 -0.00017 -0.00457 0.00043
Li3 -0.00022 -0.00007 0.00118
Li4 -0.00020 0.01353 -0.00295
Li5 0.00145 0.00197 0.00405
Li6 0.00015 -0.00053 0.00073
Li7 -0.00030 -0.00062 0.00027
Li8 -0.00052 0.00236 0.00182
O1 -0.00023 -0.00184 -0.00393
O2 0.00019 0.00077 -0.00240
O3 0.01223 0.01360 0.00185
O4 0.00031 0.00769 0.00277
O5 -0.00013 0.01169 0.01598
O6 -0.00024 0.00245 -0.00027
O7 -0.00106 0.00125 -0.00112
O8 0.00078 -0.00142 0.00215
O9 -0.00190 0.00283 0.00084
O10 0.00111 0.00000 -0.00389
O11 0.00546 -0.00110 0.00232
O12 -0.00461 0.01600 -0.00850
O13 -0.00019 -0.13600 -0.07970
O14 -0.00020 0.00389 -0.00591
O15 -0.00226 -0.00762 0.00194
O16 0.00040 -0.00030 0.00219
O17 -0.00014 0.00084 -0.00234
O18 -0.00100 0.00097 -0.00095
O19 -0.00045 0.00288 0.00389
O20 0.00045 0.00394 -0.00175
O21 -0.01234 0.01125 0.00074
O22 0.00016 0.00490 -0.00063
O23 -0.00075 0.00164 -0.00059
O24 -0.00017 0.00303 -0.00082
O25 -0.00099 0.00075 -0.00046
O26 0.00046 -0.00004 -0.00002
O27 0.00221 -0.00284 -0.00068
O28 0.00029 0.00146 -0.00453
O29 -0.00840 -0.00717 0.00391
O30 0.00427 0.00930 -0.00871
O31 -0.00024 -0.00968 -0.00678
O32 0.00005 0.00003 -0.00293
O33 0.00273 -0.00797 -0.00038
O34 0.00092 0.00114 0.00125
O35 -0.00067 -0.00063 -0.00162
O36 0.00012 -0.00032 0.00080
Xe1 0.00003 -0.00022 0.00039
Xe2 0.00037 -0.00005 -0.00184
Xe3 -0.00020 0.00075 0.00026
Xe4 0.00040 0.00040 0.00012
Pb1 -0.00139 -0.01567 0.00939
Pb2 -0.00103 -0.01038 0.00697
Pb3 -0.00039 -0.00890 -0.00043
Pb4 -0.00092 0.03700 0.03909
Pb5 -0.01080 0.03037 0.01765
Pb6 0.00014 0.00211 -0.00628
Pb7 -0.00046 -0.00308 0.00175
Pb8 0.00126 -0.00973 0.00610
Pb9 -0.00074 -0.00171 -0.00010
Pb10 0.00081 0.00503 0.00016
Pb11 0.01645 0.03141 0.01575
Pb12 -0.00054 0.00713 0.00533

O13 moved by 0.00016 -0.01500 -0.00016; energy -186719.445931
Li1 -0.00048 0.00257 0.00023
Li2 -0.00019 0.00434 -0.00023
Li3 -0.00018 0.00028 -0.00033
Li4 0.00019 -0.01209 0.00273
Li5 -0.00184 -0.00308 -0.00324
Li6 0.00030 0.00203 0.00040
Li7 -0.00119 0.00068 0.00296
Li8 -0.00005 -0.00299 -0.00184
O1 0.00083 0.00168 0.00180
O2 0.00118 -0.00383 -0.00024
O3 -0.01210 -0.01423 0.00046
O4 -0.00014 -0.00585 -0.00096
O5 -0.00035 -0.00951 -0.01639
O6 0.00056 -0.00305 0.00091
O7 -0.00115 0.00152 -0.00126
O8 0.00085 -0.00169 0.00241
O9 -0.00140 0.00228 0.00084
O10 -0.00240 0.00178 0.00630
O11 -0.00455 0.00543 -0.00270
O12 0.00432 -0.01673 0.00827
O13 -0.00023 0.13475 0.07720
O14 0.00051 -0.00468 0.00448
O15 0.00086 0.00654 -0.00130
O16 0.00104 -0.00004 0.00289
O17 -0.00079 0.00058 -0.00307
O18 -0.00086 0.00102 -0.00056
O19 -0.00073 -0.00470 -0.00237
O20 -0.00113 -0.00263 0.00065
O21 0.01203 -0.01087 -0.00063
O22 -0.00035 -0.00562 -0.00050
O23 0.00090 -0.00055 0.00027
O24 -0.00101 -0.00242 0.00037
O25 0.00340 -0.00187 -0.00001
O26 -0.00429 0.00267 -0.00013
O27 0.00172 -0.00195 -0.00068
O28 0.00151 -0.00050 0.00250
O29 0.00748 0.00842 -0.00393
O30 -0.00527 -0.01073 0.01104
O31 0.00012 0.00844 0.00689
O32 -0.00074 0.00036 0.00271
O33 -0.00029 0.00668 -0.00052
O34 0.00075 0.00136 0.00130
O35 -0.00076 -0.00071 -0.00165
O36 0.00015 -0.00040 0.00032
Xe1 0.00008 -0.00001 0.00024
Xe2 0.00033 -0.00003 -0.00161
Xe3 -0.00020 0.00073 0.00021
Xe4 0.00043 0.00035 0.00023
Pb1 0.00205 0.01341 -0.00626
Pb2 -0.00179 0.01022 -0.00774
Pb3 -0.00021 0.00633 0.00135
Pb4 -0.00244 -0.03443 -0.03715
Pb5 0.01590 -0.03168 -0.01653
Pb6 0.00098 -0.00370 0.00320
Pb7 -0.00042 0.00043 -0.00151
Pb8 0.00279 0.00873 -0.00622
Pb9 0.00030 0.00071 0.00049
Pb10 0.00304 -0.00627 -0.00259
Pb11 -0.02109 -0.03049 -0.01615
Pb12 0.00402 -0.00700 -0.00547

O13 moved by -0.00046 -0.00163 0.01490; energy -186719.445677
Li1 0.00029 -0.00062 0.00065
Li2 -0.00007 -0.00356 0.00174
Li3 -0.00057 0.00034 0.00096
Li4 0.00034 -0.00261 0.01996
Li5 -0.00158 0.00370 -0.00007
Li6 0.00015 -0.00019 0.00114
Li7 0.00003 -0.00172 0.00006
Li8 -0.00041 0.00261 0.00278
O1 -0.00027 -0.00111 -0.00480
O2 0.00060 -0.00059 -0.00240
O3 0.00411 0.00628 -0.00607
O4 0.00017 0.00192 -0.00146
O5 -0.00002 0.01545 0.00685
O6 -0.00059 0.00111 -0.00107
O7 -0.00103 0.00109 -0.00103
O8 0.00074 -0.00126 0.00199
O9 -0.00208 0.00325 0.00088
O10 -0.00023 -0.00117 -0.00032
O11 0.01140 0.00628 0.00554
O12 0.00411 -0.00093 -0.00772
O13 0.00800 -0.06434 -0.17540
O14 0.00012 -0.00516 -0.00319
O15 -0.01082 0.00012 0.01597
O16 -0.00043 -0.00067 0.00117
O17 0.00073 0.00118 -0.00139
O18 -0.00124 0.00071 -0.00187
O19 -0.00045 0.00345 0.00143
O20 0.00018 0.00178 -0.00177
O21 -0.00366 0.00489 -0.00629
O22 0.00043 0.00112 -0.00361
O23 -0.00002 0.00218 -0.00271
O24 0.00027 0.00185 -0.00169
O25 -0.00169 0.00119 -0.00035
O26 0.00113 -0.00049 -0.00001
O27 0.00242 -0.00317 -0.00071
O28 0.00064 0.00112 -0.00247
O29 -0.01887 -0.00062 0.01011
O30 -0.00312 -0.00206 -0.00560
O31 -0.00035 -0.00636 -0.01101
O32 -0.00015 -0.00170 -0.00360
O33 0.01269 -0.00063 0.01433
O34 0.00039 0.00071 0.00086
O35 -0.00020 -0.00025 -0.00121
O36 0.00031 -0.00005 0.00160
Xe1 0.00003 -0.00021 0.00034
Xe2 0.00030 0.00000 -0.00188
Xe3 -0.00018 0.00075 0.00013
Xe4 0.00041 0.00038 0.00019
Pb1 -0.00093 -0.00164 0.00667
Pb2 0.00070 -0.00131 0.00870
Pb3 -0.00017 -0.00501 0.00254
Pb4 -0.00246 0.03937 0.07772
Pb5 -0.00152 0.00577 0.02911
Pb6 0.00021 -0.00430 -0.00941
Pb7 -0.00045 -0.00115 -0.00004
Pb8 -0.00030 -0.00154 0.00810
Pb9 -0.00065 -0.00100 0.00023
Pb10 0.00057 -0.00615 0.01242
Pb11 0.00087 0.00525 0.02669
Pb12 0.00217 0.00770 -0.00182

O13 moved by 0.00046 0.00163 -0.01490; energy -186719.445721
Li1 -0.00010 0.00131 -0.00190
Li2 -0.00030 0.00331 -0.00154
Li3 0.00017 -0.00014 -0.00010
Li4 -0.00039 0.00488 -0.02135
Li5 0.00116 -0.00472 0.00088
Li6 0.00030 0.00169 -0.00001
Li7 -0.00151 0.00176 0.00314
Li8 -0.00016 -0.00326 -0.00283
O1 0.00086 0.00101 0.00260
O2 0.00076 -0.00246 -0.00027
O3 -0.00418 -0.00707 0.00820
O4 0.00000 -0.00004 0.00329
O5 -0.00049 -0.01323 -0.00679
O6 0.00090 -0.00171 0.00172
O7 -0.00118 0.00167 -0.00135
O8 0.00089 -0.00184 0.00256
O9 -0.00122 0.00185 0.00080
O10 -0.00105 0.00290 0.00268
O11 -0.01021 -0.00185 -0.00573
O12 -0.00459 0.00052 0.00727
O13 -0.00833 0.05829 0.17119
O14 0.00018 0.00435 0.00185
O15 0.00971 -0.00123 -0.01581
O16 0.00186 0.00034 0.00390
O17 -0.00166 0.00024 -0.00400
O18 -0.00062 0.00128 0.00036
O19 -0.00073 -0.00521 0.00007
O20 -0.00085 -0.00043 0.00063
O21 0.00357 -0.00467 0.00625
O22 -0.00062 -0.00183 0.00247
O23 0.00015 -0.00116 0.00236
O24 -0.00144 -0.00124 0.00125
O25 0.00408 -0.00230 -0.00011
O26 -0.00493 0.00310 -0.00014
O27 0.00151 -0.00162 -0.00065
O28 0.00117 -0.00016 0.00037
O29 0.01747 0.00190 -0.00981
O30 0.00225 0.00081 0.00768
O31 0.00027 0.00512 0.01109
O32 -0.00054 0.00210 0.00339
O33 -0.01055 -0.00068 -0.01563
O34 0.00129 0.00179 0.00169
O35 -0.00124 -0.00109 -0.00207
O36 -0.00005 -0.00067 -0.00049
Xe1 0.00008 -0.00002 0.00029
Xe2 0.00040 -0.00008 -0.00157
Xe3 -0.00022 0.00072 0.00034
Xe4 0.00042 0.00036 0.00016
Pb1 0.00156 -0.00076 -0.00339
Pb2 -0.00349 0.00118 -0.00949
Pb3 -0.00042 0.00240 -0.00155
Pb4 -0.00094 -0.03427 -0.07421
Pb5 0.00554 -0.00649 -0.02704
Pb6 0.00091 0.00284 0.00635
Pb7 -0.00042 -0.00150 0.00026
Pb8 0.00433 0.00057 -0.00825
Pb9 0.00021 -0.00004 0.00018
Pb10 0.00326 0.00467 -0.01464
Pb11 -0.00415 -0.00378 -0.02621
Pb12 0.00130 -0.00741 0.00172

O14 moved by 0.01499 -0.00002 0.00039; energy -186719.445970
Li1 -0.00020 0.00044 -0.00071
Li2 0.00392 -0.00003 0.00006
Li3 -0.00020 0.00007 0.00033
Li4 0.00642 -0.00058 0.00065
Li5 -0.00020 -0.00018 0.00052
Li6 -0.00527 0.00071 0.00042
Li7 -0.00080 -0.00004 0.00110
Li8 -0.00231 -0.00017 -0.00002
O1 -0.00056 0.00014 -0.00048
O2 0.00080 -0.00125 -0.00147
O3 0.00386 -0.00621 0.01089
O4 -0.00976 0.00086 0.00000
O5 -0.00266 0.00122 0.00004
O6 0.00300 0.01720 -0.00965
O7 -0.00111 0.00140 -0.00119
O8 0.00082 -0.00156 0.00230
O9 -0.00140 0.00215 0.00077
O10 -0.00073 0.00081 0.00127
O11 0.00032 0.00064 0.00084
O12 -0.00036 -0.00063 -0.00026
O13 -0.00193 -0.00121 -0.00138
O14 -0.12963 -0.00798 -0.01241
O15 -0.00037 -0.00616 0.00009
O16 0.00086 -0.00008 0.00273
O17 -0.00063 0.00065 -0.00287
O18 -0.00090 0.00100 -0.00067
O19 0.00077 -0.00073 0.00107
O20 -0.00045 0.00038 -0.00073
O21 0.00466 0.00509 -0.00933
O22 0.00452 -0.00075 -0.00093
O23 0.00214 0.00059 0.00003
O24 0.00387 -0.01688 0.00876
O25 0.00149 -0.00073 -0.00022
O26 -0.00224 0.00150 -0.00007
O27 0.00170 -0.00203 -0.00058
O28 0.00101 0.00056 -0.00090
O29 -0.00063 0.00280 -0.00090
O30 -0.00052 -0.00070 0.00157
O31 0.00146 -0.00083 0.00003
O32 0.02890 0.00038 0.00107
O33 0.00185 0.00579 -0.00060
O34 0.00102 0.00139 0.00140
O35 -0.00085 -0.00079 -0.00175
O36 0.00012 -0.00038 0.00049
Xe1 0.00006 -0.00011 0.00032
Xe2 0.00043 0.00004 -0.00183
Xe3 -0.00103 0.00067 0.00014
Xe4 0.00044 0.00038 0.00016
Pb1 -0.00045 -0.00099 0.00177
Pb2 0.03953 0.02004 0.01978
Pb3 -0.00109 -0.00195 0.00058
Pb4 0.00629 0.00127 -0.00046
Pb5 0.00156 0.00074 -0.00086
Pb6 0.00305 -0.00086 -0.00155
Pb7 0.02336 -0.00064 0.00094
Pb8 0.02636 -0.01254 -0.00882
Pb9 -0.00011 -0.00063 0.00044
Pb10 -0.00813 -0.00064 -0.00133
Pb11 -0.00162 -0.00018 0.00171
Pb12 0.00156 -0.00049 -0.00023

O14 moved by -0.01499 0.00002 -0.00039; energy -186719.445968
Li1 0.00038 0.00027 -0.00054
Li2 -0.00428 -0.00019 0.00012
Li3 -0.00020 0.00014 0.00052
Li4 -0.00645 0.00209 -0.00016
Li5 -0.00020 -0.00089 0.00029
Li6 0.00573 0.00078 0.00071
Li7 -0.00068 0.00009 0.00211
Li8 0.00175 -0.00045 -0.00001
O1 0.00116 -0.00015 -0.00145
O2 0.00055 -0.00181 -0.00118
O3 -0.00406 0.00521 -0.00845
O4 0.00994 0.00083 0.00167
O5 0.00220 0.00126 0.00010
O6 -0.00278 -0.01740 0.01009
O7 -0.00110 0.00137 -0.00119
O8 0.00081 -0.00154 0.00227
O9 -0.00189 0.00296 0.00091
O10 -0.00055 0.00095 0.00112
O11 0.00057 0.00377 -0.00118
O12 -0.00012 0.00009 -0.00010
O13 0.00150 -0.00019 -0.00098
O14 0.12956 0.00271 0.00623
O15 -0.00100 0.00498 0.00039
O16 0.00058 -0.00025 0.00234
O17 -0.00030 0.00078 -0.00254
O18 -0.00095 0.00099 -0.00083
O19 -0.00195 -0.00106 0.00043
O20 -0.00021 0.00094 -0.00040
O21 -0.00462 -0.00507 0.00960
O22 -0.00475 -0.00009 -0.00034
O23 -0.00198 0.00038 -0.00039
O24 -0.00497 0.01793 -0.00940
O25 0.00091 -0.00038 -0.00025
O26 -0.00158 0.00112 -0.00008
O27 0.00224 -0.00276 -0.00078
O28 0.00080 0.00038 -0.00115
O29 -0.00033 -0.00144 0.00096
O30 -0.00033 -0.00066 0.00066
O31 -0.00156 -0.00041 0.00010
O32 -0.02957 0.00003 -0.00123
O33 0.00057 -0.00718 -0.00050
O34 0.00065 0.00111 0.00115
O35 -0.00059 -0.00055 -0.00152
O36 0.00014 -0.00035 0.00061
Xe1 0.00005 -0.00011 0.00030
Xe2 0.00027 -0.00012 -0.00162
Xe3 0.00062 0.00081 0.00033
Xe4 0.00039 0.00036 0.00021
Pb1 0.00107 -0.00125 0.00147
Pb2 -0.03891 -0.01802 -0.01798
Pb3 0.00050 -0.00063 0.00041
Pb4 -0.00960 0.00007 -0.00035
Pb5 0.00197 -0.00109 0.00290
Pb6 -0.00195 -0.00065 -0.00151
Pb7 -0.02427 -0.00225 -0.00021
Pb8 -0.02528 0.01326 0.01059
Pb9 -0.00032 -0.00040 -0.00005
Pb10 0.01199 -0.00079 -0.00109
Pb11 -0.00149 0.00180 -0.00138
Pb12 0.00194 0.00067 0.00011

O14 moved by -0.00016 0.01500 0.00016; energy -186719.445374
Li1 -0.00003 -0.00010 -0.00070
Li2 -0.00006 -0.00367 -0.00096
Li3 -0.00013 -0.00009 0.00030
Li4 -0.00128 0.05433 -0.00547
Li5 -0.00007 -0.00111 0.00046
Li6 0.00018 -0.00131 -0.00056
Li7 -0.00073 0.00012 0.00195
Li8 -0.00026 -0.00013 0.00015
O1 0.00056 -0.00095 -0.00205
O2 0.00145 -0.00214 -0.00017
O3 -0.00309 -0.00253 -0.00327
O4 -0.00083 0.01304 0.01727
O5 -0.00031 0.00563 -0.00031
O6 0.01316 0.01241 -0.00380
O7 -0.00111 0.00144 -0.00122
O8 0.00082 -0.00159 0.00230
O9 -0.00162 0.00251 0.00084
O10 -0.00063 0.00091 0.00075
O11 0.00021 0.00240 -0.00108
O12 0.00120 0.00337 -0.00131
O13 -0.00021 0.00358 -0.00548
O14 -0.00455 -0.20825 0.01313
O15 -0.00393 0.00857 0.00107
O16 0.00094 -0.00008 0.00279
O17 -0.00070 0.00062 -0.00296
O18 -0.00083 0.00108 -0.00042
O19 -0.00066 -0.00262 -0.00050
O20 -0.00191 -0.00037 0.00094
O21 0.00377 -0.00150 -0.00482
O22 -0.00067 0.00003 0.00196
O23 0.00029 0.00471 0.00024
O24 -0.01422 0.01313 -0.00465
O25 0.00175 -0.00088 -0.00020
O26 -0.00247 0.00165 -0.00009
O27 0.00195 -0.00233 -0.00068
O28 0.00089 0.00093 -0.00097
O29 -0.00012 0.00173 -0.00120
O30 -0.00134 0.00192 0.00029
O31 0.00008 0.00012 -0.00130
O32 -0.00123 -0.00610 -0.00139
O33 0.00493 0.00934 0.00054
O34 0.00085 0.00129 0.00130
O35 -0.00073 -0.00071 -0.00166
O36 0.00007 -0.00045 0.00027
Xe1 0.00006 -0.00020 0.00022
Xe2 0.00032 0.00007 -0.00185
Xe3 -0.00030 0.00068 -0.00004
Xe4 0.00034 0.00050 -0.00014
Pb1 0.00098 -0.00649 -0.00423
Pb2 0.03139 0.03848 0.01771
Pb3 -0.00013 0.00039 -0.00011
Pb4 -0.00216 0.00073 0.00601
Pb5 0.00368 -0.00770 0.00484
Pb6 0.00074 -0.00627 -0.00530
Pb7 0.00057 0.04472 -0.03521
Pb8 -0.02412 0.03464 0.01271
Pb9 -0.00039 0.00074 0.00042
Pb10 0.00205 -0.00110 0.00142
Pb11 -0.00383 -0.00622 0.00387
Pb12 0.00142 -0.00092 0.00048

O14 moved by 0.00016 -0.01500 -0.00016; energy -186719.445367
Li1 0.00021 0.00081 -0.00054
Li2 -0.00030 0.00343 0.00116
Li3 -0.00027 0.00030 0.00055
Li4 0.00140 -0.05888 0.00675
Li5 -0.00033 0.00002 0.00033
Li6 0.00027 0.00283 0.00169
Li7 -0.00076 -0.00007 0.00127
Li8 -0.00031 -0.00056 -0.00018
O1 0.00004 0.00092 0.00007
O2 -0.00008 -0.00094 -0.00247
O3 0.00292 0.00170 0.00551
O4 0.00100 -0.01103 -0.01517
O5 -0.00015 -0.00318 0.00045
O6 -0.01244 -0.01265 0.00431
O7 -0.00111 0.00133 -0.00117
O8 0.00081 -0.00152 0.00227
O9 -0.00167 0.00260 0.00083
O10 -0.00065 0.00085 0.00164
O11 0.00068 0.00205 0.00073
O12 -0.00165 -0.00388 0.00095
O13 -0.00021 -0.00499 0.00321
O14 0.00464 0.21122 -0.01412
O15 0.00264 -0.00980 -0.00058
O16 0.00050 -0.00025 0.00229
O17 -0.00023 0.00080 -0.00245
O18 -0.00102 0.00092 -0.00108
O19 -0.00052 0.00080 0.00198
O20 0.00122 0.00166 -0.00204
O21 -0.00376 0.00170 0.00488
O22 0.00047 -0.00082 -0.00314
O23 -0.00013 -0.00375 -0.00059
O24 0.01264 -0.01216 0.00405
O25 0.00067 -0.00024 -0.00027
O26 -0.00136 0.00098 -0.00006
O27 0.00198 -0.00246 -0.00067
O28 0.00091 0.00002 -0.00108
O29 -0.00084 -0.00032 0.00124
O30 0.00047 -0.00326 0.00194
O31 -0.00017 -0.00130 0.00146
O32 0.00054 0.00652 0.00118
O33 -0.00260 -0.01077 -0.00163
O34 0.00082 0.00121 0.00125
O35 -0.00070 -0.00063 -0.00162
O36 0.00019 -0.00028 0.00083
Xe1 0.00005 -0.00002 0.00041
Xe2 0.00038 -0.00015 -0.00159
Xe3 -0.00011 0.00080 0.00050
Xe4 0.00049 0.00024 0.00050
Pb1 -0.00035 0.00422 0.00740
Pb2 -0.03327 -0.03869 -0.01797
Pb3 -0.00045 -0.00292 0.00110
Pb4 -0.00115 0.00050 -0.00683
Pb5 -0.00019 0.00737 -0.00283
Pb6 0.00037 0.00484 0.00227
Pb7 -0.00139 -0.04632 0.03327
Pb8 0.02728 -0.03559 -0.01237
Pb9 -0.00005 -0.00174 -0.00001
Pb10 0.00181 -0.00041 -0.00380
Pb11 0.00075 0.00786 -0.00356
Pb12 0.00207 0.00109 -0.00061

O14 moved by -0.00046 -0.00163 0.01490; energy -186719.445933
Li1 0.00001 0.00070 0.00026
Li2 -0.00028 0.00041 0.00447
Li3 -0.00051 0.00004 0.00050
Li4 0.00013 -0.01361 0.01015
Li5 -0.00023 0.00021 0.00026
Li6 0.00019 0.00142 0.00197
Li7 -0.00068 0.00025 0.00073
Li8 -0.00031 -0.00066 0.00223
O1 -0.00026 0.00092 0.00128
O2 0.00124 -0.00057 -0.00071
O3 0.00842 -0.00557 0.01173
O4 -0.00184 0.01756 0.00872
O5 -0.00018 0.00047 -0.00358
O6 -0.00899 -0.00345 -0.01564
O7 -0.00101 0.00097 -0.00089
O8 0.00072 -0.00115 0.00192
O9 -0.00244 0.00381 0.00109
O10 -0.00101 0.00103 0.00133
O11 0.00056 0.00029 0.00079
O12 0.00142 0.00110 -0.00147
O13 -0.00061 -0.00631 -0.00380
O14 -0.00113 0.03493 -0.13010
O15 -0.00175 0.00179 -0.00459
O16 -0.00083 -0.00085 0.00071
O17 0.00122 0.00137 -0.00084
O18 -0.00134 0.00055 -0.00233
O19 -0.00060 0.00168 0.00389
O20 -0.00116 0.00090 0.00061
O21 -0.01043 -0.00520 0.01117
O22 -0.00078 0.00155 -0.00264
O23 0.00029 -0.00131 -0.00301
O24 0.00968 -0.00313 -0.01583
O25 -0.00162 0.00113 -0.00025
O26 0.00100 -0.00043 -0.00001
O27 0.00284 -0.00364 -0.00086
O28 0.00072 0.00181 -0.00074
O29 -0.00035 -0.00326 0.00201
O30 -0.00158 -0.00001 0.00020
O31 0.00022 -0.00411 -0.00395
O32 0.00052 0.00296 -0.00460
O33 0.00249 0.00156 -0.00603
O34 -0.00005 0.00057 0.00065
O35 0.00003 -0.00005 -0.00094
O36 0.00046 0.00013 0.00206
Xe1 0.00005 -0.00009 0.00019
Xe2 0.00027 0.00002 -0.00188
Xe3 -0.00017 0.00085 -0.00003
Xe4 0.00067 -0.00009 0.00159
Pb1 0.00039 -0.00549 -0.00333
Pb2 0.01447 0.00193 0.03488
Pb3 -0.00025 -0.00590 0.00169
Pb4 -0.00057 0.00749 -0.00651
Pb5 0.00116 0.00191 0.00818
Pb6 0.00031 -0.00152 0.00108
Pb7 -0.00242 -0.03432 0.06598
Pb8 -0.00881 -0.00137 0.03168
Pb9 -0.00007 -0.00166 -0.00161
Pb10 0.00144 0.00695 -0.00289
Pb11 -0.00104 0.00324 0.00681
Pb12 0.00239 0.00121 -0.00172

O14 moved by 0.00046 0.00163 -0.01490; energy -186719.445939
Li1 0.00017 0.00001 -0.00149
Li2 -0.00009 -0.00060 -0.00426
Li3 0.00011 0.00017 0.00035
Li4 -0.00012 0.01476 -0.00994
Li5 -0.00017 -0.00129 0.00054
Li6 0.00027 0.00012 -0.00083
Li7 -0.00081 -0.00019 0.00249
Li8 -0.00025 -0.00004 -0.00227
O1 0.00086 -0.00095 -0.00326
O2 0.00012 -0.00250 -0.00195
O3 -0.00842 0.00464 -0.00936
O4 0.00201 -0.01543 -0.00683
O5 -0.00028 0.00200 0.00371
O6 0.00926 0.00272 0.01645
O7 -0.00120 0.00179 -0.00149
O8 0.00091 -0.00196 0.00264
O9 -0.00085 0.00129 0.00059
O10 -0.00026 0.00073 0.00106
O11 0.00033 0.00412 -0.00115
O12 -0.00186 -0.00159 0.00109
O13 0.00018 0.00488 0.00144
O14 0.00136 -0.04079 0.13168
O15 0.00041 -0.00289 0.00513
O16 0.00227 0.00051 0.00436
O17 -0.00215 0.00006 -0.00456
O18 -0.00052 0.00144 0.00083
O19 -0.00059 -0.00347 -0.00238
O20 0.00048 0.00041 -0.00173
O21 0.01021 0.00528 -0.01093
O22 0.00060 -0.00238 0.00139
O23 -0.00013 0.00226 0.00263
O24 -0.01081 0.00362 0.01556
O25 0.00404 -0.00226 -0.00022
O26 -0.00483 0.00305 -0.00014
O27 0.00109 -0.00114 -0.00050
O28 0.00108 -0.00087 -0.00132
O29 -0.00061 0.00463 -0.00197
O30 0.00069 -0.00133 0.00201
O31 -0.00032 0.00289 0.00405
O32 -0.00123 -0.00258 0.00435
O33 -0.00010 -0.00284 0.00500
O34 0.00173 0.00194 0.00190
O35 -0.00147 -0.00129 -0.00233
O36 -0.00020 -0.00085 -0.00096
Xe1 0.00006 -0.00013 0.00044
Xe2 0.00043 -0.00010 -0.00157
Xe3 -0.00024 0.00063 0.00048
Xe4 0.00016 0.00083 -0.00124
Pb1 0.00024 0.00322 0.00651
Pb2 -0.01617 -0.00134 -0.03520
Pb3 -0.00034 0.00334 -0.00067
Pb4 -0.00274 -0.00616 0.00568
Pb5 0.00236 -0.00228 -0.00609
Pb6 0.00080 0.00002 -0.00421
Pb7 0.00162 0.03523 -0.07002
Pb8 0.01180 0.00107 -0.03135
Pb9 -0.00038 0.00065 0.00203
Pb10 0.00243 -0.00838 0.00053
Pb11 -0.00206 -0.00164 -0.00642
Pb12 0.00110 -0.00103 0.00160

O15 moved by 0.01499 -0.00002 0.00039; energy -186719.446016
Li1 0.00058 0.00084 -0.00201
Li2 0.00016 -0.00131 0.00050
Li3 -0.00028 0.00015 0.00046
Li4 0.01284 -0.00030 -0.00131
Li5 -0.00006 -0.00021 0.00039
Li6 0.00025 0.00186 0.00191
Li7 -0.00078 -0.00003 0.00148
Li8 0.00119 -0.00226 0.00051
O1 0.00026 0.00045 -0.00034
O2 0.00070 -0.00135 -0.00132
O3 -0.00155 -0.00019 0.00134
O4 0.00007 0.00082 0.00007
O5 0.00200 0.01463 -0.00970
O6 -0.00098 -0.00006 -0.00043
O7 -0.00108 0.00136 -0.00121
O8 0.00080 -0.00153 0.00226
O9 -0.00186 0.00289 0.00090
O10 -0.00055 0.00099 0.00148
O11 -0.00118 0.00209 0.00026
O12 -0.00124 0.00071 -0.00180
O13 -0.00115 -0.00212 -0.01127
O14 0.00052 -0.00366 -0.00224
O15 -0.12160 -0.03090 -0.02889
O16 0.00041 -0.00031 0.00218
O17 -0.00014 0.00085 -0.00236
O18 -0.00102 0.00090 -0.00112
O19 -0.00056 -0.00090 0.00080
O20 -0.00025 0.00057 -0.00032
O21 0.00185 0.00042 0.00023
O22 -0.00041 -0.00031 0.00028
O23 0.00874 -0.00600 0.00360
O24 0.00098 0.00097 -0.00151
O25 0.00036 -0.00006 -0.00024
O26 -0.00105 0.00082 -0.00009
O27 0.00219 -0.00272 -0.00073
O28 0.00071 0.00069 -0.00103
O29 0.00192 0.00025 0.00125
O30 0.00138 -0.00163 0.00224
O31 0.01205 0.00191 0.01485
O32 0.00164 0.00464 0.00145
O33 0.02948 -0.00025 -0.00811
O34 0.00065 0.00111 0.00115
O35 -0.00056 -0.00055 -0.00150
O36 0.00019 -0.00025 0.00087
Xe1 0.00003 -0.00026 0.00044
Xe2 0.00045 0.00028 -0.00148
Xe3 -0.00026 0.00061 0.00049
Xe4 0.00043 0.00038 0.00016
Pb1 -0.00064 -0.00113 0.00211
Pb2 0.00128 -0.00147 0.00022
Pb3 -0.00011 -0.00170 -0.00014
Pb4 -0.00182 0.00249 0.00120
Pb5 0.02342 0.00268 0.00144
Pb6 0.04531 0.02328 0.03160
Pb7 -0.00042 -0.00113 0.00046
Pb8 -0.00078 -0.00094 0.00078
Pb9 -0.00018 -0.00072 -0.00008
Pb10 0.00233 -0.00436 -0.00648
Pb11 -0.01667 -0.00145 0.00691
Pb12 0.00204 0.00040 -0.00071

O15 moved by -0.01499 0.00002 -0.00039; energy -186719.446023
Li1 -0.00040 -0.00015 0.00078
Li2 -0.00051 0.00105 -0.00029
Li3 -0.00012 0.00006 0.00039
Li4 -0.01378 0.00198 0.00235
Li5 -0.00033 -0.00088 0.00042
Li6 0.00020 -0.00036 -0.00079
Li7 -0.00071 0.00008 0.00174
Li8 -0.00058 0.00212 -0.00016
O1 0.00035 -0.00048 -0.00163
O2 0.00067 -0.00171 -0.00133
O3 0.00138 -0.00070 0.00090
O4 0.00010 0.00101 0.00174
O5 -0.00230 -0.01237 0.00994
O6 0.00130 -0.00054 0.00108
O7 -0.00113 0.00140 -0.00117
O8 0.00084 -0.00157 0.00230
O9 -0.00143 0.00221 0.00078
O10 -0.00072 0.00077 0.00091
O11 0.00206 0.00233 -0.00061
O12 0.00075 -0.00123 0.00146
O13 0.00089 0.00072 0.00891
O14 -0.00019 0.00285 0.00090
O15 0.12288 0.03019 0.03105
O16 0.00104 -0.00003 0.00290
O17 -0.00080 0.00058 -0.00306
O18 -0.00083 0.00110 -0.00038
O19 -0.00062 -0.00092 0.00068
O20 -0.00042 0.00074 -0.00079
O21 -0.00185 -0.00028 -0.00014
O22 0.00021 -0.00043 -0.00141
O23 -0.00861 0.00688 -0.00393
O24 -0.00216 -0.00035 0.00109
O25 0.00206 -0.00106 -0.00023
O26 -0.00278 0.00181 -0.00006
O27 0.00174 -0.00206 -0.00063
O28 0.00110 0.00025 -0.00103
O29 -0.00285 0.00113 -0.00122
O30 -0.00225 0.00030 -0.00005
O31 -0.01215 -0.00310 -0.01453
O32 -0.00235 -0.00420 -0.00163
O33 -0.02746 -0.00116 0.00705
O34 0.00103 0.00140 0.00140
O35 -0.00088 -0.00079 -0.00178
O36 0.00007 -0.00047 0.00023
Xe1 0.00007 0.00004 0.00019
Xe2 0.00025 -0.00036 -0.00197
Xe3 -0.00014 0.00086 -0.00002
Xe4 0.00040 0.00036 0.00019
Pb1 0.00129 -0.00116 0.00108
Pb2 -0.00409 0.00138 -0.00104
Pb3 -0.00048 -0.00084 0.00111
Pb4 -0.00148 -0.00115 -0.00194
Pb5 -0.01992 -0.00263 0.00017
Pb6 -0.04690 -0.02658 -0.03714
Pb7 -0.00046 -0.00153 -0.00025
Pb8 0.00483 -0.00002 -0.00096
Pb9 -0.00026 -0.00029 0.00048
Pb10 0.00154 0.00292 0.00410
Pb11 0.01350 0.00315 -0.00668
Pb12 0.00145 -0.00024 0.00061

O15 moved by -0.00016 0.01500 0.00016; energy -186719.445990
Li1 -0.00043 -0.00103 0.00111
Li2 0.00063 -0.00379 0.00003
Li3 -0.00019 -0.00003 0.00043
Li4 0.00171 0.00879 -0.00058
Li5 -0.00020 -0.00040 0.00074
Li6 -0.00006 -0.00228 -0.00036
Li7 -0.00078 0.00019 0.00150
Li8 -0.00594 0.00569 -0.00150
O1 0.00027 0.00001 -0.00048
O2 0.00069 -0.00117 -0.00125
O3 -0.00007 -0.00133 0.00381
O4 -0.00023 0.00356 0.00246
O5 0.01860 0.01360 -0.00337
O6 0.00059 0.00296 0.00055
O7 -0.00113 0.00152 -0.00133
O8 0.00084 -0.00172 0.00245
O9 -0.00151 0.00229 0.00079
O10 -0.00073 0.00078 0.00038
O11 0.00044 0.00159 -0.00021
O12 -0.00023 -0.00072 -0.00037
O13 -0.00117 -0.00775 -0.00109
O14 -0.00554 0.00876 0.00249
O15 -0.03067 -0.12672 0.03596
O16 0.00091 -0.00007 0.00280
O17 -0.00067 0.00064 -0.00293
O18 -0.00090 0.00102 -0.00066
O19 -0.00053 -0.00072 0.00121
O20 -0.00030 0.00111 -0.00052
O21 0.00019 -0.00202 0.00243
O22 -0.00027 0.00153 0.00100
O23 -0.00571 0.00278 -0.00487
O24 -0.00114 0.00536 -0.00043
O25 0.00119 -0.00055 -0.00029
O26 -0.00189 0.00130 -0.00006
O27 0.00182 -0.00217 -0.00062
O28 0.00101 0.00099 -0.00132
O29 -0.00030 -0.00013 0.00009
O30 -0.00112 0.00012 -0.00265
O31 0.00219 -0.00670 0.00129
O32 0.00421 0.00614 0.00402
O33 -0.00086 -0.00985 -0.00259
O34 0.00106 0.00141 0.00144
O35 -0.00089 -0.00081 -0.00181
O36 0.00010 -0.00039 0.00050
Xe1 0.00006 -0.00032 0.00069
Xe2 0.00052 0.00007 -0.00182
Xe3 -0.00029 0.00076 0.00058
Xe4 0.00040 0.00039 0.00012
Pb1 0.00136 -0.00400 0.00231
Pb2 -0.00160 -0.00829 -0.00590
Pb3 -0.00047 -0.00219 -0.00046
Pb4 -0.00116 0.00318 -0.00075
Pb5 -0.00240 0.06914 -0.05418
Pb6 0.02842 0.03608 0.01835
Pb7 0.00027 -0.00535 0.00121
Pb8 0.00222 -0.00446 -0.00459
Pb9 -0.00016 -0.00078 0.00015
Pb10 0.00134 0.00187 -0.00185
Pb11 -0.00290 0.01148 0.00698
Pb12 0.00144 0.00060 0.00103

O15 moved by 0.00016 -0.01500 -0.00016; energy -186719.445996
Li1 0.00061 0.00174 -0.00235
Li2 -0.00100 0.00356 0.00017
Li3 -0.00021 0.00024 0.00042
Li4 -0.00224 -0.00745 0.00134
Li5 -0.00020 -0.00069 0.00006
Li6 0.00051 0.00379 0.00150
Li7 -0.00070 -0.00013 0.00172
Li8 0.00564 -0.00621 0.00155
O1 0.00034 -0.00005 -0.00149
O2 0.00068 -0.00190 -0.00139
O3 -0.00009 0.00042 -0.00154
O4 0.00040 -0.00173 -0.00064
O5 -0.01968 -0.01149 0.00365
O6 -0.00027 -0.00356 0.00009
O7 -0.00108 0.00125 -0.00105
O8 0.00080 -0.00139 0.00212
O9 -0.00178 0.00281 0.00089
O10 -0.00054 0.00099 0.00202
O11 0.00044 0.00283 -0.00016
O12 -0.00021 0.00031 -0.00006
O13 0.00078 0.00637 -0.00140
O14 0.00576 -0.00951 -0.00380
O15 0.03054 0.12772 -0.03897
O16 0.00054 -0.00026 0.00228
O17 -0.00026 0.00078 -0.00248
O18 -0.00095 0.00097 -0.00084
O19 -0.00065 -0.00110 0.00028
O20 -0.00038 0.00019 -0.00058
O21 -0.00020 0.00214 -0.00232
O22 0.00007 -0.00228 -0.00212
O23 0.00603 -0.00186 0.00455
O24 -0.00004 -0.00474 -0.00003
O25 0.00123 -0.00058 -0.00018
O26 -0.00194 0.00132 -0.00009
O27 0.00211 -0.00261 -0.00074
O28 0.00079 -0.00004 -0.00073
O29 -0.00064 0.00152 -0.00006
O30 0.00025 -0.00146 0.00490
O31 -0.00229 0.00551 -0.00123
O32 -0.00485 -0.00570 -0.00419
O33 0.00335 0.00851 0.00148
O34 0.00061 0.00110 0.00111
O35 -0.00055 -0.00053 -0.00147
O36 0.00015 -0.00033 0.00060
Xe1 0.00005 0.00010 -0.00006
Xe2 0.00018 -0.00015 -0.00163
Xe3 -0.00011 0.00072 -0.00012
Xe4 0.00043 0.00035 0.00023
Pb1 -0.00074 0.00171 0.00085
Pb2 -0.00122 0.00813 0.00503
Pb3 -0.00012 -0.00036 0.00141
Pb4 -0.00214 -0.00182 -0.00002
Pb5 0.00623 -0.07171 0.06002
Pb6 -0.02824 -0.03759 -0.02201
Pb7 -0.00114 0.00267 -0.00097
Pb8 0.00184 0.00351 0.00438
Pb9 -0.00028 -0.00023 0.00025
Pb10 0.00252 -0.00327 -0.00052
Pb11 -0.00020 -0.01009 -0.00664
Pb12 0.00205 -0.00045 -0.00116

O15 moved by -0.00046 -0.00163 0.01490; energy -186719.445785
Li1 0.00062 0.00141 -0.00172
Li2 -0.00075 0.00117 0.00088
Li3 -0.00050 0.00030 0.00060
Li4 -0.00271 0.00040 0.01377
Li5 -0.00025 0.00062 -0.00014
Li6 0.00062 0.00158 0.00367
Li7 -0.00070 -0.00033 0.00107
Li8 -0.00114 -0.00038 0.01098
O1 0.00004 0.00104 -0.00024
O2 0.00096 -0.00105 -0.00133
O3 0.00008 0.00240 0.00041
O4 0.00026 0.00003 -0.00078
O5 -0.01366 -0.00546 -0.01541
O6 -0.00043 -0.00035 -0.00279
O7 -0.00102 0.00110 -0.00105
O8 0.00075 -0.00126 0.00196
O9 -0.00264 0.00414 0.00111
O10 -0.00054 0.00093 0.00211
O11 0.00052 0.00256 0.00145
O12 0.00060 0.00129 -0.00371
O13 -0.01645 0.00145 0.01488
O14 0.00075 -0.00047 -0.00576
O15 -0.01916 0.05580 -0.15093
O16 -0.00071 -0.00082 0.00083
O17 0.00107 0.00132 -0.00102
O18 -0.00132 0.00057 -0.00233
O19 -0.00056 0.00015 0.00130
O20 -0.00029 0.00041 -0.00006
O21 -0.00008 0.00310 -0.00105
O22 -0.00014 -0.00060 -0.00144
O23 0.00666 -0.00353 -0.00233
O24 0.00052 -0.00056 -0.00363
O25 -0.00174 0.00118 -0.00021
O26 0.00115 -0.00044 -0.00008
O27 0.00306 -0.00396 -0.00091
O28 0.00041 0.00102 -0.00047
O29 -0.00169 -0.00056 0.00424
O30 0.00064 -0.00389 0.00389
O31 0.01552 0.00174 0.01112
O32 0.00023 0.00095 -0.00289
O33 0.00674 -0.00208 -0.02216
O34 -0.00016 0.00046 0.00058
O35 0.00013 0.00002 -0.00088
O36 0.00042 0.00012 0.00200
Xe1 -0.00007 -0.00011 0.00001
Xe2 0.00076 0.00005 -0.00178
Xe3 -0.00021 0.00076 0.00028
Xe4 0.00041 0.00041 0.00013
Pb1 -0.00198 0.00051 0.00100
Pb2 -0.00099 -0.00268 0.00463
Pb3 0.00018 -0.00286 0.00025
Pb4 -0.00204 -0.00555 -0.00704
Pb5 0.01055 -0.05890 0.08930
Pb6 0.01672 0.01332 0.04995
Pb7 -0.00118 -0.00021 0.00413
Pb8 0.00128 -0.00169 0.00455
Pb9 -0.00016 -0.00115 -0.00061
Pb10 0.00228 -0.00664 -0.00664
Pb11 -0.00330 0.00165 0.01115
Pb12 0.00266 0.00155 -0.00294

O15 moved by 0.00046 0.00163 -0.01490; energy -186719.445809
Li1 -0.00044 -0.00070 0.00048
Li2 0.00039 -0.00142 -0.00067
Li3 0.00010 -0.00009 0.00026
Li4 0.00244 0.00078 -0.01316
Li5 -0.00014 -0.00169 0.00094
Li6 -0.00016 -0.00008 -0.00254
Li7 -0.00078 0.00037 0.00215
Li8 0.00064 -0.00025 -0.01093
O1 0.00056 -0.00106 -0.00174
O2 0.00040 -0.00201 -0.00133
O3 -0.00024 -0.00326 0.00181
O4 -0.00008 0.00179 0.00257
O5 0.01320 0.00800 0.01533
O6 0.00075 -0.00026 0.00344
O7 -0.00119 0.00166 -0.00132
O8 0.00088 -0.00184 0.00259
O9 -0.00065 0.00096 0.00057
O10 -0.00072 0.00082 0.00027
O11 0.00038 0.00186 -0.00180
O12 -0.00100 -0.00162 0.00310
O13 0.01561 -0.00273 -0.01685
O14 -0.00040 -0.00042 0.00438
O15 0.01840 -0.05099 0.14582
O16 0.00214 0.00048 0.00424
O17 -0.00200 0.00011 -0.00438
O18 -0.00053 0.00143 0.00082
O19 -0.00062 -0.00196 0.00018
O20 -0.00039 0.00090 -0.00106
O21 0.00006 -0.00291 0.00110
O22 -0.00005 -0.00015 0.00028
O23 -0.00638 0.00444 0.00189
O24 -0.00170 0.00116 0.00321
O25 0.00415 -0.00230 -0.00026
O26 -0.00497 0.00306 -0.00007
O27 0.00088 -0.00083 -0.00045
O28 0.00139 -0.00007 -0.00159
O29 0.00072 0.00192 -0.00417
O30 -0.00150 0.00252 -0.00168
O31 -0.01527 -0.00286 -0.01076
O32 -0.00096 -0.00059 0.00265
O33 -0.00426 0.00080 0.02104
O34 0.00183 0.00204 0.00197
O35 -0.00157 -0.00136 -0.00240
O36 -0.00016 -0.00084 -0.00090
Xe1 0.00018 -0.00012 0.00063
Xe2 -0.00006 -0.00014 -0.00168
Xe3 -0.00019 0.00072 0.00018
Xe4 0.00042 0.00033 0.00022
Pb1 0.00259 -0.00280 0.00221
Pb2 -0.00182 0.00260 -0.00538
Pb3 -0.00077 0.00030 0.00074
Pb4 -0.00128 0.00680 0.00621
Pb5 -0.00628 0.05284 -0.08132
Pb6 -0.01688 -0.01558 -0.05372
Pb7 0.00031 -0.00244 -0.00395
Pb8 0.00276 0.00074 -0.00465
Pb9 -0.00028 0.00013 0.00102
Pb10 0.00159 0.00515 0.00423
Pb11 0.00014 0.00000 -0.01058
Pb12 0.00083 -0.00137 0.00281

O16 moved by 0.01499 -0.00002 0.00039; energy -186719.443459
Li1 -0.00001 0.00043 0.00006
Li2 -0.00019 -0.00004 0.00054
Li3 -0.00054 0.00034 -0.00122
Li4 -0.00001 0.00038 0.00060
Li5 -0.00022 -0.00150 0.00068
Li6 0.00025 0.00080 0.00135
Li7 -0.00150 -0.00054 -0.00367
Li8 -0.00031 -0.00047 0.00064
O1 0.00146 0.00019 0.00196
O2 -0.00136 -0.00436 0.00024
O3 0.00007 -0.00046 0.00106
O4 0.00028 0.00043 -0.00013
O5 -0.00028 0.00140 -0.00143
O6 -0.00017 -0.00030 -0.00124
O7 -0.00092 0.00100 -0.00099
O8 0.00077 -0.00109 0.00176
O9 -0.00062 0.00127 0.00036
O10 0.00057 -0.00047 -0.00093
O11 0.00023 0.00289 0.00054
O12 0.00004 0.00039 -0.00174
O13 0.00009 -0.00098 -0.00227
O14 0.00033 -0.00018 -0.00211
O15 -0.00093 -0.00039 -0.00109
O16 -0.45781 -0.16622 -0.51567
O17 0.45307 0.16972 0.51828
O18 -0.00224 -0.00127 -0.00585
O19 -0.00123 -0.00217 0.00356
O20 0.00040 -0.00089 0.00038
O21 0.00002 0.00107 -0.00090
O22 -0.00006 -0.00100 -0.00206
O23 0.00018 0.00028 -0.00120
O24 -0.00017 0.00028 -0.00177
O25 -0.00544 0.00331 -0.00068
O26 0.00487 -0.00241 -0.00017
O27 0.00075 -0.00206 -0.00023
O28 0.00151 -0.00330 -0.00202
O29 -0.00019 0.00451 -0.00207
O30 -0.00047 -0.00043 -0.00054
O31 -0.00023 -0.00082 -0.00086
O32 -0.00053 0.00007 -0.00105
O33 0.00150 -0.00054 -0.00185
O34 0.00181 0.00015 0.00095
O35 0.00252 -0.00104 -0.00212
O36 0.00150 0.00239 0.00575
Xe1 0.00014 -0.00002 0.00007
Xe2 0.00041 0.00001 -0.00172
Xe3 -0.00016 0.00063 0.00062
Xe4 0.00135 0.00016 -0.00028
Pb1 0.00069 0.00007 0.00478
Pb2 -0.00122 0.00018 0.00136
Pb3 -0.00092 0.00404 0.00121
Pb4 -0.00334 -0.00074 -0.00056
Pb5 0.00178 -0.00060 0.00305
Pb6 0.00049 -0.00071 0.00039
Pb7 -0.00046 -0.00113 0.00258
Pb8 0.00187 -0.00055 0.00212
Pb9 -0.00042 0.00277 -0.00374
Pb10 0.00355 -0.00221 -0.00117
Pb11 -0.00171 0.00039 0.00236
Pb12 0.00117 -0.00072 0.00609

O16 moved by -0.01499 0.00002 -0.00039; energy -186719.443512
Li1 0.00021 0.00025 -0.00144
Li2 -0.00017 -0.00023 -0.00042
Li3 0.00013 -0.00026 0.00236
Li4 0.00001 0.00065 -0.00020
Li5 -0.00019 0.00061 0.00002
Li6 0.00020 0.00069 -0.00038
Li7 0.00001 0.00102 0.00833
Li8 -0.00024 -0.00017 -0.00080
O1 -0.00117 -0.00036 -0.00459
O2 0.00319 0.00190 -0.00323
O3 -0.00026 -0.00043 0.00121
O4 -0.00014 0.00149 0.00213
O5 -0.00017 0.00106 0.00184
O6 0.00055 -0.00030 0.00219
O7 -0.00132 0.00183 -0.00142
O8 0.00087 -0.00209 0.00288
O9 -0.00253 0.00334 0.00125
O10 -0.00202 0.00254 0.00376
O11 0.00076 0.00131 -0.00096
O12 -0.00055 -0.00102 0.00170
O13 -0.00058 -0.00036 0.00018
O14 -0.00005 -0.00068 0.00103
O15 -0.00036 -0.00081 0.00186
O16 0.43680 0.15126 0.47625
O17 -0.43156 -0.15369 -0.47975
O18 0.00055 0.00347 0.00504
O19 0.00025 0.00055 -0.00273
O20 -0.00125 0.00258 -0.00179
O21 -0.00003 -0.00115 0.00116
O22 -0.00016 0.00038 0.00122
O23 -0.00004 0.00074 0.00105
O24 -0.00109 0.00035 0.00164
O25 0.00888 -0.00505 0.00026
O26 -0.00974 0.00562 0.00006
O27 0.00287 -0.00225 -0.00102
O28 0.00014 0.00511 0.00026
O29 -0.00089 -0.00396 0.00265
O30 -0.00040 -0.00093 0.00312
O31 0.00018 -0.00036 0.00119
O32 -0.00012 0.00037 0.00105
O33 0.00082 -0.00085 0.00104
O34 0.00068 0.00262 0.00193
O35 -0.00482 -0.00060 -0.00156
O36 -0.00141 -0.00341 -0.00530
Xe1 0.00000 -0.00017 0.00057
Xe2 0.00029 -0.00010 -0.00172
Xe3 -0.00024 0.00084 -0.00020
Xe4 -0.00052 0.00053 0.00061
Pb1 -0.00020 -0.00269 -0.00223
Pb2 -0.00163 -0.00033 -0.00254
Pb3 0.00057 -0.00776 -0.00043
Pb4 0.00043 0.00246 -0.00018
Pb5 0.00174 0.00032 -0.00142
Pb6 0.00062 -0.00079 -0.00382
Pb7 -0.00040 -0.00156 -0.00284
Pb8 0.00221 -0.00040 -0.00272
Pb9 0.00009 -0.00453 0.00510
Pb10 -0.00006 0.00120 -0.00126
Pb11 -0.00138 0.00129 -0.00247
Pb12 0.00261 0.00086 -0.00763

O16 moved by -0.00016 0.01500 0.00016; energy -186719.446474
Li1 0.00003 0.00039 -0.00027
Li2 -0.00019 -0.00007 0.00031
Li3 -0.00038 0.00000 -0.00046
Li4 -0.00001 0.00044 0.00040
Li5 -0.00020 -0.00112 0.00047
Li6 0.00024 0.00078 0.00093
Li7 -0.00167 -0.00002 -0.00111
Li8 -0.00030 -0.00040 0.00028
O1 0.00115 -0.00013 0.00071
O2 -0.00051 -0.00310 -0.00043
O3 -0.00009 -0.00058 0.00126
O4 0.00019 0.00065 0.00039
O5 -0.00027 0.00132 -0.00065
O6 0.00000 -0.00031 -0.00040
O7 -0.00101 0.00118 -0.00112
O8 0.00084 -0.00143 0.00215
O9 -0.00079 0.00356 0.00107
O10 0.00008 0.00021 0.00016
O11 0.00022 0.00263 0.00035
O12 -0.00010 0.00012 -0.00101
O13 -0.00007 -0.00081 -0.00166
O14 0.00025 -0.00032 -0.00131
O15 -0.00078 -0.00047 -0.00036
O16 -0.15256 -0.06137 -0.17422
O17 0.15469 0.05612 0.17376
O18 -0.00126 0.00074 -0.00376
O19 -0.00094 -0.00185 0.00221
O20 -0.00007 0.00005 -0.00040
O21 0.00003 0.00054 -0.00038
O22 -0.00008 -0.00074 -0.00134
O23 0.00015 0.00040 -0.00066
O24 -0.00039 0.00028 -0.00094
O25 -0.00213 0.00136 -0.00048
O26 0.00147 -0.00057 -0.00013
O27 0.00112 -0.00123 -0.00014
O28 0.00125 -0.00155 -0.00155
O29 -0.00020 0.00283 -0.00101
O30 -0.00046 -0.00052 0.00031
O31 -0.00015 -0.00065 -0.00031
O32 -0.00046 0.00012 -0.00053
O33 0.00133 -0.00060 -0.00113
O34 0.00032 0.00345 0.00241
O35 -0.00081 -0.00156 -0.00252
O36 0.00094 0.00158 0.00371
Xe1 0.00023 0.00014 0.00007
Xe2 0.00036 -0.00002 -0.00174
Xe3 -0.00018 0.00070 0.00042
Xe4 -0.00007 0.00085 0.00066
Pb1 0.00058 -0.00054 0.00326
Pb2 -0.00132 0.00015 0.00036
Pb3 -0.00074 0.00166 0.00105
Pb4 -0.00260 -0.00008 -0.00076
Pb5 0.00175 -0.00046 0.00198
Pb6 0.00052 -0.00074 -0.00064
Pb7 -0.00046 -0.00121 0.00123
Pb8 0.00195 -0.00045 0.00094
Pb9 -0.00116 0.00212 -0.00225
Pb10 0.00284 -0.00138 -0.00139
Pb11 -0.00161 0.00056 0.00117
Pb12 0.00148 -0.00066 0.00314

O16 moved by 0.00016 -0.01500 -0.00016; energy -186719.446438
Li1 0.00016 0.00031 -0.00101
Li2 -0.00018 -0.00017 -0.00012
Li3 -0.00002 0.00020 0.00140
Li4 0.00000 0.00057 0.00006
Li5 -0.00019 0.00010 0.00031
Li6 0.00021 0.00072 0.00016
Li7 0.00022 0.00014 0.00461
Li8 -0.00026 -0.00026 -0.00034
O1 -0.00059 0.00007 -0.00281
O2 0.00202 0.00020 -0.00232
O3 -0.00008 -0.00030 0.00099
O4 -0.00002 0.00119 0.00146
O5 -0.00019 0.00115 0.00086
O6 0.00033 -0.00030 0.00113
O7 -0.00121 0.00160 -0.00126
O8 0.00079 -0.00169 0.00242
O9 -0.00254 0.00145 0.00058
O10 -0.00141 0.00163 0.00234
O11 0.00069 0.00174 -0.00073
O12 -0.00037 -0.00066 0.00073
O13 -0.00037 -0.00057 -0.00062
O14 0.00005 -0.00051 0.00003
O15 -0.00054 -0.00069 0.00093
O16 0.15596 0.06770 0.18166
O17 -0.15756 -0.06144 -0.18155
O18 -0.00050 0.00145 0.00244
O19 -0.00021 0.00010 -0.00088
O20 -0.00066 0.00136 -0.00081
O21 -0.00004 -0.00046 0.00052
O22 -0.00013 0.00002 0.00027
O23 0.00001 0.00058 0.00035
O24 -0.00081 0.00033 0.00058
O25 0.00485 -0.00267 0.00004
O26 -0.00560 0.00337 -0.00001
O27 0.00283 -0.00357 -0.00123
O28 0.00050 0.00273 -0.00042
O29 -0.00078 -0.00168 0.00117
O30 -0.00041 -0.00083 0.00200
O31 0.00006 -0.00056 0.00048
O32 -0.00022 0.00030 0.00039
O33 0.00104 -0.00076 0.00013
O34 0.00144 -0.00096 0.00015
O35 -0.00074 0.00021 -0.00077
O36 -0.00073 -0.00238 -0.00280
Xe1 -0.00012 -0.00036 0.00057
Xe2 0.00034 -0.00006 -0.00171
Xe3 -0.00022 0.00077 0.00003
Xe4 0.00089 -0.00012 -0.00031
Pb1 -0.00001 -0.00183 -0.00025
Pb2 -0.00150 -0.00027 -0.00126
Pb3 0.00024 -0.00453 -0.00014
Pb4 -0.00061 0.00147 -0.00002
Pb5 0.00177 0.00012 -0.00003
Pb6 0.00058 -0.00074 -0.00252
Pb7 -0.00042 -0.00145 -0.00114
Pb8 0.00211 -0.00050 -0.00122
Pb9 0.00065 -0.00329 0.00290
Pb10 0.00092 0.00002 -0.00099
Pb11 -0.00149 0.00108 -0.00093
Pb12 0.00207 0.00087 -0.00362

O16 moved by -0.00046 -0.00163 0.01490; energy -186719.443355
Li1 -0.00003 0.00046 0.00017
Li2 -0.00019 -0.00001 0.00058
Li3 -0.00051 0.00037 -0.00151
Li4 -0.00001 0.00035 0.00061
Li5 -0.00022 -0.00177 0.00071
Li6 0.00025 0.00083 0.00140
Li7 -0.00247 -0.00103 -0.00451
Li8 -0.00032 -0.00050 0.00069
O1 0.00209 0.00019 0.00381
O2 -0.00169 -0.00500 0.00055
O3 0.00003 -0.00061 0.00124
O4 0.00032 0.00033 -0.00023
O5 -0.00030 0.00141 -0.00154
O6 -0.00020 -0.00033 -0.00137
O7 -0.00089 0.00086 -0.00089
O8 0.00074 -0.00090 0.00159
O9 -0.00064 0.00145 0.00038
O10 0.00079 -0.00070 -0.00126
O11 0.00010 0.00327 0.00095
O12 0.00008 0.00053 -0.00198
O13 0.00014 -0.00096 -0.00232
O14 0.00036 -0.00018 -0.00218
O15 -0.00093 -0.00034 -0.00116
O16 -0.46951 -0.17381 -0.52403
O17 0.47065 0.17506 0.52265
O18 -0.00243 -0.00164 -0.00603
O19 -0.00212 -0.00272 0.00539
O20 0.00042 -0.00115 0.00043
O21 0.00004 0.00115 -0.00083
O22 -0.00006 -0.00118 -0.00225
O23 0.00021 0.00027 -0.00129
O24 -0.00013 0.00024 -0.00190
O25 -0.00610 0.00369 -0.00069
O26 0.00554 -0.00279 -0.00021
O27 0.00075 -0.00204 -0.00026
O28 0.00163 -0.00400 -0.00224
O29 0.00008 0.00548 -0.00231
O30 -0.00048 -0.00035 -0.00076
O31 -0.00026 -0.00077 -0.00086
O32 -0.00058 0.00003 -0.00112
O33 0.00150 -0.00049 -0.00192
O34 0.00039 0.00333 0.00238
O35 0.00155 -0.00182 -0.00277
O36 0.00150 0.00217 0.00575
Xe1 -0.00025 -0.00057 0.00055
Xe2 0.00039 0.00001 -0.00173
Xe3 -0.00019 0.00065 0.00061
Xe4 0.00006 0.00105 0.00076
Pb1 0.00078 0.00036 0.00525
Pb2 -0.00122 0.00035 0.00142
Pb3 -0.00094 0.00533 0.00127
Pb4 -0.00357 -0.00134 -0.00149
Pb5 0.00176 -0.00075 0.00320
Pb6 0.00049 -0.00073 0.00048
Pb7 -0.00047 -0.00108 0.00276
Pb8 0.00188 -0.00043 0.00226
Pb9 -0.00094 0.00418 -0.00424
Pb10 0.00383 -0.00242 -0.00157
Pb11 -0.00170 0.00026 0.00250
Pb12 0.00100 -0.00124 0.00717

O16 moved by 0.00046 0.00163 -0.01490; energy -186719.443369
Li1 0.00024 0.00021 -0.00159
Li2 -0.00017 -0.00026 -0.00048
Li3 0.00009 -0.00032 0.00276
Li4 0.00001 0.00068 -0.00022
Li5 -0.00019 0.00094 -0.00004
Li6 0.00019 0.00066 -0.00047
Li7 0.00102 0.00147 0.00924
Li8 -0.00023 -0.00012 -0.00087
O1 -0.00187 -0.00040 -0.00675
O2 0.00371 0.00274 -0.00369
O3 -0.00019 -0.00026 0.00100
O4 -0.00018 0.00161 0.00226
O5 -0.00015 0.00104 0.00202
O6 0.00059 -0.00028 0.00238
O7 -0.00136 0.00199 -0.00153
O8 0.00091 -0.00229 0.00307
O9 -0.00246 0.00314 0.00122
O10 -0.00230 0.00286 0.00421
O11 0.00094 0.00085 -0.00144
O12 -0.00060 -0.00119 0.00203
O13 -0.00066 -0.00036 0.00028
O14 -0.00009 -0.00069 0.00116
O15 -0.00035 -0.00086 0.00199
O16 0.42811 0.15604 0.49823
O17 -0.42863 -0.15624 -0.49761
O18 0.00076 0.00393 0.00535
O19 0.00118 0.00118 -0.00471
O20 -0.00135 0.00297 -0.00197
O21 -0.00007 -0.00129 0.00113
O22 -0.00017 0.00059 0.00147
O23 -0.00007 0.00076 0.00118
O24 -0.00115 0.00038 0.00183
O25 0.00982 -0.00558 0.00027
O26 -0.01068 0.00616 0.00012
O27 0.00283 -0.00222 -0.00098
O28 -0.00003 0.00610 0.00055
O29 -0.00123 -0.00521 0.00300
O30 -0.00040 -0.00101 0.00342
O31 0.00022 -0.00041 0.00122
O32 -0.00006 0.00042 0.00116
O33 0.00081 -0.00090 0.00117
O34 0.00191 -0.00036 0.00059
O35 -0.00379 0.00012 -0.00089
O36 -0.00145 -0.00329 -0.00544
Xe1 0.00038 0.00037 0.00010
Xe2 0.00030 -0.00010 -0.00172
Xe3 -0.00021 0.00082 -0.00019
Xe4 0.00079 -0.00038 -0.00046
Pb1 -0.00036 -0.00307 -0.00284
Pb2 -0.00163 -0.00052 -0.00265
Pb3 0.00066 -0.00937 -0.00052
Pb4 0.00076 0.00320 0.00093
Pb5 0.00177 0.00050 -0.00165
Pb6 0.00063 -0.00076 -0.00399
Pb7 -0.00039 -0.00162 -0.00312
Pb8 0.00220 -0.00052 -0.00295
Pb9 0.00061 -0.00624 0.00596
Pb10 -0.00044 0.00145 -0.00083
Pb11 -0.00138 0.00146 -0.00270
Pb12 0.00285 0.00143 -0.00910

O17 moved by 0.01499 -0.00002 0.00039; energy -186719.443531
Li1 0.00023 0.00023 -0.00154
Li2 -0.00017 -0.00024 -0.00046
Li3 0.00014 -0.00029 0.00264
Li4 0.00001 0.00066 -0.00023
Li5 -0.00019 0.00080 -0.00002
Li6 0.00019 0.00067 -0.00046
Li7 0.00069 0.00119 0.00928
Li8 -0.00023 -0.00015 -0.00086
O1 -0.00085 -0.00001 -0.00373
O2 0.00365 0.00245 -0.00367
O3 -0.00029 -0.00038 0.00114
O4 -0.00015 0.00153 0.00220
O5 -0.00015 0.00104 0.00200
O6 0.00059 -0.00030 0.00234
O7 -0.00134 0.00189 -0.00143
O8 0.00088 -0.00207 0.00290
O9 -0.00248 0.00356 0.00129
O10 -0.00222 0.00278 0.00408
O11 0.00084 0.00113 -0.00117
O12 -0.00058 -0.00113 0.00193
O13 -0.00061 -0.00036 0.00023
O14 -0.00009 -0.00071 0.00117
O15 -0.00034 -0.00083 0.00198
O16 0.43181 0.15300 0.47700
O17 -0.43441 -0.15289 -0.48019
O18 0.00068 0.00364 0.00531
O19 0.00057 0.00087 -0.00350
O20 -0.00131 0.00274 -0.00179
O21 0.00001 -0.00129 0.00129
O22 -0.00019 0.00048 0.00138
O23 -0.00007 0.00075 0.00115
O24 -0.00114 0.00036 0.00179
O25 0.00967 -0.00550 0.00032
O26 -0.01055 0.00607 0.00008
O27 0.00289 -0.00217 -0.00104
O28 0.00000 0.00583 0.00046
O29 -0.00096 -0.00459 0.00282
O30 -0.00039 -0.00096 0.00331
O31 0.00020 -0.00036 0.00124
O32 -0.00008 0.00039 0.00115
O33 0.00079 -0.00087 0.00116
O34 0.00141 -0.00008 0.00048
O35 -0.00211 -0.00101 -0.00167
O36 -0.00144 -0.00328 -0.00544
Xe1 0.00023 0.00018 0.00030
Xe2 0.00033 -0.00012 -0.00174
Xe3 -0.00019 0.00082 -0.00015
Xe4 0.00137 -0.00014 -0.00007
Pb1 -0.00038 -0.00296 -0.00262
Pb2 -0.00166 -0.00037 -0.00268
Pb3 0.00077 -0.00868 -0.00055
Pb4 0.00070 0.00251 0.00003
Pb5 0.00175 0.00042 -0.00162
Pb6 0.00063 -0.00077 -0.00400
Pb7 -0.00040 -0.00159 -0.00308
Pb8 0.00224 -0.00038 -0.00293
Pb9 0.00057 -0.00554 0.00627
Pb10 -0.00027 0.00131 -0.00105
Pb11 -0.00136 0.00138 -0.00265
Pb12 0.00274 0.00133 -0.00844

O17 moved by -0.01499 0.00002 -0.00039; energy -186719.443470
Li1 -0.00002 0.00045 0.00014
Li2 -0.00019 -0.00002 0.00057
Li3 -0.00055 0.00035 -0.00143
Li4 -0.00001 0.00037 0.00063
Li5 -0.00021 -0.00165 0.00070
Li6 0.00025 0.00081 0.00141
Li7 -0.00215 -0.00070 -0.00455
Li8 -0.00032 -0.00048 0.00069
O1 0.00113 -0.00018 0.00097
O2 -0.00169 -0.00480 0.00059
O3 0.00012 -0.00051 0.00110
O4 0.00029 0.00039 -0.00020
O5 -0.00029 0.00142 -0.00156
O6 -0.00021 -0.00031 -0.00137
O7 -0.00090 0.00094 -0.00097
O8 0.00077 -0.00109 0.00174
O9 -0.00063 0.00106 0.00033
O10 0.00074 -0.00065 -0.00118
O11 0.00017 0.00303 0.00072
O12 0.00007 0.00048 -0.00193
O13 0.00012 -0.00097 -0.00231
O14 0.00036 -0.00016 -0.00223
O15 -0.00095 -0.00036 -0.00119
O16 -0.45292 -0.16808 -0.51664
O17 0.45614 0.16897 0.51897
O18 -0.00238 -0.00143 -0.00610
O19 -0.00155 -0.00245 0.00426
O20 0.00042 -0.00098 0.00031
O21 -0.00004 0.00118 -0.00101
O22 -0.00004 -0.00108 -0.00220
O23 0.00020 0.00027 -0.00128
O24 -0.00012 0.00027 -0.00190
O25 -0.00612 0.00370 -0.00074
O26 0.00558 -0.00279 -0.00018
O27 0.00073 -0.00214 -0.00022
O28 0.00161 -0.00384 -0.00218
O29 -0.00016 0.00499 -0.00218
O30 -0.00048 -0.00040 -0.00069
O31 -0.00025 -0.00082 -0.00091
O32 -0.00057 0.00006 -0.00114
O33 0.00153 -0.00052 -0.00195
O34 0.00080 0.00282 0.00233
O35 -0.00002 -0.00058 -0.00190
O36 0.00152 0.00223 0.00588
Xe1 -0.00010 -0.00037 0.00034
Xe2 0.00037 0.00003 -0.00171
Xe3 -0.00020 0.00065 0.00057
Xe4 -0.00053 0.00083 0.00038
Pb1 0.00081 0.00028 0.00511
Pb2 -0.00119 0.00021 0.00149
Pb3 -0.00105 0.00477 0.00131
Pb4 -0.00357 -0.00071 -0.00065
Pb5 0.00178 -0.00068 0.00322
Pb6 0.00048 -0.00072 0.00055
Pb7 -0.00046 -0.00111 0.00278
Pb8 0.00184 -0.00056 0.00230
Pb9 -0.00100 0.00369 -0.00477
Pb10 0.00372 -0.00230 -0.00134
Pb11 -0.00173 0.00032 0.00251
Pb12 0.00108 -0.00113 0.00672

O17 moved by -0.00016 0.01500 0.00016; energy -186719.446459
Li1 0.00014 0.00032 -0.00095
Li2 -0.00018 -0.00016 -0.00011
Li3 -0.00004 0.00005 0.00123
Li4 0.00000 0.00055 0.00007
Li5 -0.00019 -0.00006 0.00028
Li6 0.00021 0.00074 0.00018
Li7 0.00018 0.00040 0.00434
Li8 -0.00026 -0.00028 -0.00031
O1 -0.00013 -0.00001 -0.00193
O2 0.00169 -0.00018 -0.00204
O3 -0.00013 -0.00039 0.00112
O4 -0.00001 0.00115 0.00141
O5 -0.00020 0.00116 0.00078
O6 0.00031 -0.00032 0.00107
O7 -0.00118 0.00151 -0.00119
O8 0.00085 -0.00176 0.00236
O9 -0.00194 0.00275 0.00095
O10 -0.00118 0.00150 0.00216
O11 0.00057 0.00185 -0.00054
O12 -0.00035 -0.00058 0.00058
O13 -0.00034 -0.00057 -0.00066
O14 0.00007 -0.00051 0.00000
O15 -0.00054 -0.00066 0.00089
O16 0.15909 0.06206 0.18190
O17 -0.15802 -0.06511 -0.18340
O18 -0.00040 0.00379 0.00153
O19 -0.00023 -0.00016 -0.00073
O20 -0.00065 0.00133 -0.00091
O21 0.00001 -0.00039 0.00049
O22 -0.00012 -0.00006 0.00017
O23 0.00002 0.00058 0.00031
O24 -0.00079 0.00031 0.00052
O25 0.00430 -0.00239 -0.00001
O26 -0.00506 0.00305 -0.00004
O27 0.00219 -0.00218 -0.00082
O28 0.00055 0.00229 -0.00055
O29 -0.00068 -0.00115 0.00098
O30 -0.00041 -0.00080 0.00189
O31 0.00004 -0.00051 0.00049
O32 -0.00025 0.00028 0.00034
O33 0.00104 -0.00073 0.00009
O34 0.00012 0.00079 0.00111
O35 -0.00189 0.00047 -0.00056
O36 -0.00058 -0.00117 -0.00259
Xe1 0.00022 0.00008 0.00024
Xe2 0.00032 -0.00011 -0.00182
Xe3 -0.00023 0.00087 -0.00007
Xe4 0.00021 0.00048 0.00031
Pb1 0.00011 -0.00166 0.00004
Pb2 -0.00150 -0.00019 -0.00124
Pb3 0.00006 -0.00387 0.00005
Pb4 -0.00084 0.00125 -0.00033
Pb5 0.00176 0.00004 0.00005
Pb6 0.00058 -0.00076 -0.00246
Pb7 -0.00042 -0.00141 -0.00106
Pb8 0.00211 -0.00046 -0.00114
Pb9 0.00025 -0.00257 0.00239
Pb10 0.00116 -0.00007 -0.00117
Pb11 -0.00149 0.00101 -0.00085
Pb12 0.00206 0.00056 -0.00301

O17 moved by 0.00016 -0.01500 -0.00016; energy -186719.446486
Li1 0.00004 0.00038 -0.00032
Li2 -0.00019 -0.00008 0.00029
Li3 -0.00036 0.00013 -0.00031
Li4 0.00000 0.00045 0.00039
Li5 -0.00020 -0.00097 0.00051
Li6 0.00024 0.00076 0.00092
Li7 -0.00164 -0.00027 -0.00088
Li8 -0.00029 -0.00038 0.00026
O1 0.00069 -0.00005 -0.00017
O2 -0.00022 -0.00275 -0.00069
O3 -0.00004 -0.00049 0.00113
O4 0.00017 0.00069 0.00044
O5 -0.00025 0.00131 -0.00058
O6 0.00001 -0.00029 -0.00036
O7 -0.00104 0.00126 -0.00119
O8 0.00078 -0.00135 0.00221
O9 -0.00133 0.00233 0.00073
O10 -0.00013 0.00034 0.00033
O11 0.00034 0.00252 0.00017
O12 -0.00012 0.00005 -0.00088
O13 -0.00009 -0.00081 -0.00163
O14 0.00023 -0.00031 -0.00130
O15 -0.00078 -0.00050 -0.00033
O16 -0.15551 -0.05552 -0.17433
O17 0.15492 0.05947 0.17549
O18 -0.00140 -0.00158 -0.00288
O19 -0.00092 -0.00161 0.00207
O20 -0.00006 0.00006 -0.00027
O21 -0.00002 0.00049 -0.00037
O22 -0.00008 -0.00066 -0.00124
O23 0.00013 0.00040 -0.00063
O24 -0.00040 0.00030 -0.00089
O25 -0.00164 0.00112 -0.00044
O26 0.00099 -0.00029 -0.00011
O27 0.00171 -0.00255 -0.00053
O28 0.00121 -0.00115 -0.00145
O29 -0.00031 0.00235 -0.00083
O30 -0.00046 -0.00055 0.00041
O31 -0.00013 -0.00069 -0.00032
O32 -0.00044 0.00014 -0.00050
O33 0.00133 -0.00062 -0.00110
O34 0.00165 0.00175 0.00146
O35 0.00035 -0.00184 -0.00277
O36 0.00078 0.00038 0.00348
Xe1 -0.00011 -0.00030 0.00039
Xe2 0.00038 0.00003 -0.00163
Xe3 -0.00017 0.00061 0.00053
Xe4 0.00062 0.00025 0.00004
Pb1 0.00049 -0.00069 0.00300
Pb2 -0.00132 0.00007 0.00035
Pb3 -0.00059 0.00106 0.00088
Pb4 -0.00238 0.00013 -0.00045
Pb5 0.00176 -0.00038 0.00191
Pb6 0.00052 -0.00072 -0.00069
Pb7 -0.00046 -0.00125 0.00118
Pb8 0.00194 -0.00050 0.00087
Pb9 -0.00068 0.00140 -0.00177
Pb10 0.00263 -0.00130 -0.00122
Pb11 -0.00162 0.00062 0.00111
Pb12 0.00148 -0.00037 0.00259

O17 moved by -0.00046 -0.00163 0.01490; energy -186719.443334
Li1 0.00023 0.00023 -0.00152
Li2 -0.00017 -0.00024 -0.00046
Li3 0.00012 -0.00032 0.00259
Li4 0.00001 0.00066 -0.00023
Li5 -0.00019 0.00074 -0.00002
Li6 0.00019 0.00067 -0.00045
Li7 0.00146 0.00124 0.00915
Li8 -0.00023 -0.00014 -0.00088
O1 -0.00062 0.00009 -0.00344
O2 0.00341 0.00232 -0.00360
O3 -0.00027 -0.00038 0.00117
O4 -0.00016 0.00153 0.00222
O5 -0.00016 0.00104 0.00196
O6 0.00058 -0.00030 0.00233
O7 -0.00136 0.00199 -0.00152
O8 0.00087 -0.00218 0.00303
O9 -0.00236 0.00337 0.00129
O10 -0.00212 0.00270 0.00396
O11 0.00081 0.00113 -0.00112
O12 -0.00057 -0.00109 0.00187
O13 -0.00061 -0.00035 0.00023
O14 -0.00008 -0.00071 0.00116
O15 -0.00035 -0.00084 0.00196
O16 0.43152 0.15652 0.49781
O17 -0.43162 -0.15733 -0.50338
O18 0.00072 0.00258 0.00515
O19 0.00062 0.00084 -0.00369
O20 -0.00123 0.00259 -0.00161
O21 0.00002 -0.00126 0.00130
O22 -0.00017 0.00046 0.00136
O23 -0.00006 0.00076 0.00114
O24 -0.00113 0.00036 0.00178
O25 0.00930 -0.00526 0.00023
O26 -0.01017 0.00586 0.00010
O27 0.00270 -0.00202 -0.00098
O28 0.00004 0.00559 0.00036
O29 -0.00098 -0.00442 0.00275
O30 -0.00039 -0.00098 0.00328
O31 0.00019 -0.00034 0.00126
O32 -0.00009 0.00040 0.00118
O33 0.00081 -0.00088 0.00115
O34 0.00110 0.00055 0.00113
O35 -0.00415 0.00040 -0.00076
O36 -0.00133 -0.00291 -0.00483
Xe1 0.00007 -0.00001 0.00046
Xe2 0.00028 -0.00020 -0.00181
Xe3 -0.00016 0.00068 0.00013
Xe4 0.00003 0.00018 0.00020
Pb1 -0.00025 -0.00285 -0.00253
Pb2 -0.00164 -0.00036 -0.00271
Pb3 0.00055 -0.00840 -0.00044
Pb4 0.00064 0.00248 0.00002
Pb5 0.00175 0.00039 -0.00160
Pb6 0.00063 -0.00078 -0.00395
Pb7 -0.00038 -0.00159 -0.00310
Pb8 0.00223 -0.00038 -0.00296
Pb9 0.00092 -0.00553 0.00587
Pb10 -0.00020 0.00118 -0.00116
Pb11 -0.00137 0.00136 -0.00264
Pb12 0.00273 0.00115 -0.00830

O17 moved by 0.00046 0.00163 -0.01490; energy -186719.443334
Li1 -0.00002 0.00044 0.00012
Li2 -0.00019 -0.00002 0.00057
Li3 -0.00053 0.00039 -0.00138
Li4 -0.00001 0.00037 0.00063
Li5 -0.00022 -0.00161 0.00071
Li6 0.00025 0.00081 0.00140
Li7 -0.00299 -0.00086 -0.00464
Li8 -0.00032 -0.00049 0.00070
O1 0.00093 -0.00028 0.00071
O2 -0.00147 -0.00470 0.00054
O3 0.00011 -0.00050 0.00109
O4 0.00031 0.00039 -0.00020
O5 -0.00029 0.00141 -0.00151
O6 -0.00020 -0.00031 -0.00135
O7 -0.00089 0.00086 -0.00090
O8 0.00078 -0.00101 0.00163
O9 -0.00075 0.00127 0.00034
O10 0.00065 -0.00058 -0.00108
O11 0.00021 0.00304 0.00068
O12 0.00006 0.00045 -0.00187
O13 0.00011 -0.00097 -0.00229
O14 0.00034 -0.00016 -0.00221
O15 -0.00094 -0.00036 -0.00116
O16 -0.47185 -0.17395 -0.52248
O17 0.47260 0.17580 0.52720
O18 -0.00245 -0.00032 -0.00601
O19 -0.00164 -0.00244 0.00459
O20 0.00033 -0.00084 0.00013
O21 -0.00006 0.00115 -0.00101
O22 -0.00006 -0.00107 -0.00217
O23 0.00020 0.00027 -0.00127
O24 -0.00013 0.00026 -0.00188
O25 -0.00573 0.00346 -0.00065
O26 0.00518 -0.00258 -0.00019
O27 0.00092 -0.00232 -0.00028
O28 0.00157 -0.00364 -0.00210
O29 -0.00015 0.00484 -0.00213
O30 -0.00048 -0.00038 -0.00066
O31 -0.00024 -0.00083 -0.00091
O32 -0.00056 0.00005 -0.00116
O33 0.00151 -0.00051 -0.00193
O34 0.00111 0.00245 0.00186
O35 0.00207 -0.00211 -0.00287
O36 0.00142 0.00185 0.00530
Xe1 0.00006 -0.00019 0.00018
Xe2 0.00041 0.00010 -0.00164
Xe3 -0.00024 0.00080 0.00030
Xe4 0.00082 0.00049 0.00010
Pb1 0.00069 0.00019 0.00501
Pb2 -0.00121 0.00020 0.00150
Pb3 -0.00085 0.00459 0.00118
Pb4 -0.00351 -0.00069 -0.00065
Pb5 0.00178 -0.00066 0.00319
Pb6 0.00049 -0.00072 0.00048
Pb7 -0.00048 -0.00110 0.00279
Pb8 0.00186 -0.00056 0.00231
Pb9 -0.00132 0.00366 -0.00435
Pb10 0.00365 -0.00221 -0.00128
Pb11 -0.00172 0.00034 0.00249
Pb12 0.00108 -0.00097 0.00659

O18 moved by 0.01499 -0.00002 0.00039; energy -186719.446336
Li1 0.00006 0.00041 -0.00028
Li2 -0.00018 -0.00007 0.00022
Li3 0.00015 0.00065 -0.00242
Li4 0.00000 0.00045 0.00034
Li5 0.00005 -0.00078 0.00045
Li6 0.00024 0.00074 0.00084
Li7 -0.00070 -0.00029 0.00147
Li8 -0.00029 -0.00036 0.00014
O1 0.00014 0.00073 -0.00061
O2 0.00030 -0.00196 0.00124
O3 -0.00007 -0.00032 0.00103
O4 0.00018 0.00077 0.00074
O5 -0.00025 0.00127 -0.00039
O6 0.00007 -0.00028 -0.00009
O7 -0.00104 0.00116 -0.00074
O8 0.00078 -0.00114 0.00186
O9 -0.00290 0.00478 0.00121
O10 -0.00009 0.00032 0.00128
O11 0.00033 0.00245 -0.00032
O12 -0.00038 -0.00017 -0.00067
O13 -0.00013 -0.00076 -0.00148
O14 0.00019 -0.00030 -0.00109
O15 -0.00075 -0.00054 -0.00015
O16 -0.00067 -0.00057 0.00079
O17 0.00107 0.00123 -0.00094
O18 -0.07371 -0.09526 -0.25432
O19 -0.00069 -0.00046 0.00118
O20 0.00039 0.00018 -0.00009
O21 -0.00003 0.00033 -0.00021
O22 -0.00011 -0.00056 -0.00087
O23 0.00010 0.00041 -0.00049
O24 -0.00048 0.00032 -0.00061
O25 -0.00012 -0.00052 0.00029
O26 0.00155 -0.00019 -0.00143
O27 0.00364 -0.00495 -0.00108
O28 0.00103 -0.00006 -0.00181
O29 -0.00034 0.00128 -0.00055
O30 -0.00018 -0.00060 0.00065
O31 -0.00008 -0.00068 -0.00022
O32 -0.00038 0.00019 -0.00033
O33 0.00130 -0.00065 -0.00093
O34 -0.00031 0.00037 0.00052
O35 0.00012 0.00011 -0.00085
O36 0.06987 0.09641 0.25698
Xe1 0.00006 -0.00009 0.00029
Xe2 0.00038 -0.00005 -0.00151
Xe3 -0.00021 0.00074 0.00024
Xe4 0.00040 0.00030 0.00022
Pb1 0.00009 -0.00032 0.00166
Pb2 -0.00130 -0.00008 0.00005
Pb3 0.00040 0.00022 -0.00087
Pb4 -0.00203 0.00025 -0.00025
Pb5 0.00169 -0.00030 0.00164
Pb6 0.00052 -0.00068 -0.00095
Pb7 -0.00045 -0.00134 0.00077
Pb8 0.00191 -0.00056 0.00046
Pb9 -0.00037 -0.00108 -0.00107
Pb10 0.00226 -0.00126 -0.00101
Pb11 -0.00154 0.00068 0.00084
Pb12 0.00055 0.00044 0.00108

O18 moved by -0.01499 0.00002 -0.00039; energy -186719.446298
Li1 0.00013 0.00029 -0.00097
Li2 -0.00018 -0.00017 -0.00003
Li3 -0.00044 -0.00058 0.00362
Li4 0.00000 0.00055 0.00012
Li5 -0.00042 -0.00029 0.00033
Li6 0.00021 0.00078 0.00023
Li7 -0.00079 0.00039 0.00178
Li8 -0.00027 -0.00031 -0.00020
O1 0.00046 -0.00088 -0.00146
O2 0.00116 -0.00099 -0.00409
O3 -0.00010 -0.00058 0.00123
O4 -0.00001 0.00106 0.00110
O5 -0.00020 0.00121 0.00058
O6 0.00024 -0.00034 0.00080
O7 -0.00119 0.00167 -0.00170
O8 0.00086 -0.00203 0.00275
O9 -0.00024 0.00003 0.00042
O10 -0.00127 0.00155 0.00116
O11 0.00059 0.00194 -0.00002
O12 -0.00010 -0.00035 0.00035
O13 -0.00031 -0.00061 -0.00079
O14 0.00011 -0.00052 -0.00021
O15 -0.00058 -0.00061 0.00073
O16 0.00231 0.00036 0.00450
O17 -0.00220 0.00011 -0.00467
O18 0.07894 0.09710 0.25246
O19 -0.00047 -0.00140 0.00021
O20 -0.00109 0.00118 -0.00108
O21 0.00002 -0.00025 0.00035
O22 -0.00008 -0.00018 -0.00023
O23 0.00005 0.00058 0.00018
O24 -0.00070 0.00028 0.00023
O25 0.00275 -0.00067 -0.00087
O26 -0.00570 0.00298 0.00146
O27 0.00006 0.00046 -0.00022
O28 0.00081 0.00133 -0.00039
O29 -0.00066 -0.00007 0.00074
O30 -0.00068 -0.00074 0.00163
O31 0.00000 -0.00051 0.00041
O32 -0.00030 0.00022 0.00017
O33 0.00107 -0.00069 -0.00007
O34 0.00218 0.00228 0.00215
O35 -0.00171 -0.00158 -0.00256
O36 -0.07661 -0.09706 -0.25572
Xe1 0.00005 -0.00014 0.00034
Xe2 0.00032 -0.00004 -0.00196
Xe3 -0.00020 0.00073 0.00021
Xe4 0.00042 0.00044 0.00012
Pb1 0.00051 -0.00204 0.00140
Pb2 -0.00152 -0.00002 -0.00094
Pb3 -0.00097 -0.00290 0.00199
Pb4 -0.00117 0.00113 -0.00058
Pb5 0.00183 -0.00006 0.00032
Pb6 0.00059 -0.00082 -0.00221
Pb7 -0.00043 -0.00131 -0.00064
Pb8 0.00215 -0.00038 -0.00073
Pb9 -0.00011 0.00010 0.00168
Pb10 0.00150 -0.00010 -0.00143
Pb11 -0.00157 0.00092 -0.00060
Pb12 0.00298 -0.00047 -0.00155

O18 moved by -0.00016 0.01500 0.00016; energy -186719.445969
Li1 0.00005 0.00041 -0.00028
Li2 -0.00019 -0.00008 0.00023
Li3 -0.00046 0.00178 -0.00201
Li4 0.00000 0.00046 0.00035
Li5 0.00003 -0.00077 0.00051
Li6 0.00024 0.00073 0.00086
Li7 -0.00081 -0.00035 0.00137
Li8 -0.00029 -0.00035 0.00015
O1 0.00021 0.00046 -0.00092
O2 0.00056 -0.00173 0.00017
O3 -0.00001 -0.00033 0.00095
O4 0.00011 0.00072 0.00062
O5 -0.00026 0.00129 -0.00043
O6 0.00008 -0.00027 -0.00012
O7 -0.00083 0.00138 -0.00038
O8 0.00071 -0.00122 0.00178
O9 -0.00298 0.00521 0.00126
O10 -0.00073 0.00071 0.00099
O11 0.00049 0.00238 -0.00040
O12 -0.00035 -0.00008 -0.00072
O13 -0.00017 -0.00071 -0.00144
O14 0.00017 -0.00032 -0.00110
O15 -0.00076 -0.00054 -0.00016
O16 -0.00153 -0.00053 -0.00031
O17 0.00197 0.00331 -0.00090
O18 -0.09168 -0.12828 -0.32672
O19 -0.00064 -0.00066 0.00122
O20 0.00008 0.00036 -0.00053
O21 -0.00008 0.00021 -0.00014
O22 -0.00008 -0.00056 -0.00090
O23 0.00012 0.00042 -0.00051
O24 -0.00048 0.00032 -0.00065
O25 -0.00096 0.00041 0.00029
O26 -0.00132 0.00111 -0.00058
O27 0.00335 -0.00444 -0.00111
O28 0.00185 0.00092 -0.00298
O29 -0.00047 0.00084 -0.00028
O30 -0.00021 -0.00055 0.00064
O31 -0.00004 -0.00065 -0.00022
O32 -0.00035 0.00019 -0.00034
O33 0.00131 -0.00066 -0.00096
O34 -0.00025 0.00039 0.00057
O35 0.00006 0.00007 -0.00087
O36 0.09217 0.12269 0.33099
Xe1 0.00005 -0.00010 0.00027
Xe2 0.00036 -0.00003 -0.00145
Xe3 -0.00021 0.00074 0.00025
Xe4 0.00052 0.00029 0.00034
Pb1 0.00026 -0.00072 0.00200
Pb2 -0.00134 -0.00007 0.00015
Pb3 -0.00023 0.00002 -0.00037
Pb4 -0.00175 0.00049 0.00004
Pb5 0.00171 -0.00038 0.00173
Pb6 0.00051 -0.00069 -0.00089
Pb7 -0.00045 -0.00133 0.00079
Pb8 0.00194 -0.00048 0.00048
Pb9 -0.00040 -0.00105 -0.00083
Pb10 0.00203 -0.00119 -0.00102
Pb11 -0.00155 0.00063 0.00084
Pb12 0.00090 0.00013 0.00055

O18 moved by 0.00016 -0.01500 -0.00016; energy -186719.445882
Li1 0.00012 0.00030 -0.00095
Li2 -0.00017 -0.00016 -0.00005
Li3 0.00019 -0.00174 0.00320
Li4 0.00000 0.00053 0.00011
Li5 -0.00040 -0.00032 0.00027
Li6 0.00021 0.00078 0.00022
Li7 -0.00066 0.00043 0.00187
Li8 -0.00027 -0.00032 -0.00020
O1 0.00039 -0.00056 -0.00109
O2 0.00085 -0.00126 -0.00298
O3 -0.00016 -0.00057 0.00133
O4 0.00005 0.00111 0.00121
O5 -0.00019 0.00118 0.00062
O6 0.00023 -0.00035 0.00082
O7 -0.00139 0.00143 -0.00204
O8 0.00093 -0.00193 0.00281
O9 -0.00015 -0.00035 0.00037
O10 -0.00062 0.00115 0.00147
O11 0.00040 0.00202 0.00007
O12 -0.00014 -0.00043 0.00040
O13 -0.00026 -0.00066 -0.00084
O14 0.00013 -0.00050 -0.00020
O15 -0.00057 -0.00061 0.00073
O16 0.00315 0.00024 0.00562
O17 -0.00311 -0.00211 -0.00468
O18 0.08793 0.13693 0.31878
O19 -0.00053 -0.00119 0.00019
O20 -0.00076 0.00096 -0.00058
O21 0.00008 -0.00011 0.00027
O22 -0.00012 -0.00020 -0.00022
O23 0.00003 0.00057 0.00019
O24 -0.00070 0.00028 0.00027
O25 0.00364 -0.00168 -0.00076
O26 -0.00279 0.00168 0.00047
O27 0.00036 -0.00001 -0.00019
O28 0.00003 0.00027 0.00074
O29 -0.00050 0.00042 0.00043
O30 -0.00064 -0.00079 0.00163
O31 -0.00005 -0.00054 0.00040
O32 -0.00034 0.00023 0.00018
O33 0.00106 -0.00069 -0.00005
O34 0.00206 0.00222 0.00207
O35 -0.00160 -0.00151 -0.00251
O36 -0.09015 -0.12997 -0.32362
Xe1 0.00006 -0.00012 0.00036
Xe2 0.00034 -0.00005 -0.00202
Xe3 -0.00020 0.00074 0.00020
Xe4 0.00031 0.00046 0.00000
Pb1 0.00036 -0.00161 0.00105
Pb2 -0.00147 -0.00003 -0.00104
Pb3 -0.00035 -0.00262 0.00148
Pb4 -0.00148 0.00086 -0.00091
Pb5 0.00181 0.00001 0.00024
Pb6 0.00059 -0.00081 -0.00225
Pb7 -0.00042 -0.00131 -0.00065
Pb8 0.00211 -0.00045 -0.00073
Pb9 -0.00002 0.00010 0.00136
Pb10 0.00176 -0.00018 -0.00143
Pb11 -0.00155 0.00097 -0.00058
Pb12 0.00257 -0.00015 -0.00099

O18 moved by -0.00046 -0.00163 0.01490; energy -186719.441167
Li1 -0.00003 0.00049 0.00048
Li2 -0.00019 0.00001 0.00050
Li3 0.00023 0.00121 -0.00713
Li4 0.00000 0.00039 0.00058
Li5 0.00055 -0.00132 0.00055
Li6 0.00027 0.00066 0.00153
Li7 -0.00069 -0.00086 0.00107
Li8 -0.00030 -0.00038 0.00050
O1 0.00009 0.00170 -0.00007
O2 -0.00127 -0.00271 0.00400
O3 -0.00003 -0.00018 0.00070
O4 0.00023 0.00038 0.00013
O5 -0.00030 0.00139 -0.00146
O6 -0.00010 -0.00018 -0.00108
O7 -0.00080 0.00085 -0.00022
O8 0.00068 -0.00057 0.00143
O9 -0.00534 0.00908 0.00190
O10 0.00001 -0.00005 0.00137
O11 0.00020 0.00271 -0.00060
O12 -0.00072 0.00025 -0.00188
O13 -0.00002 -0.00080 -0.00207
O14 0.00024 -0.00012 -0.00199
O15 -0.00094 -0.00049 -0.00106
O16 -0.00377 -0.00294 -0.00276
O17 0.00424 0.00240 0.00254
O18 -0.23491 -0.31719 -0.83121
O19 -0.00081 -0.00040 0.00190
O20 0.00134 -0.00035 -0.00011
O21 -0.00006 0.00061 -0.00062
O22 0.00000 -0.00099 -0.00192
O23 0.00016 0.00028 -0.00125
O24 -0.00024 0.00038 -0.00156
O25 -0.00247 0.00148 0.00121
O26 0.00142 -0.00036 -0.00226
O27 0.00655 -0.00938 -0.00169
O28 0.00161 -0.00260 0.00216
O29 -0.00015 0.00175 -0.00118
O30 0.00030 -0.00020 -0.00045
O31 -0.00010 -0.00078 -0.00080
O32 -0.00041 0.00011 -0.00088
O33 0.00155 -0.00063 -0.00186
O34 -0.00251 -0.00133 -0.00096
O35 0.00174 0.00158 0.00071
O36 0.23574 0.31919 0.83234
Xe1 0.00006 -0.00005 0.00021
Xe2 0.00037 -0.00005 -0.00108
Xe3 -0.00021 0.00075 0.00028
Xe4 0.00057 0.00009 0.00049
Pb1 0.00023 0.00025 0.00241
Pb2 -0.00105 -0.00006 0.00131
Pb3 -0.00009 0.00382 -0.00056
Pb4 -0.00235 -0.00010 0.00026
Pb5 0.00156 -0.00076 0.00317
Pb6 0.00045 -0.00055 0.00043
Pb7 -0.00048 -0.00135 0.00221
Pb8 0.00161 -0.00053 0.00175
Pb9 -0.00102 -0.00226 -0.00336
Pb10 0.00254 -0.00186 -0.00048
Pb11 -0.00151 0.00026 0.00235
Pb12 -0.00170 0.00027 0.00192

O18 moved by 0.00046 0.00163 -0.01490; energy -186719.441465
Li1 0.00023 0.00018 -0.00185
Li2 -0.00016 -0.00028 -0.00041
Li3 -0.00004 -0.00224 0.01050
Li4 0.00000 0.00064 -0.00021
Li5 -0.00091 0.00035 0.00011
Li6 0.00016 0.00090 -0.00073
Li7 -0.00085 0.00123 0.00226
Li8 -0.00025 -0.00028 -0.00069
O1 0.00056 -0.00246 -0.00250
O2 0.00327 0.00037 -0.00812
O3 -0.00016 -0.00079 0.00163
O4 -0.00011 0.00149 0.00184
O5 -0.00014 0.00108 0.00199
O6 0.00045 -0.00051 0.00212
O7 -0.00147 0.00226 -0.00238
O8 0.00100 -0.00291 0.00344
O9 0.00288 -0.00551 -0.00047
O10 -0.00181 0.00250 0.00149
O11 0.00089 0.00143 0.00038
O12 0.00016 -0.00086 0.00190
O13 -0.00052 -0.00042 0.00015
O14 0.00001 -0.00079 0.00101
O15 -0.00031 -0.00067 0.00200
O16 0.00626 0.00317 0.00901
O17 -0.00628 -0.00142 -0.00905
O18 0.20363 0.27927 0.74980
O19 -0.00027 -0.00177 -0.00098
O20 -0.00228 0.00204 -0.00141
O21 0.00007 -0.00086 0.00106
O22 -0.00020 0.00033 0.00100
O23 -0.00003 0.00080 0.00124
O24 -0.00101 0.00019 0.00150
O25 0.00650 -0.00334 -0.00185
O26 -0.00650 0.00372 0.00246
O27 -0.00374 0.00607 0.00065
O28 0.00046 0.00565 -0.00500
O29 -0.00104 -0.00149 0.00213
O30 -0.00114 -0.00111 0.00309
O31 0.00006 -0.00030 0.00128
O32 -0.00022 0.00031 0.00090
O33 0.00073 -0.00072 0.00121
O34 0.00521 0.00462 0.00419
O35 -0.00397 -0.00361 -0.00470
O36 -0.20720 -0.27967 -0.75219
Xe1 0.00005 -0.00019 0.00044
Xe2 0.00034 -0.00004 -0.00245
Xe3 -0.00019 0.00072 0.00016
Xe4 0.00028 0.00069 -0.00017
Pb1 0.00026 -0.00316 0.00012
Pb2 -0.00183 0.00001 -0.00259
Pb3 -0.00041 -0.00728 0.00256
Pb4 -0.00033 0.00196 -0.00117
Pb5 0.00199 0.00040 -0.00174
Pb6 0.00069 -0.00102 -0.00407
Pb7 -0.00036 -0.00126 -0.00253
Pb8 0.00250 -0.00027 -0.00249
Pb9 0.00044 0.00158 0.00515
Pb10 0.00076 0.00105 -0.00215
Pb11 -0.00159 0.00133 -0.00268
Pb12 0.00547 -0.00113 -0.00422

O19 moved by 0.01499 -0.00002 0.00039; energy -186719.446455
Li1 0.00025 0.00047 -0.00069
Li2 -0.00018 -0.00016 0.00015
Li3 0.00004 0.00082 0.00102
Li4 -0.00031 0.00052 0.00022
Li5 -0.00011 -0.00119 0.00041
Li6 0.00022 0.00074 0.00054
Li7 0.01594 0.00621 -0.00151
Li8 -0.00024 -0.00031 -0.00006
O1 0.01530 0.00080 -0.00106
O2 0.01142 -0.00879 -0.00213
O3 0.00397 0.00016 0.01274
O4 0.00180 0.00044 0.00039
O5 -0.00018 0.00130 0.00004
O6 0.00015 -0.00017 0.00006
O7 -0.00111 0.00138 -0.00118
O8 0.00081 -0.00155 0.00228
O9 -0.00209 0.00340 0.00099
O10 0.00049 0.00094 0.00182
O11 0.00164 0.00861 0.00237
O12 -0.00035 -0.00034 0.00027
O13 0.00100 -0.00046 -0.00095
O14 0.00152 -0.00050 -0.00057
O15 -0.00064 -0.00050 0.00030
O16 0.00010 -0.00048 0.00096
O17 0.00048 0.00102 -0.00160
O18 -0.00102 0.00096 -0.00099
O19 -0.06439 0.00005 0.00650
O20 0.01071 0.01452 -0.00389
O21 0.00506 -0.00074 -0.00858
O22 -0.00140 -0.00027 -0.00096
O23 -0.00014 0.00055 -0.00021
O24 -0.00071 0.00018 -0.00006
O25 0.00126 -0.00059 -0.00025
O26 -0.00192 0.00136 0.00000
O27 0.00251 -0.00312 -0.00084
O28 0.00009 0.00129 -0.00089
O29 0.00167 -0.00341 -0.00019
O30 -0.00084 0.00021 0.00010
O31 -0.00051 -0.00013 0.00051
O32 -0.00204 0.00014 -0.00005
O33 0.00112 -0.00076 -0.00040
O34 0.00141 0.00136 0.00187
O35 -0.00133 -0.00100 -0.00207
O36 0.00020 -0.00031 0.00079
Xe1 0.00005 -0.00011 0.00032
Xe2 0.00035 -0.00004 -0.00172
Xe3 -0.00021 0.00074 0.00023
Xe4 0.00040 0.00037 0.00020
Pb1 -0.00507 -0.00185 0.00100
Pb2 -0.00105 0.00298 -0.00320
Pb3 0.01316 -0.01425 0.00474
Pb4 -0.01218 -0.00029 -0.00262
Pb5 0.00164 -0.00038 0.00062
Pb6 0.00058 -0.00079 -0.00159
Pb7 -0.00031 -0.00128 0.00005
Pb8 0.00289 -0.00276 0.00293
Pb9 -0.01658 -0.00450 -0.00192
Pb10 0.01605 -0.00145 -0.00382
Pb11 -0.00146 0.00045 0.00087
Pb12 0.00211 0.00054 -0.00121

O19 moved by -0.01499 0.00002 -0.00039; energy -186719.446471
Li1 -0.00006 0.00025 -0.00055
Li2 -0.00018 -0.00007 0.00005
Li3 -0.00043 -0.00060 -0.00016
Li4 0.00030 0.00048 0.00026
Li5 -0.00028 0.00010 0.00039
Li6 0.00024 0.00077 0.00059
Li7 -0.01834 -0.00717 0.00534
Li8 -0.00032 -0.00037 0.00003
O1 -0.01479 -0.00090 -0.00089
O2 -0.01007 0.00582 -0.00060
O3 -0.00409 -0.00105 -0.01061
O4 -0.00162 0.00137 0.00140
O5 -0.00028 0.00118 0.00009
O6 0.00017 -0.00044 0.00059
O7 -0.00111 0.00139 -0.00120
O8 0.00082 -0.00156 0.00228
O9 -0.00120 0.00170 0.00069
O10 -0.00175 0.00083 0.00058
O11 -0.00071 -0.00422 -0.00273
O12 -0.00011 -0.00017 -0.00064
O13 -0.00141 -0.00092 -0.00138
O14 -0.00121 -0.00032 -0.00079
O15 -0.00070 -0.00065 0.00021
O16 0.00134 0.00015 0.00411
O17 -0.00141 0.00041 -0.00380
O18 -0.00084 0.00104 -0.00051
O19 0.06378 -0.00044 -0.00610
O20 -0.01132 -0.01299 0.00268
O21 -0.00508 0.00090 0.00855
O22 0.00120 -0.00049 -0.00014
O23 0.00030 0.00041 -0.00015
O24 -0.00047 0.00043 -0.00037
O25 0.00115 -0.00054 -0.00022
O26 -0.00191 0.00127 -0.00015
O27 0.00141 -0.00166 -0.00052
O28 0.00171 -0.00033 -0.00117
O29 -0.00263 0.00476 0.00020
O30 -0.00003 -0.00155 0.00210
O31 0.00042 -0.00107 -0.00037
O32 0.00135 0.00028 -0.00015
O33 0.00126 -0.00058 -0.00067
O34 0.00026 0.00114 0.00067
O35 -0.00009 -0.00034 -0.00119
O36 0.00006 -0.00042 0.00031
Xe1 0.00006 -0.00011 0.00031
Xe2 0.00035 -0.00004 -0.00172
Xe3 -0.00020 0.00074 0.00023
Xe4 0.00043 0.00037 0.00015
Pb1 0.00569 -0.00041 0.00220
Pb2 -0.00177 -0.00309 0.00235
Pb3 -0.01339 0.01102 -0.00334
Pb4 0.00886 0.00165 0.00194
Pb5 0.00189 0.00002 0.00143
Pb6 0.00052 -0.00069 -0.00148
Pb7 -0.00056 -0.00137 0.00017
Pb8 0.00118 0.00180 -0.00312
Pb9 0.01610 0.00332 0.00229
Pb10 -0.01220 0.00014 0.00181
Pb11 -0.00165 0.00116 -0.00052
Pb12 0.00137 -0.00038 0.00110

O19 moved by -0.00016 0.01500 0.00016; energy -186719.445370
Li1 0.00008 -0.00155 0.00063
Li2 -0.00016 -0.00061 0.00041
Li3 -0.00080 -0.00247 -0.00121
Li4 0.00006 0.00053 -0.00069
Li5 0.00035 -0.00562 0.00076
Li6 0.00018 0.00050 0.00097
Li7 0.00654 0.01564 0.00120
Li8 -0.00030 -0.00027 -0.00048
O1 0.00340 -0.01002 -0.00742
O2 -0.00862 0.00744 -0.00268
O3 0.00520 -0.00912 0.00920
O4 0.00085 -0.00363 -0.00398
O5 -0.00030 0.00226 0.00006
O6 -0.00026 -0.00045 -0.00085
O7 -0.00109 0.00132 -0.00112
O8 0.00079 -0.00148 0.00217
O9 -0.00332 0.00558 0.00138
O10 -0.00106 0.00896 0.00232
O11 0.01712 0.01799 0.00579
O12 0.00032 0.00352 -0.00198
O13 0.00032 0.00310 0.00362
O14 0.00025 -0.00216 0.00178
O15 -0.00069 -0.00039 0.00134
O16 -0.00057 -0.00112 0.00047
O17 0.00111 0.00142 -0.00097
O18 -0.00048 0.00126 -0.00004
O19 0.00061 -0.21051 0.02640
O20 0.01785 0.01543 -0.00542
O21 -0.00623 -0.00652 0.00682
O22 0.00004 -0.00256 -0.01048
O23 0.00005 0.00185 -0.00060
O24 -0.00016 0.00007 -0.00117
O25 0.00293 -0.00159 0.00009
O26 -0.00376 0.00238 -0.00006
O27 0.00417 -0.00498 -0.00125
O28 0.00023 0.00542 -0.00215
O29 -0.01052 0.01266 0.00032
O30 -0.00134 0.00447 -0.00132
O31 -0.00053 0.00151 0.00243
O32 -0.00037 -0.00149 0.00050
O33 0.00115 -0.00048 0.00076
O34 -0.00370 -0.00001 -0.00282
O35 0.00235 0.00165 0.00098
O36 -0.00006 -0.00063 -0.00017
Xe1 0.00005 -0.00011 0.00031
Xe2 0.00034 -0.00003 -0.00175
Xe3 -0.00021 0.00073 0.00019
Xe4 0.00042 0.00037 0.00028
Pb1 -0.00287 -0.01545 0.01617
Pb2 0.00130 0.00895 -0.00196
Pb3 -0.01653 0.12466 -0.03397
Pb4 -0.00524 0.00625 -0.00355
Pb5 0.00302 -0.00430 -0.00006
Pb6 0.00063 -0.00124 -0.00215
Pb7 -0.00038 -0.00030 -0.00049
Pb8 -0.00072 0.00862 -0.00105
Pb9 -0.00365 0.01470 -0.00581
Pb10 0.00392 0.02458 0.00811
Pb11 -0.00294 -0.00394 -0.00080
Pb12 0.00121 -0.01080 0.00292

O19 moved by 0.00016 -0.01500 -0.00016; energy -186719.445437
Li1 0.00010 0.00224 -0.00185
Li2 -0.00020 0.00037 -0.00021
Li3 0.00040 0.00267 0.00208
Li4 -0.00006 0.00045 0.00116
Li5 -0.00074 0.00454 0.00004
Li6 0.00028 0.00100 0.00016
Li7 -0.00882 -0.01618 0.00242
Li8 -0.00026 -0.00040 0.00045
O1 -0.00275 0.01004 0.00543
O2 0.00956 -0.01038 0.00013
O3 -0.00526 0.00829 -0.00679
O4 -0.00066 0.00540 0.00573
O5 -0.00016 0.00021 0.00007
O6 0.00057 -0.00017 0.00148
O7 -0.00113 0.00146 -0.00126
O8 0.00084 -0.00162 0.00239
O9 0.00002 -0.00045 0.00030
O10 -0.00025 -0.00714 0.00012
O11 -0.01658 -0.01383 -0.00620
O12 -0.00079 -0.00401 0.00160
O13 -0.00074 -0.00446 -0.00596
O14 0.00006 0.00132 -0.00310
O15 -0.00064 -0.00076 -0.00082
O16 0.00197 0.00077 0.00455
O17 -0.00202 0.00001 -0.00441
O18 -0.00139 0.00072 -0.00150
O19 0.00013 0.20028 -0.01874
O20 -0.01793 -0.01385 0.00417
O21 0.00616 0.00672 -0.00662
O22 -0.00021 0.00180 0.00911
O23 0.00011 -0.00086 0.00023
O24 -0.00101 0.00053 0.00072
O25 -0.00050 0.00045 -0.00056
O26 -0.00009 0.00026 -0.00008
O27 -0.00023 0.00019 -0.00010
O28 0.00160 -0.00440 0.00003
O29 0.00971 -0.01146 -0.00027
O30 0.00046 -0.00578 0.00351
O31 0.00044 -0.00261 -0.00218
O32 -0.00032 0.00188 -0.00069
O33 0.00123 -0.00086 -0.00181
O34 0.00531 0.00245 0.00535
O35 -0.00373 -0.00295 -0.00420
O36 0.00031 -0.00010 0.00128
Xe1 0.00005 -0.00012 0.00032
Xe2 0.00036 -0.00005 -0.00170
Xe3 -0.00020 0.00074 0.00026
Xe4 0.00041 0.00037 0.00007
Pb1 0.00347 0.01303 -0.01287
Pb2 -0.00408 -0.00894 0.00110
Pb3 0.01448 -0.11661 0.03104
Pb4 0.00197 -0.00515 0.00280
Pb5 0.00049 0.00391 0.00211
Pb6 0.00048 -0.00025 -0.00093
Pb7 -0.00049 -0.00234 0.00069
Pb8 0.00475 -0.00946 0.00084
Pb9 0.00332 -0.01546 0.00620
Pb10 0.00007 -0.02796 -0.01309
Pb11 -0.00016 0.00552 0.00116
Pb12 0.00226 0.01093 -0.00313

O19 moved by -0.00046 -0.00163 0.01490; energy -186719.446110
Li1 0.00002 0.00155 0.00027
Li2 -0.00018 0.00032 0.00012
Li3 0.00063 -0.00032 0.00044
Li4 0.00004 -0.00045 -0.00055
Li5 0.00034 -0.00201 0.00110
Li6 0.00024 0.00136 0.00000
Li7 -0.00611 -0.00321 0.01033
Li8 -0.00029 -0.00109 -0.00036
O1 -0.00141 -0.00293 -0.00779
O2 0.00139 0.00085 -0.01025
O3 0.01026 0.00217 0.01052
O4 0.00030 -0.00206 -0.00057
O5 -0.00034 0.00115 0.00012
O6 0.00047 -0.00083 0.00114
O7 -0.00111 0.00137 -0.00115
O8 0.00082 -0.00155 0.00227
O9 -0.00057 0.00031 0.00057
O10 0.00014 0.00008 -0.00064
O11 0.00133 0.00320 -0.00559
O12 0.00001 0.00033 -0.00198
O13 0.00012 0.00197 -0.00066
O14 0.00033 -0.00148 0.00204
O15 -0.00062 -0.00015 0.00075
O16 0.00385 0.00145 0.00810
O17 -0.00440 -0.00076 -0.00733
O18 -0.00053 0.00147 0.00067
O19 0.01073 0.04568 -0.10718
O20 -0.00462 -0.00241 -0.00607
O21 -0.00912 0.00276 0.00635
O22 0.00035 -0.00366 -0.00004
O23 0.00015 -0.00005 -0.00035
O24 -0.00092 -0.00019 0.00053
O25 0.00111 -0.00050 -0.00037
O26 -0.00201 0.00142 -0.00004
O27 0.00054 -0.00038 -0.00031
O28 0.00177 0.00207 -0.00270
O29 -0.00176 0.00371 -0.00466
O30 -0.00022 -0.00049 -0.00103
O31 -0.00019 0.00026 0.00035
O32 -0.00070 0.00032 0.00119
O33 0.00110 -0.00016 0.00010
O34 0.00640 0.00360 0.00577
O35 -0.00482 -0.00387 -0.00489
O36 -0.00019 -0.00089 -0.00085
Xe1 0.00005 -0.00011 0.00033
Xe2 0.00035 -0.00004 -0.00174
Xe3 -0.00018 0.00072 0.00015
Xe4 0.00040 0.00034 0.00020
Pb1 0.00209 0.00052 0.00624
Pb2 -0.00173 0.00421 -0.00509
Pb3 0.00413 -0.05946 0.04508
Pb4 -0.00342 -0.00489 0.01121
Pb5 0.00231 -0.00107 0.00125
Pb6 0.00063 -0.00096 -0.00240
Pb7 -0.00042 -0.00091 -0.00175
Pb8 0.00269 0.00372 -0.00439
Pb9 -0.00696 -0.00664 0.00740
Pb10 0.00072 0.01859 0.05141
Pb11 -0.00220 -0.00038 0.00065
Pb12 -0.00080 -0.00161 0.00397

O19 moved by 0.00046 0.00163 -0.01490; energy -186719.446068
Li1 0.00016 -0.00085 -0.00153
Li2 -0.00018 -0.00056 0.00007
Li3 -0.00101 0.00053 0.00044
Li4 -0.00004 0.00146 0.00104
Li5 -0.00072 0.00093 -0.00031
Li6 0.00021 0.00014 0.00114
Li7 0.00420 0.00289 -0.00702
Li8 -0.00027 0.00043 0.00033
O1 0.00205 0.00291 0.00579
O2 0.00001 -0.00397 0.00759
O3 -0.01073 -0.00313 -0.00849
O4 -0.00014 0.00393 0.00242
O5 -0.00012 0.00132 0.00002
O6 -0.00016 0.00022 -0.00050
O7 -0.00110 0.00141 -0.00124
O8 0.00081 -0.00156 0.00229
O9 -0.00269 0.00475 0.00110
O10 -0.00141 0.00165 0.00303
O11 -0.00043 0.00127 0.00530
O12 -0.00048 -0.00084 0.00164
O13 -0.00054 -0.00340 -0.00168
O14 -0.00003 0.00068 -0.00342
O15 -0.00071 -0.00101 -0.00023
O16 -0.00245 -0.00179 -0.00306
O17 0.00348 0.00218 0.00194
O18 -0.00133 0.00052 -0.00217
O19 -0.01142 -0.04626 0.11097
O20 0.00390 0.00363 0.00504
O21 0.00935 -0.00266 -0.00641
O22 -0.00055 0.00300 -0.00119
O23 0.00001 0.00103 0.00000
O24 -0.00025 0.00081 -0.00096
O25 0.00137 -0.00066 -0.00009
O26 -0.00188 0.00124 -0.00010
O27 0.00336 -0.00436 -0.00104
O28 0.00003 -0.00117 0.00063
O29 0.00078 -0.00232 0.00474
O30 -0.00064 -0.00086 0.00328
O31 0.00010 -0.00141 -0.00012
O32 0.00001 0.00009 -0.00139
O33 0.00127 -0.00119 -0.00115
O34 -0.00470 -0.00110 -0.00320
O35 0.00337 0.00250 0.00162
O36 0.00045 0.00015 0.00192
Xe1 0.00006 -0.00011 0.00030
Xe2 0.00035 -0.00004 -0.00171
Xe3 -0.00023 0.00075 0.00031
Xe4 0.00043 0.00040 0.00015
Pb1 -0.00144 -0.00274 -0.00318
Pb2 -0.00106 -0.00435 0.00431
Pb3 -0.00495 0.05867 -0.04386
Pb4 0.00010 0.00628 -0.01217
Pb5 0.00120 0.00071 0.00078
Pb6 0.00047 -0.00052 -0.00068
Pb7 -0.00045 -0.00175 0.00197
Pb8 0.00133 -0.00472 0.00425
Pb9 0.00650 0.00559 -0.00682
Pb10 0.00330 -0.02256 -0.05623
Pb11 -0.00090 0.00201 -0.00033
Pb12 0.00427 0.00179 -0.00410

O20 moved by 0.01499 -0.00002 0.00039; energy -186719.444923
Li1 0.00032 0.00214 -0.00148
Li2 -0.00025 -0.00125 0.00131
Li3 -0.00452 -0.00252 -0.00040
Li4 -0.00001 0.00076 0.00004
Li5 -0.00322 0.00047 -0.00040
Li6 0.00031 0.00098 -0.00014
Li7 -0.00408 -0.00050 0.00253
Li8 -0.00030 -0.00066 -0.00005
O1 0.00321 -0.00556 -0.00419
O2 0.04554 -0.00428 0.01039
O3 0.00304 -0.00034 0.00215
O4 0.00467 -0.00549 -0.01398
O5 -0.00010 0.00181 -0.00009
O6 0.00230 -0.00019 0.00007
O7 -0.00115 0.00151 -0.00128
O8 0.00086 -0.00169 0.00241
O9 -0.00059 0.00152 0.00089
O10 0.00154 0.01240 0.00718
O11 0.00402 0.00376 0.00055
O12 0.00074 -0.00089 0.00094
O13 -0.00006 0.00004 -0.00060
O14 0.00005 -0.00192 -0.00164
O15 -0.00058 -0.00054 0.00033
O16 0.00152 0.00012 0.00348
O17 -0.00131 0.00042 -0.00355
O18 -0.00023 0.00140 0.00111
O19 0.01038 0.01656 -0.00135
O20 -0.26702 -0.03066 -0.02480
O21 -0.00381 -0.00035 0.00111
O22 0.00746 0.00226 0.01339
O23 -0.00034 -0.00002 -0.00018
O24 -0.00203 0.00041 -0.00102
O25 0.00295 -0.00177 0.00007
O26 -0.00389 0.00251 -0.00021
O27 0.00079 -0.00137 -0.00076
O28 0.01916 -0.02018 -0.00718
O29 -0.00219 0.00185 0.00017
O30 -0.00542 0.00085 0.00076
O31 -0.00028 -0.00029 -0.00006
O32 -0.00067 0.00154 0.00107
O33 0.00103 -0.00065 -0.00040
O34 0.00138 0.00195 0.00163
O35 -0.00122 -0.00148 -0.00210
O36 -0.00033 -0.00084 -0.00058
Xe1 0.00006 -0.00010 0.00031
Xe2 0.00034 -0.00004 -0.00173
Xe3 -0.00020 0.00073 0.00024
Xe4 0.00041 0.00039 0.00050
Pb1 0.04054 0.02712 -0.01790
Pb2 -0.01171 0.00048 -0.00253
Pb3 0.11376 0.01488 0.01194
Pb4 -0.00247 0.00246 0.00192
Pb5 0.00154 -0.00032 0.00057
Pb6 0.00058 -0.00084 -0.00145
Pb7 -0.00060 -0.00143 0.00074
Pb8 0.01149 0.00111 -0.00120
Pb9 0.02403 -0.01205 0.03176
Pb10 0.00323 -0.00743 -0.00898
Pb11 -0.00161 -0.00077 0.00171
Pb12 0.01295 0.00394 -0.00117

O20 moved by -0.01499 0.00002 -0.00039; energy -186719.444885
Li1 -0.00015 -0.00148 0.00025
Li2 -0.00011 0.00102 -0.00112
Li3 0.00417 0.00277 0.00128
Li4 0.00001 0.00024 0.00043
Li5 0.00287 -0.00155 0.00122
Li6 0.00015 0.00051 0.00129
Li7 0.00266 0.00055 0.00069
Li8 -0.00026 0.00000 0.00002
O1 -0.00267 0.00570 0.00237
O2 -0.04228 0.00106 -0.01286
O3 -0.00327 -0.00057 0.00009
O4 -0.00459 0.00732 0.01575
O5 -0.00036 0.00066 0.00024
O6 -0.00201 -0.00041 0.00057
O7 -0.00106 0.00125 -0.00110
O8 0.00077 -0.00141 0.00214
O9 -0.00276 0.00365 0.00079
O10 -0.00288 -0.01064 -0.00475
O11 -0.00322 0.00063 -0.00093
O12 -0.00131 0.00031 -0.00126
O13 -0.00038 -0.00147 -0.00175
O14 0.00026 0.00111 0.00029
O15 -0.00075 -0.00061 0.00019
O16 -0.00014 -0.00048 0.00152
O17 0.00044 0.00103 -0.00178
O18 -0.00164 0.00058 -0.00268
O19 -0.01160 -0.01922 0.00292
O20 0.27549 0.03167 0.02478
O21 0.00386 0.00055 -0.00099
O22 -0.00770 -0.00306 -0.01506
O23 0.00051 0.00101 -0.00016
O24 0.00087 0.00020 0.00058
O25 -0.00062 0.00070 -0.00054
O26 0.00016 0.00005 0.00006
O27 0.00320 -0.00347 -0.00060
O28 -0.01748 0.02215 0.00541
O29 0.00129 -0.00054 -0.00011
O30 0.00458 -0.00231 0.00155
O31 0.00020 -0.00094 0.00019
O32 -0.00001 -0.00116 -0.00128
O33 0.00135 -0.00070 -0.00067
O34 0.00025 0.00051 0.00089
O35 -0.00017 0.00018 -0.00114
O36 0.00060 0.00014 0.00175
Xe1 0.00005 -0.00013 0.00031
Xe2 0.00036 -0.00004 -0.00172
Xe3 -0.00021 0.00074 0.00022
Xe4 0.00042 0.00035 -0.00016
Pb1 -0.03762 -0.02659 0.01903
Pb2 0.00903 -0.00057 0.00175
Pb3 -0.12712 -0.01907 -0.01144
Pb4 -0.00079 -0.00117 -0.00277
Pb5 0.00197 -0.00003 0.00147
Pb6 0.00052 -0.00064 -0.00164
Pb7 -0.00028 -0.00122 -0.00052
Pb8 -0.00756 -0.00205 0.00095
Pb9 -0.02449 0.01004 -0.03029
Pb10 0.00056 0.00613 0.00678
Pb11 -0.00148 0.00244 -0.00144
Pb12 -0.00966 -0.00372 0.00106

O20 moved by -0.00016 0.01500 0.00016; energy -186719.446192
Li1 0.00205 0.00120 0.00060
Li2 -0.00028 -0.00011 0.00080
Li3 -0.00092 0.00225 -0.00083
Li4 0.00015 0.00016 -0.00010
Li5 -0.00132 -0.00214 0.00150
Li6 0.00013 0.00121 0.00072
Li7 -0.00109 -0.00186 0.00282
Li8 -0.00034 -0.00078 -0.00005
O1 -0.00151 0.00533 -0.00013
O2 0.00204 -0.01042 0.00456
O3 0.00041 -0.00160 0.00424
O4 0.00158 -0.00639 -0.00381
O5 0.00056 0.00175 -0.00133
O6 0.00054 -0.00066 -0.00047
O7 -0.00109 0.00132 -0.00117
O8 0.00080 -0.00147 0.00223
O9 -0.00227 0.00406 0.00109
O10 0.00136 0.01223 0.00616
O11 0.00107 0.00606 0.00066
O12 -0.00011 -0.00069 -0.00008
O13 0.00108 0.00257 0.00032
O14 -0.00013 -0.00138 -0.00054
O15 -0.00075 -0.00011 0.00005
O16 -0.00096 -0.00082 0.00033
O17 0.00134 0.00135 -0.00086
O18 -0.00140 0.00070 -0.00200
O19 0.01290 0.01354 -0.00027
O20 -0.03226 -0.10151 0.06781
O21 -0.00018 0.00486 0.00679
O22 -0.00035 -0.00389 0.00040
O23 -0.00175 0.00032 -0.00172
O24 -0.00089 -0.00002 -0.00091
O25 0.00183 -0.00100 -0.00013
O26 -0.00257 0.00150 -0.00023
O27 0.00282 -0.00351 -0.00072
O28 -0.01126 0.00788 0.00350
O29 -0.00014 0.00502 0.00050
O30 -0.00283 0.01358 -0.00976
O31 -0.00092 0.00244 0.00126
O32 0.00018 0.00000 0.00065
O33 0.00110 -0.00036 -0.00027
O34 -0.00114 -0.00014 -0.00023
O35 0.00082 0.00081 -0.00022
O36 0.00050 0.00001 0.00158
Xe1 0.00006 -0.00011 0.00030
Xe2 0.00036 -0.00003 -0.00174
Xe3 -0.00021 0.00073 0.00024
Xe4 0.00046 0.00034 -0.00028
Pb1 0.02913 0.03954 -0.02144
Pb2 -0.00416 0.00316 -0.00169
Pb3 0.00982 0.01377 -0.00262
Pb4 0.00009 -0.00618 -0.00538
Pb5 0.00205 -0.00177 0.00046
Pb6 0.00063 -0.00110 -0.00083
Pb7 -0.00035 -0.00100 0.00078
Pb8 0.00433 0.00409 -0.00467
Pb9 -0.01445 0.02520 -0.03793
Pb10 0.00046 -0.00917 -0.00874
Pb11 -0.00212 -0.00547 0.00634
Pb12 0.00709 -0.01332 -0.00568

O20 moved by 0.00016 -0.01500 -0.00016; energy -186719.446181
Li1 -0.00185 -0.00047 -0.00182
Li2 -0.00009 -0.00012 -0.00060
Li3 0.00048 -0.00205 0.00169
Li4 -0.00015 0.00083 0.00058
Li5 0.00090 0.00107 -0.00071
Li6 0.00032 0.00031 0.00040
Li7 -0.00041 0.00191 0.00040
Li8 -0.00022 0.00010 0.00002
O1 0.00216 -0.00536 -0.00170
O2 -0.00080 0.00730 -0.00720
O3 -0.00057 0.00074 -0.00200
O4 -0.00142 0.00813 0.00556
O5 -0.00100 0.00072 0.00145
O6 -0.00021 0.00005 0.00113
O7 -0.00112 0.00145 -0.00122
O8 0.00083 -0.00164 0.00234
O9 -0.00101 0.00104 0.00059
O10 -0.00250 -0.01021 -0.00363
O11 -0.00019 -0.00164 -0.00101
O12 -0.00045 0.00008 -0.00022
O13 -0.00147 -0.00395 -0.00266
O14 0.00044 0.00058 -0.00083
O15 -0.00059 -0.00103 0.00045
O16 0.00237 0.00048 0.00470
O17 -0.00224 0.00009 -0.00451
O18 -0.00046 0.00129 0.00049
O19 -0.01439 -0.01558 0.00181
O20 0.02836 0.10198 -0.06906
O21 0.00016 -0.00478 -0.00682
O22 0.00024 0.00317 -0.00142
O23 0.00187 0.00063 0.00134
O24 -0.00029 0.00063 0.00047
O25 0.00062 -0.00015 -0.00033
O26 -0.00129 0.00114 0.00007
O27 0.00109 -0.00126 -0.00064
O28 0.01289 -0.00705 -0.00552
O29 -0.00081 -0.00363 -0.00045
O30 0.00188 -0.01462 0.01175
O31 0.00079 -0.00363 -0.00113
O32 -0.00088 0.00044 -0.00084
O33 0.00128 -0.00098 -0.00080
O34 0.00281 0.00265 0.00278
O35 -0.00225 -0.00215 -0.00306
O36 -0.00024 -0.00073 -0.00047
Xe1 0.00005 -0.00011 0.00033
Xe2 0.00034 -0.00005 -0.00171
Xe3 -0.00019 0.00074 0.00022
Xe4 0.00037 0.00040 0.00063
Pb1 -0.02624 -0.04064 0.02322
Pb2 0.00130 -0.00333 0.00085
Pb3 -0.00965 -0.01616 0.00371
Pb4 -0.00342 0.00749 0.00458
Pb5 0.00147 0.00142 0.00158
Pb6 0.00047 -0.00038 -0.00224
Pb7 -0.00053 -0.00166 -0.00056
Pb8 -0.00024 -0.00511 0.00446
Pb9 0.01476 -0.02654 0.03970
Pb10 0.00342 0.00771 0.00635
Pb11 -0.00100 0.00705 -0.00592
Pb12 -0.00348 0.01338 0.00549

O20 moved by -0.00046 -0.00163 0.01490; energy -186719.445955
Li1 -0.00214 0.00190 -0.00071
Li2 -0.00028 0.00142 -0.00117
Li3 0.00005 -0.00126 0.00126
Li4 0.00005 -0.00006 0.00035
Li5 0.00062 -0.00027 0.00132
Li6 0.00048 0.00137 -0.00038
Li7 -0.00143 0.00118 0.00190
Li8 -0.00029 -0.00071 -0.00029
O1 0.00220 -0.01187 -0.01553
O2 0.00243 0.00240 -0.01191
O3 0.00046 0.00444 -0.00475
O4 -0.00988 0.00595 0.01552
O5 -0.00095 0.00004 0.00116
O6 0.00030 -0.00074 0.00471
O7 -0.00113 0.00140 -0.00117
O8 0.00083 -0.00160 0.00230
O9 -0.00120 0.00167 0.00072
O10 0.00076 -0.00129 -0.00564
O11 0.00186 0.00032 -0.00250
O12 0.00033 0.00006 -0.00291
O13 -0.00161 -0.00227 -0.00272
O14 -0.00001 0.00120 0.00066
O15 -0.00044 -0.00060 0.00079
O16 0.00189 0.00009 0.00397
O17 -0.00163 0.00035 -0.00377
O18 -0.00042 0.00103 -0.00006
O19 -0.00553 -0.00774 -0.00531
O20 -0.01251 0.08266 -0.12398
O21 0.00027 0.00881 -0.00271
O22 0.01250 0.00368 0.00826
O23 0.00166 -0.00038 0.00087
O24 -0.00050 0.00003 0.00231
O25 0.00172 -0.00078 -0.00040
O26 -0.00254 0.00145 0.00008
O27 0.00140 -0.00172 -0.00066
O28 -0.00029 0.00209 -0.00824
O29 -0.00191 0.00036 -0.00368
O30 0.00222 -0.01480 0.00657
O31 0.00105 -0.00224 -0.00138
O32 -0.00065 0.00188 0.00035
O33 0.00106 -0.00040 -0.00031
O34 0.00207 0.00217 0.00226
O35 -0.00178 -0.00202 -0.00244
O36 -0.00020 -0.00053 -0.00010
Xe1 0.00004 -0.00011 0.00035
Xe2 0.00034 -0.00006 -0.00171
Xe3 -0.00015 0.00074 0.00013
Xe4 0.00038 0.00041 0.00093
Pb1 -0.01607 -0.02281 0.03222
Pb2 0.00057 -0.00906 -0.00230
Pb3 -0.00414 -0.00627 0.01576
Pb4 -0.00097 0.00015 0.01076
Pb5 0.00128 0.00104 0.00225
Pb6 0.00056 -0.00057 -0.00306
Pb7 -0.00095 -0.00214 -0.00301
Pb8 -0.00050 -0.00865 -0.00862
Pb9 0.03336 -0.03420 0.09212
Pb10 0.00029 -0.00161 0.00834
Pb11 -0.00090 0.00570 -0.00426
Pb12 -0.00200 0.00073 0.00754

O20 moved by 0.00046 0.00163 -0.01490; energy -186719.445983
Li1 0.00235 -0.00121 -0.00052
Li2 -0.00008 -0.00166 0.00138
Li3 -0.00047 0.00144 -0.00039
Li4 -0.00005 0.00105 0.00012
Li5 -0.00102 -0.00080 -0.00055
Li6 -0.00003 0.00013 0.00151
Li7 -0.00008 -0.00113 0.00135
Li8 -0.00026 0.00004 0.00026
O1 -0.00162 0.01184 0.01356
O2 -0.00129 -0.00551 0.00925
O3 -0.00061 -0.00534 0.00704
O4 0.01030 -0.00424 -0.01401
O5 0.00050 0.00244 -0.00103
O6 0.00001 0.00014 -0.00410
O7 -0.00109 0.00137 -0.00122
O8 0.00081 -0.00152 0.00227
O9 -0.00207 0.00340 0.00095
O10 -0.00200 0.00305 0.00808
O11 -0.00094 0.00411 0.00219
O12 -0.00087 -0.00061 0.00260
O13 0.00120 0.00088 0.00038
O14 0.00032 -0.00204 -0.00203
O15 -0.00090 -0.00055 -0.00028
O16 -0.00049 -0.00043 0.00107
O17 0.00072 0.00109 -0.00160
O18 -0.00144 0.00094 -0.00148
O19 0.00439 0.00607 0.00669
O20 0.00680 -0.07975 0.11983
O21 -0.00031 -0.00867 0.00285
O22 -0.01292 -0.00450 -0.00950
O23 -0.00151 0.00135 -0.00123
O24 -0.00068 0.00059 -0.00276
O25 0.00068 -0.00033 -0.00006
O26 -0.00127 0.00115 -0.00023
O27 0.00251 -0.00303 -0.00070
O28 0.00224 -0.00141 0.00607
O29 0.00093 0.00103 0.00373
O30 -0.00316 0.01367 -0.00438
O31 -0.00116 0.00104 0.00151
O32 -0.00003 -0.00147 -0.00055
O33 0.00132 -0.00095 -0.00076
O34 -0.00038 0.00035 0.00030
O35 0.00034 0.00067 -0.00084
O36 0.00047 -0.00018 0.00124
Xe1 0.00007 -0.00012 0.00027
Xe2 0.00036 -0.00002 -0.00173
Xe3 -0.00026 0.00073 0.00033
Xe4 0.00045 0.00033 -0.00059
Pb1 0.01828 0.02195 -0.02949
Pb2 -0.00343 0.00901 0.00147
Pb3 0.00438 0.00385 -0.01469
Pb4 -0.00233 0.00108 -0.01165
Pb5 0.00223 -0.00140 -0.00021
Pb6 0.00055 -0.00092 -0.00001
Pb7 0.00008 -0.00051 0.00324
Pb8 0.00459 0.00778 0.00850
Pb9 -0.03097 0.03016 -0.08772
Pb10 0.00356 0.00007 -0.01084
Pb11 -0.00221 -0.00408 0.00462
Pb12 0.00551 -0.00044 -0.00766

O21 moved by 0.01499 -0.00002 0.00039; energy -186719.445857
Li1 0.00026 0.00130 -0.00034
Li2 -0.00027 -0.00021 0.00064
Li3 -0.00033 0.00022 0.00052
Li4 -0.00125 0.00199 0.00346
Li5 -0.00074 0.00006 0.00036
Li6 0.00050 0.00075 0.00002
Li7 -0.00363 -0.00120 0.00174
Li8 -0.00002 -0.00157 -0.00135
O1 0.00245 0.00209 0.00696
O2 0.00291 -0.00192 -0.00113
O3 0.03024 0.00032 0.00132
O4 0.00257 0.00918 -0.00014
O5 -0.00032 0.00054 -0.00130
O6 0.00237 -0.00062 0.00114
O7 -0.00111 0.00140 -0.00120
O8 0.00082 -0.00156 0.00230
O9 -0.00140 0.00214 0.00083
O10 -0.00057 0.00023 0.00088
O11 0.00043 0.00110 0.00089
O12 0.00150 -0.00077 0.00006
O13 0.00462 -0.01287 -0.00622
O14 0.00473 0.00340 -0.01023
O15 0.00118 -0.00028 0.00022
O16 0.00072 -0.00015 0.00258
O17 -0.00042 0.00074 -0.00264
O18 -0.00096 0.00091 -0.00086
O19 0.00449 -0.00667 -0.00874
O20 -0.00414 0.00060 -0.00051
O21 -0.14419 -0.00660 -0.00425
O22 0.00466 -0.00644 -0.00015
O23 -0.00020 0.00198 0.00075
O24 -0.00225 0.00033 -0.00031
O25 0.00137 -0.00065 -0.00021
O26 -0.00208 0.00140 -0.00005
O27 0.00166 -0.00201 -0.00064
O28 0.00115 0.00032 -0.00096
O29 -0.01323 0.00259 -0.00178
O30 -0.00157 -0.00066 0.00128
O31 0.00415 0.00973 0.00549
O32 0.00823 -0.00228 0.00850
O33 -0.00043 -0.00077 -0.00076
O34 0.00074 0.00114 0.00124
O35 -0.00058 -0.00057 -0.00167
O36 0.00014 -0.00031 0.00065
Xe1 0.00005 -0.00010 0.00031
Xe2 0.00035 -0.00004 -0.00172
Xe3 -0.00022 0.00071 0.00025
Xe4 0.00041 0.00039 0.00013
Pb1 0.00074 -0.00253 -0.00179
Pb2 -0.01448 -0.00033 0.00139
Pb3 -0.00207 0.00694 0.00218
Pb4 0.02131 -0.01164 0.01042
Pb5 -0.00756 -0.00040 0.00160
Pb6 0.00047 -0.00106 -0.00116
Pb7 -0.00056 -0.00287 0.00114
Pb8 0.02140 -0.01128 0.01279
Pb9 0.00245 -0.00515 -0.00102
Pb10 0.06716 0.03015 -0.02194
Pb11 0.00709 0.00120 0.00093
Pb12 0.00127 -0.00036 0.00005

O21 moved by -0.01499 0.00002 -0.00039; energy -186719.445844
Li1 -0.00007 -0.00058 -0.00090
Li2 -0.00010 0.00000 -0.00046
Li3 -0.00007 -0.00001 0.00034
Li4 0.00126 -0.00102 -0.00294
Li5 0.00034 -0.00113 0.00044
Li6 -0.00004 0.00077 0.00111
Li7 0.00215 0.00125 0.00147
Li8 -0.00054 0.00086 0.00133
O1 -0.00186 -0.00207 -0.00876
O2 -0.00155 -0.00111 -0.00155
O3 -0.03028 -0.00106 0.00082
O4 -0.00259 -0.00740 0.00183
O5 -0.00013 0.00191 0.00142
O6 -0.00206 -0.00002 -0.00047
O7 -0.00110 0.00137 -0.00119
O8 0.00081 -0.00154 0.00226
O9 -0.00188 0.00293 0.00084
O10 -0.00070 0.00153 0.00150
O11 0.00053 0.00350 -0.00141
O12 -0.00198 0.00020 -0.00041
O13 -0.00503 0.01126 0.00374
O14 -0.00456 -0.00418 0.00883
O15 -0.00253 -0.00084 0.00025
O16 0.00073 -0.00018 0.00251
O17 -0.00054 0.00068 -0.00280
O18 -0.00090 0.00108 -0.00066
O19 -0.00569 0.00504 0.01048
O20 0.00348 0.00068 -0.00069
O21 0.14688 0.01218 0.00040
O22 -0.00479 0.00580 -0.00108
O23 0.00036 -0.00104 -0.00112
O24 0.00111 0.00032 -0.00021
O25 0.00105 -0.00048 -0.00026
O26 -0.00175 0.00123 -0.00010
O27 0.00225 -0.00274 -0.00072
O28 0.00065 0.00063 -0.00110
O29 0.01229 -0.00118 0.00179
O30 0.00071 -0.00071 0.00095
O31 -0.00426 -0.01119 -0.00555
O32 -0.00875 0.00275 -0.00886
O33 0.00282 -0.00055 -0.00033
O34 0.00095 0.00138 0.00132
O35 -0.00087 -0.00078 -0.00163
O36 0.00011 -0.00042 0.00043
Xe1 0.00005 -0.00012 0.00032
Xe2 0.00035 -0.00004 -0.00173
Xe3 -0.00019 0.00077 0.00020
Xe4 0.00042 0.00035 0.00022
Pb1 -0.00012 0.00032 0.00508
Pb2 0.01165 0.00009 -0.00197
Pb3 0.00146 -0.00962 -0.00115
Pb4 -0.02274 0.01129 -0.00981
Pb5 0.01110 0.00011 0.00047
Pb6 0.00064 -0.00042 -0.00190
Pb7 -0.00034 0.00025 -0.00096
Pb8 -0.01715 0.00986 -0.01243
Pb9 -0.00287 0.00407 0.00143
Pb10 -0.06815 -0.03499 0.02196
Pb11 -0.01021 0.00043 -0.00057
Pb12 0.00222 0.00051 -0.00016

O21 moved by -0.00016 0.01500 0.00016; energy -186719.445790
Li1 -0.00063 -0.00274 -0.00081
Li2 0.00040 -0.00280 0.00155
Li3 0.00014 -0.00047 -0.00084
Li4 0.00159 0.00357 -0.00231
Li5 -0.00004 -0.00113 0.00035
Li6 -0.00021 -0.00148 0.00111
Li7 -0.00006 0.00015 0.00110
Li8 -0.00109 0.00350 -0.00107
O1 -0.00123 -0.00409 -0.00404
O2 0.00152 -0.00211 0.00171
O3 -0.00064 -0.00992 0.00824
O4 0.01113 0.01539 0.00357
O5 -0.00057 0.00395 0.00117
O6 -0.00039 0.00231 -0.00307
O7 -0.00118 0.00165 -0.00137
O8 0.00088 -0.00183 0.00252
O9 -0.00046 0.00057 0.00046
O10 -0.00104 0.00198 0.00171
O11 -0.00138 0.00105 0.00064
O12 0.00118 0.00647 -0.00116
O13 -0.00854 0.01029 0.00453
O14 0.00527 -0.00203 -0.00575
O15 -0.00041 -0.00266 0.00305
O16 0.00178 0.00032 0.00382
O17 -0.00165 0.00028 -0.00399
O18 -0.00067 0.00115 -0.00004
O19 -0.00157 -0.00747 0.00284
O20 -0.00098 0.00547 0.00878
O21 -0.01056 -0.15550 0.11453
O22 -0.01019 0.00745 0.00329
O23 0.00038 0.00418 0.00066
O24 -0.00165 -0.00001 0.00187
O25 0.00426 -0.00240 -0.00003
O26 -0.00522 0.00319 -0.00008
O27 0.00068 -0.00042 -0.00021
O28 0.00105 0.00290 0.00099
O29 0.00158 0.03179 -0.02154
O30 -0.00158 0.00432 0.00150
O31 0.00650 0.00732 0.00617
O32 -0.01026 -0.00344 -0.00490
O33 0.00089 -0.00140 0.00212
O34 0.00145 0.00186 0.00171
O35 -0.00119 -0.00116 -0.00202
O36 0.00003 -0.00055 -0.00014
Xe1 0.00006 -0.00012 0.00031
Xe2 0.00033 -0.00003 -0.00174
Xe3 -0.00026 0.00078 0.00034
Xe4 0.00038 0.00041 0.00011
Pb1 0.00071 -0.01256 -0.00737
Pb2 0.00008 0.00389 -0.00351
Pb3 0.00479 -0.00234 -0.01223
Pb4 -0.00822 0.02741 -0.01540
Pb5 0.00188 -0.00801 -0.00217
Pb6 0.00065 -0.00119 -0.00206
Pb7 0.00089 -0.00296 0.00362
Pb8 -0.00579 0.05763 -0.06080
Pb9 -0.00184 0.00408 -0.00443
Pb10 0.03135 0.03423 -0.01937
Pb11 -0.00196 -0.00839 -0.00473
Pb12 -0.00040 -0.01035 0.00267

O21 moved by 0.00016 -0.01500 -0.00016; energy -186719.445788
Li1 0.00080 0.00343 -0.00043
Li2 -0.00076 0.00255 -0.00133
Li3 -0.00054 0.00068 0.00172
Li4 -0.00157 -0.00259 0.00275
Li5 -0.00035 0.00005 0.00045
Li6 0.00067 0.00298 0.00002
Li7 -0.00143 -0.00013 0.00214
Li8 0.00052 -0.00417 0.00103
O1 0.00179 0.00407 0.00200
O2 -0.00012 -0.00098 -0.00433
O3 0.00046 0.00898 -0.00595
O4 -0.01064 -0.01328 -0.00170
O5 0.00011 -0.00146 -0.00104
O6 0.00070 -0.00291 0.00369
O7 -0.00104 0.00112 -0.00102
O8 0.00075 -0.00127 0.00204
O9 -0.00285 0.00457 0.00122
O10 -0.00025 -0.00022 0.00069
O11 0.00223 0.00344 -0.00106
O12 -0.00162 -0.00694 0.00080
O13 0.00827 -0.01180 -0.00693
O14 -0.00485 0.00113 0.00437
O15 -0.00092 0.00151 -0.00254
O16 -0.00037 -0.00067 0.00122
O17 0.00072 0.00115 -0.00142
O18 -0.00120 0.00083 -0.00151
O19 0.00048 0.00555 -0.00145
O20 0.00028 -0.00411 -0.00975
O21 0.01123 0.15454 -0.11221
O22 0.00970 -0.00803 -0.00437
O23 -0.00022 -0.00318 -0.00102
O24 0.00043 0.00048 -0.00216
O25 -0.00184 0.00127 -0.00044
O26 0.00140 -0.00057 -0.00006
O27 0.00327 -0.00439 -0.00116
O28 0.00077 -0.00190 -0.00301
O29 -0.00267 -0.03114 0.02222
O30 0.00070 -0.00565 0.00072
O31 -0.00668 -0.00856 -0.00606
O32 0.00942 0.00369 0.00465
O33 0.00149 0.00006 -0.00317
O34 0.00020 0.00063 0.00083
O35 -0.00025 -0.00018 -0.00125
O36 0.00023 -0.00018 0.00125
Xe1 0.00005 -0.00010 0.00031
Xe2 0.00037 -0.00005 -0.00171
Xe3 -0.00015 0.00069 0.00012
Xe4 0.00045 0.00033 0.00024
Pb1 -0.00007 0.01022 0.01044
Pb2 -0.00289 -0.00385 0.00265
Pb3 -0.00535 -0.00013 0.01304
Pb4 0.00637 -0.02685 0.01558
Pb5 0.00162 0.00763 0.00422
Pb6 0.00046 -0.00029 -0.00101
Pb7 -0.00177 0.00031 -0.00340
Pb8 0.00949 -0.05583 0.05626
Pb9 0.00140 -0.00501 0.00488
Pb10 -0.02922 -0.03606 0.01773
Pb11 -0.00113 0.01000 0.00508
Pb12 0.00389 0.01056 -0.00288

O21 moved by -0.00046 -0.00163 0.01490; energy -186719.445662
Li1 0.00079 0.00200 0.00047
Li2 -0.00073 0.00188 -0.00012
Li3 -0.00057 0.00022 0.00153
Li4 0.00235 -0.00448 -0.00115
Li5 -0.00030 -0.00017 0.00164
Li6 0.00067 0.00276 0.00023
Li7 -0.00135 0.00159 0.00221
Li8 -0.00051 -0.00477 -0.00077
O1 0.00470 0.00201 0.00578
O2 0.00005 0.00087 -0.00531
O3 0.00043 0.00740 -0.01080
O4 -0.00703 -0.00996 -0.00679
O5 0.00002 -0.00011 -0.00127
O6 0.00076 -0.00457 0.00254
O7 -0.00101 0.00102 -0.00094
O8 0.00073 -0.00118 0.00194
O9 -0.00292 0.00458 0.00126
O10 0.00011 0.00088 -0.00044
O11 0.00240 0.00292 -0.00279
O12 -0.00046 -0.00244 -0.00252
O13 -0.00073 -0.00073 -0.00785
O14 -0.01009 -0.00539 0.01026
O15 -0.00054 0.00200 -0.00084
O16 -0.00040 -0.00068 0.00132
O17 0.00077 0.00119 -0.00133
O18 -0.00122 0.00078 -0.00170
O19 -0.00942 0.00653 0.00769
O20 0.00096 0.00693 -0.00359
O21 0.00794 0.12965 -0.15628
O22 0.00531 -0.00507 -0.01121
O23 -0.00026 -0.00096 -0.00134
O24 0.00059 0.00017 -0.00332
O25 -0.00232 0.00158 -0.00045
O26 0.00186 -0.00086 -0.00003
O27 0.00333 -0.00442 -0.00116
O28 0.00026 0.00055 -0.00352
O29 -0.00211 -0.03089 0.01400
O30 0.00014 -0.00265 -0.00303
O31 0.00104 0.00008 -0.00546
O32 0.01837 -0.00289 0.00746
O33 0.00069 0.00271 -0.00028
O34 0.00041 0.00085 0.00097
O35 -0.00039 -0.00036 -0.00140
O36 0.00025 -0.00012 0.00143
Xe1 0.00004 -0.00012 0.00031
Xe2 0.00034 -0.00003 -0.00175
Xe3 -0.00012 0.00069 -0.00002
Xe4 0.00045 0.00031 0.00034
Pb1 -0.00311 0.00199 0.01496
Pb2 -0.00381 0.00340 0.01365
Pb3 0.00196 -0.00998 0.01324
Pb4 0.00184 -0.01463 0.02626
Pb5 0.00121 0.00167 0.00370
Pb6 0.00094 -0.00132 -0.00247
Pb7 -0.00245 0.00233 -0.00549
Pb8 0.01049 -0.06103 0.08109
Pb9 -0.00033 -0.00763 -0.00225
Pb10 -0.02218 -0.02263 0.02809
Pb11 -0.00119 -0.00004 0.00620
Pb12 0.00333 0.00855 -0.00094

O21 moved by 0.00046 0.00163 -0.01490; energy -186719.445641
Li1 -0.00061 -0.00130 -0.00170
Li2 0.00037 -0.00214 0.00032
Li3 0.00017 -0.00001 -0.00066
Li4 -0.00237 0.00554 0.00163
Li5 -0.00009 -0.00091 -0.00083
Li6 -0.00021 -0.00128 0.00090
Li7 -0.00015 -0.00155 0.00104
Li8 -0.00005 0.00415 0.00073
O1 -0.00402 -0.00202 -0.00763
O2 0.00133 -0.00394 0.00266
O3 -0.00057 -0.00834 0.01312
O4 0.00739 0.01194 0.00874
O5 -0.00048 0.00261 0.00143
O6 -0.00044 0.00402 -0.00191
O7 -0.00120 0.00175 -0.00145
O8 0.00090 -0.00192 0.00261
O9 -0.00038 0.00054 0.00042
O10 -0.00139 0.00088 0.00282
O11 -0.00155 0.00154 0.00237
O12 0.00003 0.00200 0.00213
O13 0.00022 -0.00056 0.00555
O14 0.01071 0.00459 -0.01189
O15 -0.00079 -0.00318 0.00139
O16 0.00183 0.00033 0.00374
O17 -0.00171 0.00023 -0.00408
O18 -0.00065 0.00121 0.00016
O19 0.00809 -0.00831 -0.00613
O20 -0.00164 -0.00565 0.00244
O21 -0.00691 -0.13360 0.16079
O22 -0.00561 0.00436 0.01023
O23 0.00041 0.00198 0.00100
O24 -0.00183 0.00030 0.00310
O25 0.00475 -0.00271 -0.00002
O26 -0.00569 0.00349 -0.00012
O27 0.00061 -0.00038 -0.00021
O28 0.00156 0.00043 0.00147
O29 0.00103 0.03170 -0.01378
O30 -0.00102 0.00133 0.00523
O31 -0.00107 -0.00115 0.00570
O32 -0.01954 0.00325 -0.00791
O33 0.00168 -0.00409 -0.00076
O34 0.00126 0.00165 0.00158
O35 -0.00106 -0.00098 -0.00188
O36 0.00001 -0.00060 -0.00033
Xe1 0.00007 -0.00011 0.00031
Xe2 0.00037 -0.00006 -0.00170
Xe3 -0.00028 0.00078 0.00048
Xe4 0.00038 0.00043 0.00001
Pb1 0.00376 -0.00430 -0.01182
Pb2 0.00102 -0.00351 -0.01469
Pb3 -0.00260 0.00750 -0.01228
Pb4 -0.00400 0.01511 -0.02660
Pb5 0.00228 -0.00212 -0.00171
Pb6 0.00015 -0.00016 -0.00062
Pb7 0.00160 -0.00502 0.00575
Pb8 -0.00705 0.06602 -0.08637
Pb9 -0.00010 0.00657 0.00267
Pb10 0.02484 0.02046 -0.03044
Pb11 -0.00188 0.00155 -0.00591
Pb12 0.00015 -0.00837 0.00078

O22 moved by 0.01499 -0.00002 0.00039; energy -186719.446159
Li1 0.00912 -0.00013 -0.00067
Li2 -0.00243 -0.00024 -0.00013
Li3 -0.00017 0.00059 0.00079
Li4 -0.00042 0.00062 0.00011
Li5 -0.00018 -0.00069 0.00073
Li6 0.00284 0.00026 0.00141
Li7 -0.00073 0.00011 0.00202
Li8 -0.00081 0.00016 -0.00005
O1 0.00122 -0.00040 -0.00171
O2 0.00436 -0.00205 -0.00516
O3 0.00526 0.01390 -0.00320
O4 0.02313 0.00056 0.00207
O5 0.00061 0.00136 0.00038
O6 0.00442 0.00036 0.00748
O7 -0.00111 0.00141 -0.00122
O8 0.00082 -0.00158 0.00230
O9 -0.00170 0.00269 0.00086
O10 0.00028 0.00100 0.00138
O11 0.00023 0.00357 -0.00153
O12 0.00228 -0.00648 -0.00001
O13 0.00189 -0.00044 -0.00063
O14 0.00481 -0.00083 -0.00127
O15 -0.00096 -0.00071 0.00016
O16 0.00074 -0.00016 0.00256
O17 -0.00051 0.00071 -0.00273
O18 -0.00095 0.00101 -0.00069
O19 -0.00191 -0.00101 0.00116
O20 0.00726 0.00032 0.01277
O21 0.00463 -0.00989 0.00439
O22 -0.10381 -0.01306 -0.01601
O23 -0.00213 0.00130 -0.00035
O24 0.00502 -0.00062 -0.00630
O25 0.00113 -0.00054 -0.00025
O26 -0.00180 0.00125 -0.00011
O27 0.00199 -0.00252 -0.00072
O28 -0.00032 -0.00015 -0.00169
O29 -0.00091 -0.00126 0.00149
O30 0.00150 0.00436 0.00212
O31 -0.00126 -0.00050 0.00040
O32 -0.00996 -0.00176 -0.00172
O33 0.00115 -0.00091 -0.00025
O34 0.00092 0.00132 0.00134
O35 -0.00079 -0.00073 -0.00172
O36 0.00010 -0.00040 0.00044
Xe1 0.00006 -0.00012 0.00031
Xe2 0.00030 -0.00007 -0.00169
Xe3 0.00002 0.00076 0.00026
Xe4 0.00040 0.00037 0.00022
Pb1 -0.01085 -0.00175 0.00145
Pb2 0.03127 0.01640 0.01474
Pb3 0.01805 -0.00055 -0.00538
Pb4 -0.01144 0.00029 -0.00058
Pb5 0.00255 0.00133 -0.00131
Pb6 0.00064 -0.00069 -0.00156
Pb7 -0.00656 -0.00156 0.00013
Pb8 0.01321 -0.00452 -0.00215
Pb9 -0.00257 0.00063 -0.00115
Pb10 0.01153 -0.00004 -0.00188
Pb11 -0.00188 -0.00067 0.00151
Pb12 0.00243 0.00042 -0.00132

O22 moved by -0.01499 0.00002 -0.00039; energy -186719.446161
Li1 -0.00893 0.00055 -0.00063
Li2 0.00206 -0.00002 0.00034
Li3 -0.00025 -0.00038 0.00006
Li4 0.00042 0.00038 0.00038
Li5 -0.00022 -0.00037 0.00006
Li6 -0.00238 0.00124 -0.00030
Li7 -0.00077 -0.00007 0.00119
Li8 0.00025 -0.00084 0.00002
O1 -0.00062 0.00040 -0.00022
O2 -0.00303 -0.00102 0.00260
O3 -0.00542 -0.01505 0.00560
O4 -0.02300 0.00134 -0.00025
O5 -0.00107 0.00114 -0.00026
O6 -0.00411 -0.00091 -0.00696
O7 -0.00110 0.00136 -0.00117
O8 0.00081 -0.00153 0.00226
O9 -0.00159 0.00240 0.00082
O10 -0.00155 0.00076 0.00103
O11 0.00066 0.00084 0.00121
O12 -0.00272 0.00607 -0.00034
O13 -0.00232 -0.00097 -0.00172
O14 -0.00448 0.00007 0.00004
O15 -0.00038 -0.00044 0.00034
O16 0.00071 -0.00017 0.00253
O17 -0.00043 0.00072 -0.00269
O18 -0.00090 0.00099 -0.00080
O19 0.00072 -0.00072 0.00034
O20 -0.00794 0.00097 -0.01365
O21 -0.00461 0.00980 -0.00417
O22 0.10384 0.01573 0.01831
O23 0.00229 -0.00035 0.00001
O24 -0.00614 0.00126 0.00569
O25 0.00129 -0.00059 -0.00022
O26 -0.00203 0.00138 -0.00005
O27 0.00193 -0.00225 -0.00063
O28 0.00214 0.00102 -0.00044
O29 -0.00005 0.00260 -0.00140
O30 -0.00239 -0.00564 0.00016
O31 0.00117 -0.00073 -0.00028
O32 0.00922 0.00219 0.00156
O33 0.00123 -0.00043 -0.00083
O34 0.00076 0.00119 0.00122
O35 -0.00065 -0.00062 -0.00156
O36 0.00016 -0.00033 0.00065
Xe1 0.00005 -0.00011 0.00032
Xe2 0.00040 -0.00001 -0.00176
Xe3 -0.00043 0.00072 0.00020
Xe4 0.00043 0.00037 0.00013
Pb1 0.01152 -0.00063 0.00151
Pb2 -0.03621 -0.01826 -0.01761
Pb3 -0.01854 -0.00208 0.00598
Pb4 0.00812 0.00105 -0.00029
Pb5 0.00095 -0.00169 0.00337
Pb6 0.00046 -0.00080 -0.00150
Pb7 0.00567 -0.00104 0.00011
Pb8 -0.00740 0.00251 0.00078
Pb9 0.00215 -0.00167 0.00155
Pb10 -0.00765 -0.00145 -0.00058
Pb11 -0.00120 0.00229 -0.00116
Pb12 0.00110 -0.00020 0.00116

O22 moved by -0.00016 0.01500 0.00016; energy -186719.445913
Li1 -0.00056 0.03651 0.00042
Li2 -0.00015 0.00083 0.00140
Li3 0.00043 0.00037 0.00016
Li4 -0.00006 -0.00040 -0.00046
Li5 0.00007 -0.00220 -0.00021
Li6 -0.00002 0.00149 0.00556
Li7 -0.00088 -0.00031 0.00267
Li8 -0.00029 -0.00401 -0.00037
O1 0.00098 -0.00167 -0.00453
O2 0.00018 -0.00279 0.00008
O3 0.01082 0.01419 -0.00530
O4 0.00022 -0.00483 -0.00237
O5 -0.00033 0.00203 -0.00148
O6 -0.00040 -0.00419 -0.00069
O7 -0.00108 0.00128 -0.00110
O8 0.00079 -0.00144 0.00216
O9 -0.00229 0.00354 0.00099
O10 -0.00115 0.00155 0.00272
O11 0.00009 0.00500 -0.00177
O12 -0.00603 0.00751 0.00030
O13 -0.00004 0.00454 0.00085
O14 -0.00027 0.00004 0.00133
O15 -0.00060 0.00136 0.00023
O16 0.00004 -0.00056 0.00157
O17 0.00030 0.00102 -0.00187
O18 -0.00110 0.00082 -0.00147
O19 -0.00038 -0.00313 -0.00283
O20 0.00228 -0.00289 0.00319
O21 -0.00600 0.00789 -0.00419
O22 -0.01265 -0.13716 -0.03212
O23 0.00033 0.00868 -0.00386
O24 -0.00014 -0.00301 -0.00121
O25 0.00111 -0.00048 -0.00017
O26 -0.00182 0.00124 -0.00011
O27 0.00274 -0.00316 -0.00081
O28 0.00069 0.00302 0.00483
O29 -0.00068 0.00427 -0.00133
O30 0.00371 0.00584 0.00281
O31 -0.00016 0.00428 0.00169
O32 -0.00214 0.00931 0.01262
O33 0.00098 0.00134 -0.00045
O34 -0.00010 0.00059 0.00060
O35 -0.00003 -0.00008 -0.00095
O36 0.00031 -0.00014 0.00113
Xe1 0.00005 -0.00010 0.00030
Xe2 0.00033 -0.00004 -0.00173
Xe3 -0.00021 0.00066 0.00016
Xe4 0.00042 0.00036 0.00021
Pb1 0.00048 0.00167 -0.00045
Pb2 0.01516 0.03443 0.02073
Pb3 0.00106 0.01668 -0.01699
Pb4 -0.00349 -0.00706 0.00495
Pb5 0.00420 -0.00768 0.00334
Pb6 0.00058 -0.00136 -0.00124
Pb7 -0.00051 -0.00089 -0.00133
Pb8 -0.00400 0.02571 0.01078
Pb9 -0.00054 0.00317 0.00000
Pb10 0.00322 -0.01098 0.00361
Pb11 -0.00416 -0.00657 0.00171
Pb12 0.00065 -0.00413 -0.00184

O22 moved by 0.00016 -0.01500 -0.00016; energy -186719.445944
Li1 0.00073 -0.03178 -0.00147
Li2 -0.00022 -0.00105 -0.00119
Li3 -0.00083 -0.00015 0.00069
Li4 0.00006 0.00139 0.00095
Li5 -0.00046 0.00112 0.00101
Li6 0.00048 0.00004 -0.00442
Li7 -0.00061 0.00035 0.00056
Li8 -0.00027 0.00334 0.00034
O1 -0.00038 0.00166 0.00259
O2 0.00115 -0.00029 -0.00271
O3 -0.01125 -0.01530 0.00763
O4 -0.00001 0.00664 0.00418
O5 -0.00012 0.00043 0.00159
O6 0.00073 0.00358 0.00137
O7 -0.00114 0.00149 -0.00128
O8 0.00084 -0.00167 0.00240
O9 -0.00101 0.00157 0.00069
O10 -0.00013 0.00020 -0.00031
O11 0.00081 -0.00058 0.00143
O12 0.00548 -0.00794 -0.00066
O13 -0.00039 -0.00594 -0.00320
O14 0.00060 -0.00082 -0.00266
O15 -0.00074 -0.00250 0.00027
O16 0.00140 0.00022 0.00351
O17 -0.00123 0.00041 -0.00353
O18 -0.00075 0.00117 -0.00004
O19 -0.00080 0.00136 0.00435
O20 -0.00296 0.00416 -0.00434
O21 0.00610 -0.00784 0.00431
O22 0.01283 0.13272 0.03312
O23 -0.00016 -0.00766 0.00344
O24 -0.00102 0.00362 0.00077
O25 0.00130 -0.00064 -0.00030
O26 -0.00200 0.00138 -0.00004
O27 0.00119 -0.00162 -0.00055
O28 0.00112 -0.00203 -0.00678
O29 -0.00027 -0.00289 0.00139
O30 -0.00451 -0.00713 -0.00055
O31 0.00007 -0.00549 -0.00156
O32 0.00147 -0.00910 -0.01320
O33 0.00140 -0.00268 -0.00063
O34 0.00177 0.00191 0.00194
O35 -0.00140 -0.00125 -0.00232
O36 -0.00005 -0.00059 -0.00002
Xe1 0.00005 -0.00012 0.00033
Xe2 0.00037 -0.00004 -0.00172
Xe3 -0.00020 0.00081 0.00030
Xe4 0.00041 0.00038 0.00014
Pb1 0.00016 -0.00386 0.00362
Pb2 -0.01905 -0.03480 -0.02248
Pb3 -0.00159 -0.01891 0.01726
Pb4 0.00019 0.00838 -0.00581
Pb5 -0.00067 0.00730 -0.00125
Pb6 0.00052 -0.00012 -0.00182
Pb7 -0.00038 -0.00178 0.00154
Pb8 0.00877 -0.02686 -0.01147
Pb9 0.00011 -0.00421 0.00042
Pb10 0.00064 0.00958 -0.00607
Pb11 0.00104 0.00815 -0.00134
Pb12 0.00283 0.00429 0.00168

O22 moved by -0.00046 -0.00163 0.01490; energy -186719.445672
Li1 -0.00003 -0.00254 0.00888
Li2 -0.00046 0.00242 0.00288
Li3 0.00079 -0.00087 0.00002
Li4 -0.00008 -0.00092 0.00127
Li5 0.00027 -0.00156 0.00239
Li6 0.00070 0.00646 -0.00628
Li7 0.00087 0.00133 0.00215
Li8 -0.00028 -0.00478 0.00008
O1 0.00071 -0.00286 -0.00473
O2 -0.00130 0.00020 -0.00075
O3 -0.00295 0.00007 -0.00945
O4 0.00075 -0.00363 -0.00967
O5 -0.00029 -0.00085 -0.00261
O6 0.00996 -0.00084 0.00988
O7 -0.00100 0.00093 -0.00084
O8 0.00071 -0.00111 0.00185
O9 -0.00304 0.00447 0.00119
O10 -0.00070 0.00299 -0.00070
O11 -0.00034 0.00200 -0.00320
O12 0.00041 0.00178 -0.00598
O13 -0.00011 -0.00129 -0.00444
O14 -0.00019 0.00213 -0.00259
O15 0.00019 0.00079 -0.00040
O16 -0.00078 -0.00092 0.00065
O17 0.00118 0.00138 -0.00091
O18 -0.00118 0.00069 -0.00218
O19 -0.00097 -0.01052 0.00067
O20 0.01324 0.00203 0.00814
O21 0.00122 0.00351 -0.00997
O22 -0.00742 -0.01494 -0.17301
O23 0.00016 -0.00887 -0.00214
O24 -0.00947 0.00029 0.00653
O25 -0.00086 0.00076 -0.00030
O26 0.00020 0.00000 -0.00001
O27 0.00362 -0.00407 -0.00095
O28 -0.00008 0.01015 0.00334
O29 -0.00004 0.00223 -0.00312
O30 -0.00019 0.00216 -0.00603
O31 -0.00002 -0.00085 -0.00386
O32 -0.00151 0.01842 0.00733
O33 0.00025 0.00077 -0.00128
O34 -0.00041 0.00019 0.00048
O35 0.00026 0.00015 -0.00062
O36 0.00039 0.00007 0.00184
Xe1 0.00003 -0.00007 0.00036
Xe2 0.00037 -0.00004 -0.00176
Xe3 -0.00007 0.00070 -0.00004
Xe4 0.00045 0.00035 0.00031
Pb1 -0.00282 -0.00678 0.01903
Pb2 0.00321 0.00855 0.03705
Pb3 -0.00852 -0.00885 0.08628
Pb4 -0.00123 -0.00047 0.00742
Pb5 -0.00072 0.00135 0.00744
Pb6 0.00061 -0.00087 -0.00233
Pb7 -0.00103 -0.00594 -0.00383
Pb8 0.00928 -0.00186 0.02699
Pb9 -0.00197 0.00613 -0.00365
Pb10 0.00102 0.00395 0.01239
Pb11 0.00046 0.00147 0.00788
Pb12 -0.00124 -0.00458 0.00279

O22 moved by 0.00046 0.00163 -0.01490; energy -186719.445730
Li1 0.00020 0.00297 -0.01001
Li2 0.00010 -0.00264 -0.00271
Li3 -0.00118 0.00106 0.00084
Li4 0.00008 0.00191 -0.00080
Li5 -0.00066 0.00047 -0.00157
Li6 -0.00025 -0.00503 0.00751
Li7 -0.00233 -0.00126 0.00108
Li8 -0.00028 0.00410 -0.00011
O1 -0.00010 0.00280 0.00273
O2 0.00250 -0.00324 -0.00175
O3 0.00285 -0.00081 0.01159
O4 -0.00057 0.00546 0.01146
O5 -0.00017 0.00332 0.00275
O6 -0.00978 0.00024 -0.00937
O7 -0.00121 0.00182 -0.00154
O8 0.00092 -0.00199 0.00270
O9 -0.00027 0.00064 0.00049
O10 -0.00060 -0.00118 0.00310
O11 0.00120 0.00242 0.00282
O12 -0.00084 -0.00232 0.00557
O13 -0.00031 -0.00008 0.00211
O14 0.00051 -0.00291 0.00129
O15 -0.00153 -0.00193 0.00092
O16 0.00221 0.00059 0.00442
O17 -0.00210 0.00005 -0.00449
O18 -0.00067 0.00131 0.00068
O19 -0.00020 0.00847 0.00093
O20 -0.01354 -0.00067 -0.00907
O21 -0.00127 -0.00326 0.00997
O22 0.00842 0.01639 0.16399
O23 0.00000 0.00991 0.00179
O24 0.00842 0.00032 -0.00707
O25 0.00328 -0.00189 -0.00017
O26 -0.00403 0.00262 -0.00014
O27 0.00031 -0.00072 -0.00040
O28 0.00194 -0.00894 -0.00529
O29 -0.00091 -0.00085 0.00315
O30 -0.00071 -0.00352 0.00820
O31 -0.00007 -0.00034 0.00400
O32 0.00084 -0.01837 -0.00763
O33 0.00213 -0.00211 0.00022
O34 0.00208 0.00232 0.00207
O35 -0.00170 -0.00149 -0.00265
O36 -0.00013 -0.00079 -0.00073
Xe1 0.00007 -0.00016 0.00027
Xe2 0.00033 -0.00004 -0.00168
Xe3 -0.00033 0.00077 0.00050
Xe4 0.00038 0.00039 0.00004
Pb1 0.00345 0.00443 -0.01564
Pb2 -0.00714 -0.00955 -0.03846
Pb3 0.00686 0.00586 -0.07689
Pb4 -0.00208 0.00171 -0.00812
Pb5 0.00424 -0.00170 -0.00541
Pb6 0.00049 -0.00062 -0.00076
Pb7 0.00016 0.00332 0.00403
Pb8 -0.00452 0.00037 -0.02762
Pb9 0.00154 -0.00706 0.00398
Pb10 0.00284 -0.00540 -0.01462
Pb11 -0.00357 0.00015 -0.00755
Pb12 0.00470 0.00470 -0.00292

O23 moved by 0.01499 -0.00002 0.00039; energy -186719.445715
Li1 0.01114 0.00070 -0.00122
Li2 -0.00430 0.00054 -0.00036
Li3 -0.00014 0.00010 0.00069
Li4 -0.00329 0.00046 0.00031
Li5 0.00022 0.00092 0.00239
Li6 0.00979 0.00083 0.00115
Li7 -0.00074 0.00004 0.00157
Li8 0.00273 -0.00044 0.00008
O1 0.00036 0.00002 -0.00094
O2 0.00049 -0.00075 -0.00241
O3 -0.00033 -0.00055 0.00144
O4 0.00302 0.00200 0.00204
O5 0.02783 0.00156 -0.00093
O6 0.00373 0.00616 0.00318
O7 -0.00112 0.00141 -0.00121
O8 0.00082 -0.00158 0.00232
O9 -0.00149 0.00230 0.00079
O10 0.00388 0.00007 -0.00006
O11 0.00027 0.00161 -0.00022
O12 0.01785 0.00826 -0.02118
O13 0.00254 -0.00159 -0.00139
O14 0.00221 -0.00017 -0.00044
O15 0.00794 -0.00644 0.00631
O16 0.00080 -0.00011 0.00265
O17 -0.00056 0.00068 -0.00279
O18 -0.00091 0.00103 -0.00068
O19 -0.00081 -0.00095 0.00080
O20 -0.00080 -0.00122 0.00085
O21 -0.00027 0.00039 -0.00030
O22 -0.00231 -0.00023 -0.00062
O23 -0.16334 0.00206 -0.00454
O24 0.00299 -0.00632 -0.00257
O25 0.00129 -0.00062 -0.00027
O26 -0.00194 0.00133 -0.00007
O27 0.00177 -0.00216 -0.00060
O28 -0.00119 0.00056 -0.00134
O29 -0.00075 0.00194 0.00028
O30 0.01003 -0.00599 0.02430
O31 -0.01046 -0.00171 -0.00133
O32 -0.00178 0.00029 -0.00008
O33 0.00843 0.00695 -0.00689
O34 0.00098 0.00144 0.00142
O35 -0.00084 -0.00077 -0.00174
O36 0.00011 -0.00040 0.00047
Xe1 0.00005 -0.00009 0.00029
Xe2 0.00045 -0.00001 -0.00160
Xe3 -0.00009 0.00075 0.00024
Xe4 0.00040 0.00037 0.00020
Pb1 -0.01693 -0.00217 0.00287
Pb2 -0.00118 -0.00258 0.00094
Pb3 0.00153 -0.00143 0.00059
Pb4 -0.00227 0.00039 -0.00063
Pb5 0.05858 -0.03240 -0.01123
Pb6 -0.00974 -0.00174 -0.00043
Pb7 -0.00341 -0.00129 -0.00001
Pb8 0.00158 0.00152 -0.00195
Pb9 -0.00082 -0.00039 -0.00007
Pb10 0.00174 -0.00078 -0.00099
Pb11 0.04395 0.02998 0.01875
Pb12 0.00232 -0.00179 -0.00577

O23 moved by -0.01499 0.00002 -0.00039; energy -186719.445705
Li1 -0.01094 0.00004 -0.00007
Li2 0.00394 -0.00072 0.00056
Li3 -0.00025 0.00011 0.00016
Li4 0.00329 0.00052 0.00015
Li5 -0.00062 -0.00202 -0.00159
Li6 -0.00936 0.00094 0.00013
Li7 -0.00075 0.00001 0.00166
Li8 -0.00329 -0.00022 -0.00014
O1 0.00025 -0.00006 -0.00103
O2 0.00088 -0.00233 -0.00022
O3 0.00019 -0.00035 0.00081
O4 -0.00285 -0.00023 -0.00025
O5 -0.02818 0.00094 0.00096
O6 -0.00339 -0.00685 -0.00256
O7 -0.00110 0.00136 -0.00117
O8 0.00081 -0.00153 0.00225
O9 -0.00180 0.00281 0.00089
O10 -0.00516 0.00171 0.00249
O11 0.00063 0.00282 -0.00015
O12 -0.01844 -0.00895 0.02128
O13 -0.00298 0.00002 -0.00108
O14 -0.00190 -0.00064 -0.00091
O15 -0.00930 0.00549 -0.00594
O16 0.00065 -0.00022 0.00243
O17 -0.00038 0.00075 -0.00262
O18 -0.00094 0.00096 -0.00083
O19 -0.00037 -0.00086 0.00068
O20 0.00012 0.00252 -0.00196
O21 0.00023 -0.00025 0.00038
O22 0.00212 -0.00046 -0.00059
O23 0.16515 -0.00851 0.00026
O24 -0.00420 0.00688 0.00211
O25 0.00112 -0.00051 -0.00020
O26 -0.00188 0.00129 -0.00009
O27 0.00216 -0.00263 -0.00076
O28 0.00300 0.00038 -0.00070
O29 -0.00023 -0.00054 -0.00025
O30 -0.01095 0.00457 -0.02177
O31 0.01040 0.00032 0.00134
O32 0.00108 0.00013 -0.00010
O33 -0.00608 -0.00816 0.00572
O34 0.00069 0.00106 0.00113
O35 -0.00059 -0.00057 -0.00153
O36 0.00015 -0.00032 0.00063
Xe1 0.00006 -0.00013 0.00034
Xe2 0.00026 -0.00007 -0.00184
Xe3 -0.00032 0.00072 0.00022
Xe4 0.00043 0.00037 0.00015
Pb1 0.01760 -0.00007 0.00029
Pb2 -0.00168 0.00246 -0.00179
Pb3 -0.00212 -0.00110 0.00042
Pb4 -0.00105 0.00091 -0.00015
Pb5 -0.06024 0.03612 0.01488
Pb6 0.01086 0.00024 -0.00259
Pb7 0.00254 -0.00137 0.00023
Pb8 0.00252 -0.00248 0.00177
Pb9 0.00038 -0.00062 0.00048
Pb10 0.00214 -0.00062 -0.00130
Pb11 -0.04350 -0.02505 -0.01638
Pb12 0.00118 0.00193 0.00562

O23 moved by -0.00016 0.01500 0.00016; energy -186719.445633
Li1 0.00005 0.00974 0.00076
Li2 -0.00004 0.00052 0.00044
Li3 -0.00032 0.00031 0.00056
Li4 -0.00019 -0.00179 -0.00136
Li5 -0.00009 0.00028 0.00020
Li6 0.00012 0.02662 0.01326
Li7 -0.00089 -0.00043 0.00129
Li8 -0.00003 -0.00439 0.00113
O1 0.00006 0.00110 -0.00028
O2 0.00081 -0.00147 -0.00199
O3 -0.00145 0.00410 -0.00022
O4 0.00002 0.00066 -0.00170
O5 -0.00028 -0.00509 0.00139
O6 0.00703 0.00786 0.00336
O7 -0.00111 0.00133 -0.00117
O8 0.00081 -0.00152 0.00227
O9 -0.00170 0.00264 0.00083
O10 -0.00063 0.00060 0.00099
O11 -0.00116 0.00240 0.00185
O12 0.00193 -0.00778 -0.00327
O13 -0.00008 0.00034 0.00056
O14 0.00028 0.00383 -0.00204
O15 -0.00709 0.00174 -0.00383
O16 0.00049 -0.00026 0.00227
O17 -0.00023 0.00081 -0.00244
O18 -0.00101 0.00093 -0.00103
O19 -0.00051 0.00045 0.00035
O20 -0.00082 0.00052 -0.00146
O21 0.00157 0.00380 -0.00099
O22 0.00097 0.00782 -0.00903
O23 0.00857 -0.17436 -0.05886
O24 -0.00733 0.00827 0.00213
O25 0.00075 -0.00028 -0.00028
O26 -0.00142 0.00101 -0.00003
O27 0.00202 -0.00251 -0.00067
O28 0.00084 -0.00039 -0.00148
O29 0.00123 -0.00013 0.00233
O30 -0.00077 -0.00775 -0.00189
O31 -0.00120 0.02545 0.02007
O32 -0.00036 0.00461 -0.00046
O33 0.00892 0.00368 -0.00514
O34 0.00078 0.00117 0.00122
O35 -0.00067 -0.00061 -0.00160
O36 0.00017 -0.00029 0.00082
Xe1 0.00006 -0.00007 0.00035
Xe2 0.00058 -0.00001 -0.00148
Xe3 -0.00016 0.00072 0.00024
Xe4 0.00043 0.00035 0.00020
Pb1 0.00002 0.00131 0.00350
Pb2 -0.00418 -0.00966 0.00390
Pb3 -0.00057 -0.00172 0.00567
Pb4 -0.00129 -0.00114 -0.00071
Pb5 -0.04763 0.05738 0.01640
Pb6 0.00005 0.00514 0.00123
Pb7 -0.00054 -0.00399 -0.00187
Pb8 0.00457 -0.00999 0.00449
Pb9 -0.00001 -0.00147 0.00035
Pb10 0.00117 -0.01005 -0.01175
Pb11 0.03737 0.05794 0.02293
Pb12 0.00208 0.00167 -0.00044

O23 moved by 0.00016 -0.01500 -0.00016; energy -186719.445621
Li1 0.00010 -0.00925 -0.00153
Li2 -0.00032 -0.00078 -0.00024
Li3 -0.00007 -0.00011 0.00031
Li4 0.00019 0.00280 0.00185
Li5 -0.00029 -0.00133 0.00062
Li6 0.00037 -0.02747 -0.01398
Li7 -0.00059 0.00047 0.00192
Li8 -0.00053 0.00371 -0.00114
O1 0.00053 -0.00111 -0.00168
O2 0.00055 -0.00157 -0.00066
O3 0.00124 -0.00496 0.00246
O4 0.00015 0.00123 0.00354
O5 -0.00019 0.00756 -0.00125
O6 -0.00679 -0.00852 -0.00276
O7 -0.00110 0.00144 -0.00122
O8 0.00082 -0.00158 0.00229
O9 -0.00159 0.00246 0.00085
O10 -0.00063 0.00114 0.00134
O11 0.00201 0.00200 -0.00218
O12 -0.00223 0.00734 0.00279
O13 -0.00035 -0.00183 -0.00298
O14 0.00003 -0.00466 0.00068
O15 0.00569 -0.00288 0.00427
O16 0.00095 -0.00007 0.00281
O17 -0.00073 0.00061 -0.00300
O18 -0.00085 0.00106 -0.00049
O19 -0.00067 -0.00227 0.00114
O20 0.00015 0.00081 0.00035
O21 -0.00154 -0.00363 0.00107
O22 -0.00118 -0.00864 0.00804
O23 -0.00816 0.17496 0.05761
O24 0.00624 -0.00772 -0.00261
O25 0.00169 -0.00086 -0.00018
O26 -0.00243 0.00163 -0.00011
O27 0.00191 -0.00227 -0.00069
O28 0.00095 0.00134 -0.00060
O29 -0.00215 0.00147 -0.00227
O30 -0.00021 0.00643 0.00397
O31 0.00105 -0.02589 -0.01935
O32 -0.00033 -0.00420 0.00026
O33 -0.00644 -0.00498 0.00399
O34 0.00090 0.00133 0.00133
O35 -0.00078 -0.00074 -0.00169
O36 0.00008 -0.00044 0.00027
Xe1 0.00005 -0.00016 0.00028
Xe2 0.00012 -0.00007 -0.00196
Xe3 -0.00025 0.00075 0.00022
Xe4 0.00040 0.00039 0.00015
Pb1 0.00059 -0.00374 -0.00028
Pb2 0.00142 0.00958 -0.00473
Pb3 -0.00002 -0.00089 -0.00475
Pb4 -0.00200 0.00248 -0.00008
Pb5 0.04840 -0.05670 -0.01351
Pb6 0.00105 -0.00657 -0.00434
Pb7 -0.00034 0.00134 0.00209
Pb8 -0.00056 0.00906 -0.00468
Pb9 -0.00043 0.00044 0.00005
Pb10 0.00267 0.00856 0.00922
Pb11 -0.03795 -0.05509 -0.02126
Pb12 0.00138 -0.00145 0.00037

O23 moved by -0.00046 -0.00163 0.01490; energy -186719.446186
Li1 -0.00125 -0.00482 0.02225
Li2 -0.00028 -0.00097 0.00217
Li3 -0.00062 0.00051 0.00019
Li4 -0.00021 0.00109 0.00212
Li5 -0.00040 -0.00129 -0.00044
Li6 0.00027 0.01104 0.01501
Li7 -0.00068 -0.00007 0.00163
Li8 -0.00022 0.00219 0.00261
O1 0.00025 0.00005 -0.00099
O2 0.00093 -0.00210 -0.00086
O3 -0.00096 0.00004 0.00017
O4 0.00012 -0.00283 -0.00348
O5 -0.00002 0.00063 -0.00597
O6 0.00247 0.00424 -0.00236
O7 -0.00109 0.00124 -0.00115
O8 0.00079 -0.00146 0.00220
O9 -0.00218 0.00353 0.00104
O10 -0.00114 0.00225 0.00585
O11 -0.00003 0.00284 -0.00031
O12 -0.01558 -0.00370 0.00860
O13 0.00002 -0.00121 -0.00395
O14 0.00035 -0.00044 -0.00331
O15 0.00356 -0.00524 -0.00198
O16 -0.00034 -0.00066 0.00124
O17 0.00068 0.00117 -0.00145
O18 -0.00122 0.00067 -0.00200
O19 -0.00062 -0.00147 0.00056
O20 -0.00031 -0.00081 0.00038
O21 0.00079 0.00051 -0.00089
O22 -0.00027 -0.00489 -0.00202
O23 0.00476 -0.03644 -0.10522
O24 -0.00239 0.00428 -0.00336
O25 -0.00017 0.00021 -0.00009
O26 -0.00054 0.00054 -0.00012
O27 0.00257 -0.00326 -0.00083
O28 0.00080 0.00076 0.00066
O29 0.00001 0.00132 0.00040
O30 0.01168 -0.00285 0.01493
O31 -0.00080 0.01034 -0.00055
O32 -0.00026 0.00039 -0.00217
O33 -0.00248 -0.00544 -0.00453
O34 0.00004 0.00069 0.00074
O35 -0.00009 -0.00015 -0.00105
O36 0.00037 -0.00001 0.00173
Xe1 0.00004 -0.00013 0.00029
Xe2 0.00074 0.00006 -0.00053
Xe3 -0.00018 0.00075 0.00017
Xe4 0.00042 0.00039 0.00018
Pb1 -0.00079 0.00752 0.00008
Pb2 -0.00089 0.00031 0.00621
Pb3 0.00012 -0.00008 -0.00014
Pb4 -0.00159 0.00059 0.00138
Pb5 -0.01580 0.01240 0.02893
Pb6 0.00104 -0.00034 -0.00240
Pb7 -0.00069 -0.00224 0.00046
Pb8 0.00124 0.00010 0.00625
Pb9 -0.00024 0.00009 -0.00061
Pb10 0.00159 -0.00272 -0.00284
Pb11 0.01480 0.01522 0.03187
Pb12 0.00387 -0.00235 -0.00482

O23 moved by 0.00046 0.00163 -0.01490; energy -186719.446206
Li1 0.00124 0.00439 -0.02114
Li2 -0.00008 0.00073 -0.00197
Li3 0.00022 -0.00030 0.00066
Li4 0.00021 -0.00009 -0.00163
Li5 0.00000 0.00021 0.00125
Li6 0.00018 -0.01022 -0.01397
Li7 -0.00081 0.00012 0.00159
Li8 -0.00034 -0.00286 -0.00264
O1 0.00035 -0.00009 -0.00099
O2 0.00044 -0.00097 -0.00179
O3 0.00080 -0.00093 0.00208
O4 0.00006 0.00464 0.00526
O5 -0.00045 0.00185 0.00609
O6 -0.00215 -0.00485 0.00303
O7 -0.00112 0.00152 -0.00123
O8 0.00084 -0.00164 0.00236
O9 -0.00111 0.00157 0.00064
O10 -0.00012 -0.00046 -0.00342
O11 0.00092 0.00159 -0.00006
O12 0.01489 0.00312 -0.00884
O13 -0.00046 -0.00023 0.00157
O14 -0.00005 -0.00038 0.00195
O15 -0.00490 0.00412 0.00254
O16 0.00178 0.00033 0.00384
O17 -0.00161 0.00026 -0.00395
O18 -0.00064 0.00133 0.00050
O19 -0.00056 -0.00035 0.00093
O20 -0.00037 0.00210 -0.00149
O21 -0.00081 -0.00037 0.00096
O22 0.00007 0.00413 0.00085
O23 -0.00477 0.03940 0.10303
O24 0.00121 -0.00366 0.00293
O25 0.00259 -0.00134 -0.00037
O26 -0.00329 0.00209 -0.00003
O27 0.00136 -0.00152 -0.00053
O28 0.00100 0.00019 -0.00271
O29 -0.00098 0.00008 -0.00037
O30 -0.01232 0.00143 -0.01245
O31 0.00069 -0.01150 0.00057
O32 -0.00043 0.00002 0.00197
O33 0.00486 0.00412 0.00351
O34 0.00164 0.00181 0.00181
O35 -0.00135 -0.00119 -0.00222
O36 -0.00010 -0.00072 -0.00062
Xe1 0.00007 -0.00010 0.00033
Xe2 -0.00005 -0.00014 -0.00296
Xe3 -0.00022 0.00073 0.00029
Xe4 0.00041 0.00035 0.00017
Pb1 0.00138 -0.00979 0.00312
Pb2 -0.00193 -0.00042 -0.00703
Pb3 -0.00071 -0.00245 0.00112
Pb4 -0.00172 0.00071 -0.00217
Pb5 0.01956 -0.01292 -0.02729
Pb6 0.00005 -0.00119 -0.00071
Pb7 -0.00019 -0.00041 -0.00025
Pb8 0.00281 -0.00105 -0.00641
Pb9 -0.00021 -0.00110 0.00102
Pb10 0.00227 0.00131 0.00050
Pb11 -0.01770 -0.01350 -0.03184
Pb12 -0.00037 0.00250 0.00469

O24 moved by 0.01499 -0.00002 0.00039; energy -186719.445915
Li1 -0.00067 0.00181 0.00086
Li2 0.01829 0.00386 0.00555
Li3 -0.00021 0.00007 0.00041
Li4 0.00015 0.00187 -0.00019
Li5 -0.00022 -0.00056 0.00037
Li6 0.01562 -0.00419 -0.00034
Li7 -0.00079 0.00001 0.00169
Li8 0.00023 -0.00196 -0.00091
O1 0.00040 -0.00019 -0.00136
O2 0.00144 -0.00189 -0.00112
O3 0.00216 0.00027 0.00053
O4 0.00002 0.00248 0.01334
O5 -0.00001 0.00522 0.00156
O6 0.02684 -0.00058 0.00751
O7 -0.00116 0.00152 -0.00130
O8 0.00085 -0.00170 0.00243
O9 -0.00136 0.00211 0.00073
O10 -0.00056 0.00061 0.00079
O11 0.00054 0.00236 -0.00031
O12 0.00139 0.00080 -0.00081
O13 -0.00020 -0.00030 -0.00031
O14 0.00454 -0.01412 0.00792
O15 0.00084 -0.00112 0.00127
O16 0.00113 0.00003 0.00304
O17 -0.00093 0.00053 -0.00321
O18 -0.00083 0.00109 -0.00040
O19 -0.00070 -0.00050 0.00046
O20 -0.00181 0.00031 -0.00048
O21 -0.00170 -0.00096 0.00103
O22 0.00554 0.00018 -0.00912
O23 0.00368 -0.00616 -0.00269
O24 -0.13690 0.03100 0.01198
O25 0.00187 -0.00098 -0.00025
O26 -0.00260 0.00173 -0.00008
O27 0.00163 -0.00197 -0.00060
O28 0.00096 -0.00009 -0.00166
O29 -0.00060 0.00073 -0.00008
O30 -0.00139 -0.00049 0.00046
O31 -0.00029 -0.00093 -0.00088
O32 0.01162 0.01126 -0.00325
O33 -0.00003 -0.00103 0.00014
O34 0.00113 0.00148 0.00148
O35 -0.00096 -0.00087 -0.00187
O36 0.00005 -0.00047 0.00023
Xe1 0.00013 -0.00024 0.00019
Xe2 0.00048 -0.00005 -0.00170
Xe3 0.00058 0.00045 -0.00032
Xe4 0.00036 0.00049 -0.00009
Pb1 0.00101 -0.00303 -0.00061
Pb2 -0.01825 0.00369 -0.00559
Pb3 -0.00004 -0.00116 0.00521
Pb4 -0.00219 0.00018 -0.00066
Pb5 -0.00209 -0.00007 0.00096
Pb6 0.00066 -0.00099 -0.00170
Pb7 0.04207 -0.02455 -0.03149
Pb8 0.02457 -0.00572 0.00189
Pb9 -0.00022 -0.00053 0.00054
Pb10 0.00257 -0.00114 0.00010
Pb11 0.00159 0.00206 0.00029
Pb12 0.00175 0.00033 0.00025

O24 moved by -0.01499 0.00002 -0.00039; energy -186719.445940
Li1 0.00085 -0.00111 -0.00211
Li2 -0.01735 -0.00320 -0.00457
Li3 -0.00018 0.00014 0.00043
Li4 -0.00016 -0.00090 0.00067
Li5 -0.00017 -0.00052 0.00043
Li6 -0.01729 0.00688 0.00149
Li7 -0.00069 0.00004 0.00154
Li8 -0.00078 0.00126 0.00087
O1 0.00020 0.00017 -0.00062
O2 -0.00008 -0.00117 -0.00154
O3 -0.00233 -0.00113 0.00169
O4 -0.00003 -0.00066 -0.01151
O5 -0.00048 -0.00275 -0.00141
O6 -0.02624 -0.00011 -0.00686
O7 -0.00105 0.00125 -0.00110
O8 0.00078 -0.00141 0.00213
O9 -0.00192 0.00297 0.00093
O10 -0.00071 0.00115 0.00159
O11 0.00034 0.00207 -0.00006
O12 -0.00186 -0.00133 0.00045
O13 -0.00022 -0.00109 -0.00203
O14 -0.00434 0.01307 -0.00918
O15 -0.00218 -0.00001 -0.00076
O16 0.00032 -0.00036 0.00205
O17 -0.00003 0.00088 -0.00223
O18 -0.00102 0.00091 -0.00111
O19 -0.00048 -0.00131 0.00102
O20 0.00114 0.00099 -0.00064
O21 0.00170 0.00108 -0.00092
O22 -0.00574 -0.00095 0.00806
O23 -0.00351 0.00718 0.00235
O24 0.13418 -0.03103 -0.01085
O25 0.00059 -0.00018 -0.00022
O26 -0.00128 0.00093 -0.00007
O27 0.00228 -0.00278 -0.00076
O28 0.00083 0.00103 -0.00040
O29 -0.00035 0.00066 0.00011
O30 0.00053 -0.00086 0.00176
O31 0.00019 -0.00027 0.00101
O32 -0.01221 -0.01099 0.00309
O33 0.00241 -0.00031 -0.00121
O34 0.00055 0.00103 0.00108
O35 -0.00049 -0.00049 -0.00142
O36 0.00020 -0.00026 0.00084
Xe1 -0.00002 0.00002 0.00043
Xe2 0.00022 -0.00004 -0.00175
Xe3 -0.00098 0.00103 0.00078
Xe4 0.00047 0.00025 0.00044
Pb1 -0.00040 0.00080 0.00386
Pb2 0.01551 -0.00367 0.00465
Pb3 -0.00055 -0.00140 -0.00425
Pb4 -0.00114 0.00111 -0.00014
Pb5 0.00562 -0.00029 0.00107
Pb6 0.00045 -0.00049 -0.00138
Pb7 -0.04068 0.02035 0.02954
Pb8 -0.02053 0.00521 -0.00250
Pb9 -0.00022 -0.00049 -0.00014
Pb10 0.00130 -0.00033 -0.00249
Pb11 -0.00470 -0.00044 0.00005
Pb12 0.00173 -0.00016 -0.00037

O24 moved by -0.00016 0.01500 0.00016; energy -186719.445922
Li1 0.00126 0.00089 -0.00267
Li2 0.00047 0.01009 0.00087
Li3 -0.00023 0.00024 0.00043
Li4 -0.00065 -0.00316 0.00018
Li5 -0.00027 -0.00079 0.00007
Li6 -0.00198 0.01059 0.00047
Li7 -0.00071 -0.00013 0.00176
Li8 0.00028 -0.00390 -0.00060
O1 0.00046 -0.00003 -0.00161
O2 0.00051 -0.00193 -0.00139
O3 0.00023 0.00201 -0.00285
O4 0.00020 -0.00749 -0.00098
O5 0.00659 0.01186 0.00400
O6 0.00033 -0.00891 -0.00116
O7 -0.00107 0.00128 -0.00106
O8 0.00079 -0.00140 0.00216
O9 -0.00171 0.00269 0.00088
O10 -0.00082 0.00111 0.00217
O11 0.00040 0.00298 -0.00014
O12 -0.00176 -0.00306 0.00294
O13 -0.00002 0.00200 0.00067
O14 -0.01683 0.01198 -0.00345
O15 -0.00002 0.00450 -0.00009
O16 0.00066 -0.00020 0.00244
O17 -0.00039 0.00073 -0.00261
O18 -0.00092 0.00101 -0.00067
O19 -0.00070 -0.00114 0.00023
O20 -0.00021 0.00033 -0.00085
O21 0.00001 -0.00009 -0.00013
O22 -0.00117 -0.00370 -0.00081
O23 -0.00673 0.00847 0.00448
O24 0.03063 -0.13589 0.03084
O25 0.00135 -0.00065 -0.00019
O26 -0.00207 0.00140 -0.00010
O27 0.00204 -0.00250 -0.00072
O28 0.00104 0.00007 -0.00071
O29 -0.00055 0.00116 0.00039
O30 0.00008 -0.00110 0.00416
O31 -0.00010 0.00302 0.00190
O32 0.01114 0.00544 -0.00469
O33 0.00064 0.00260 -0.00019
O34 0.00073 0.00117 0.00119
O35 -0.00063 -0.00060 -0.00155
O36 0.00013 -0.00037 0.00048
Xe1 0.00007 -0.00005 0.00027
Xe2 0.00002 0.00012 -0.00183
Xe3 -0.00037 0.00105 0.00021
Xe4 0.00046 0.00024 0.00059
Pb1 -0.00038 0.00267 0.00104
Pb2 -0.00185 0.01017 0.00721
Pb3 -0.00041 -0.00036 0.00150
Pb4 -0.00282 -0.00205 -0.00029
Pb5 0.00183 -0.00498 -0.00381
Pb6 -0.00015 -0.00480 -0.00024
Pb7 -0.02739 0.03291 0.01897
Pb8 0.00672 0.06575 -0.05036
Pb9 -0.00025 -0.00025 0.00035
Pb10 0.00309 -0.00379 -0.00048
Pb11 -0.00111 -0.00690 -0.00533
Pb12 0.00213 -0.00031 -0.00123

O24 moved by 0.00016 -0.01500 -0.00016; energy -186719.445901
Li1 -0.00108 -0.00017 0.00143
Li2 -0.00029 -0.01007 -0.00040
Li3 -0.00017 -0.00002 0.00042
Li4 0.00066 0.00417 0.00030
Li5 -0.00012 -0.00029 0.00073
Li6 0.00189 -0.00892 0.00065
Li7 -0.00077 0.00017 0.00146
Li8 -0.00085 0.00322 0.00057
O1 0.00014 0.00000 -0.00036
O2 0.00085 -0.00114 -0.00127
O3 -0.00039 -0.00289 0.00514
O4 -0.00007 0.00935 0.00263
O5 -0.00695 -0.00930 -0.00381
O6 -0.00008 0.00832 0.00177
O7 -0.00114 0.00149 -0.00132
O8 0.00084 -0.00170 0.00240
O9 -0.00159 0.00242 0.00080
O10 -0.00046 0.00066 0.00023
O11 0.00049 0.00144 -0.00020
O12 0.00129 0.00252 -0.00328
O13 -0.00041 -0.00339 -0.00299
O14 0.01773 -0.01319 0.00222
O15 -0.00132 -0.00563 0.00058
O16 0.00078 -0.00013 0.00264
O17 -0.00054 0.00069 -0.00280
O18 -0.00094 0.00098 -0.00083
O19 -0.00048 -0.00066 0.00126
O20 -0.00045 0.00098 -0.00027
O21 -0.00005 0.00034 0.00014
O22 0.00095 0.00298 -0.00033
O23 0.00682 -0.00747 -0.00481
O24 -0.03259 0.13886 -0.03456
O25 0.00106 -0.00047 -0.00028
O26 -0.00175 0.00122 -0.00006
O27 0.00190 -0.00228 -0.00064
O28 0.00077 0.00088 -0.00134
O29 -0.00041 0.00022 -0.00035
O30 -0.00095 -0.00025 -0.00193
O31 0.00001 -0.00423 -0.00176
O32 -0.01209 -0.00514 0.00453
O33 0.00173 -0.00394 -0.00088
O34 0.00095 0.00133 0.00136
O35 -0.00080 -0.00074 -0.00173
O36 0.00013 -0.00035 0.00062
Xe1 0.00004 -0.00018 0.00036
Xe2 0.00068 -0.00019 -0.00162
Xe3 -0.00004 0.00042 0.00025
Xe4 0.00037 0.00049 -0.00023
Pb1 0.00100 -0.00490 0.00217
Pb2 -0.00097 -0.01049 -0.00805
Pb3 -0.00017 -0.00220 -0.00052
Pb4 -0.00048 0.00335 -0.00053
Pb5 0.00168 0.00463 0.00583
Pb6 0.00124 0.00329 -0.00282
Pb7 0.02751 -0.03566 -0.01941
Pb8 -0.00306 -0.06898 0.05389
Pb9 -0.00019 -0.00077 0.00005
Pb10 0.00076 0.00233 -0.00193
Pb11 -0.00199 0.00849 0.00563
Pb12 0.00136 0.00048 0.00110

O24 moved by -0.00046 -0.00163 0.01490; energy -186719.445872
Li1 0.00073 -0.00167 -0.00100
Li2 0.00344 0.00046 0.01518
Li3 -0.00040 -0.00011 0.00026
Li4 0.00045 0.00149 0.00102
Li5 -0.00018 -0.00054 0.00003
Li6 -0.00001 0.00043 0.01155
Li7 -0.00060 0.00015 0.00126
Li8 -0.00115 0.00168 0.00224
O1 -0.00001 -0.00010 -0.00039
O2 0.00159 -0.00122 0.00115
O3 -0.00089 -0.00394 0.00320
O4 0.02135 0.00304 0.01950
O5 -0.00087 0.00103 -0.00564
O6 -0.00605 -0.00074 -0.02021
O7 -0.00101 0.00089 -0.00081
O8 0.00071 -0.00106 0.00184
O9 -0.00269 0.00419 0.00115
O10 -0.00115 0.00152 0.00175
O11 0.00040 0.00165 0.00014
O12 0.00110 0.00337 -0.00129
O13 -0.00059 -0.00159 -0.00296
O14 0.01132 -0.00535 -0.01662
O15 -0.00200 -0.00129 -0.00322
O16 -0.00093 -0.00093 0.00052
O17 0.00132 0.00142 -0.00074
O18 -0.00131 0.00055 -0.00236
O19 -0.00044 -0.00184 0.00145
O20 -0.00117 -0.00003 0.00191
O21 0.00004 0.00226 -0.00309
O22 -0.00638 -0.00115 0.00631
O23 -0.00153 0.00217 -0.00360
O24 0.01451 0.05135 -0.13793
O25 -0.00128 0.00094 -0.00018
O26 0.00066 -0.00020 -0.00005
O27 0.00314 -0.00395 -0.00094
O28 0.00066 0.00267 0.00030
O29 -0.00042 0.00001 0.00050
O30 -0.00116 0.00161 0.00122
O31 0.00049 -0.00162 -0.00109
O32 -0.01174 -0.00595 -0.00449
O33 0.00223 -0.00088 -0.00381
O34 -0.00036 0.00036 0.00046
O35 0.00026 0.00012 -0.00073
O36 0.00045 0.00013 0.00206
Xe1 0.00000 0.00010 0.00044
Xe2 0.00077 -0.00015 -0.00150
Xe3 -0.00131 0.00123 0.00096
Xe4 0.00054 0.00038 0.00003
Pb1 0.00210 -0.00900 -0.00720
Pb2 0.00053 -0.00183 0.01115
Pb3 -0.00086 -0.00225 -0.00595
Pb4 0.00044 0.00240 -0.00055
Pb5 0.00294 -0.00116 0.00585
Pb6 0.00116 0.00078 0.00261
Pb7 -0.01763 0.01209 0.05274
Pb8 -0.00865 -0.05199 0.07803
Pb9 -0.00007 0.00027 -0.00143
Pb10 -0.00009 0.00160 -0.00196
Pb11 -0.00253 -0.00110 0.00451
Pb12 0.00212 -0.00073 -0.00176

O24 moved by 0.00046 0.00163 -0.01490; energy -186719.445908
Li1 -0.00055 0.00236 -0.00023
Li2 -0.00357 -0.00055 -0.01488
Li3 0.00000 0.00031 0.00059
Li4 -0.00046 -0.00052 -0.00054
Li5 -0.00022 -0.00054 0.00077
Li6 0.00056 0.00103 -0.01037
Li7 -0.00088 -0.00010 0.00196
Li8 0.00059 -0.00235 -0.00228
O1 0.00062 0.00006 -0.00159
O2 -0.00023 -0.00185 -0.00377
O3 0.00072 0.00302 -0.00097
O4 -0.02063 -0.00112 -0.01731
O5 0.00035 0.00135 0.00573
O6 0.00626 0.00019 0.02082
O7 -0.00121 0.00187 -0.00157
O8 0.00092 -0.00204 0.00271
O9 -0.00061 0.00092 0.00053
O10 -0.00013 0.00024 0.00064
O11 0.00049 0.00278 -0.00050
O12 -0.00153 -0.00381 0.00088
O13 0.00017 0.00019 0.00059
O14 -0.01106 0.00464 0.01507
O15 0.00066 0.00013 0.00374
O16 0.00236 0.00059 0.00454
O17 -0.00224 0.00001 -0.00465
O18 -0.00055 0.00144 0.00085
O19 -0.00075 0.00002 0.00003
O20 0.00049 0.00133 -0.00301
O21 -0.00011 -0.00192 0.00293
O22 0.00603 0.00040 -0.00730
O23 0.00172 -0.00125 0.00318
O24 -0.01693 -0.04481 0.13289
O25 0.00370 -0.00206 -0.00029
O26 -0.00448 0.00282 -0.00010
O27 0.00079 -0.00083 -0.00042
O28 0.00114 -0.00170 -0.00235
O29 -0.00054 0.00138 -0.00047
O30 0.00028 -0.00292 0.00098
O31 -0.00058 0.00039 0.00119
O32 0.01092 0.00631 0.00413
O33 0.00015 -0.00046 0.00275
O34 0.00203 0.00214 0.00209
O35 -0.00169 -0.00146 -0.00254
O36 -0.00019 -0.00085 -0.00095
Xe1 0.00011 -0.00033 0.00019
Xe2 -0.00008 0.00008 -0.00196
Xe3 0.00089 0.00022 -0.00052
Xe4 0.00029 0.00036 0.00033
Pb1 -0.00143 0.00664 0.01034
Pb2 -0.00330 0.00177 -0.01173
Pb3 0.00025 -0.00030 0.00686
Pb4 -0.00373 -0.00110 -0.00022
Pb5 0.00058 0.00082 -0.00373
Pb6 -0.00006 -0.00226 -0.00572
Pb7 0.01833 -0.01572 -0.05349
Pb8 0.01195 0.04573 -0.07276
Pb9 -0.00037 -0.00127 0.00183
Pb10 0.00394 -0.00305 -0.00041
Pb11 -0.00058 0.00274 -0.00409
Pb12 0.00137 0.00090 0.00163

O25 moved by 0.01499 -0.00002 0.00039; energy -186719.441615
Li1 0.00011 0.00023 -0.00016
Li2 -0.00022 -0.00014 0.00069
Li3 0.00916 -0.00070 -0.00932
Li4 0.00000 0.00038 0.00103
Li5 0.00061 0.00002 0.00083
Li6 0.00030 0.00058 0.00200
Li7 -0.00025 -0.00083 0.00284
Li8 -0.00034 -0.00034 0.00105
O1 -0.00095 0.00514 0.00214
O2 -0.00439 -0.00267 0.00163
O3 -0.00018 0.00017 0.00000
O4 0.00044 0.00091 -0.00043
O5 -0.00034 0.00130 -0.00241
O6 -0.00037 0.00001 -0.00218
O7 -0.00085 -0.00030 0.00034
O8 0.00152 -0.00066 0.00022
O9 -0.01340 0.02341 0.00440
O10 0.00245 -0.00345 0.01119
O11 -0.00119 0.00274 -0.00152
O12 -0.00042 -0.00017 -0.00075
O13 0.00062 -0.00279 -0.00422
O14 0.00053 0.00018 -0.00334
O15 -0.00144 -0.00055 -0.00267
O16 -0.00610 -0.00356 -0.00594
O17 0.00710 0.00362 0.00529
O18 -0.00211 -0.00113 -0.00499
O19 -0.00051 0.00081 0.00077
O20 0.00134 0.00130 0.00003
O21 0.00022 0.00308 -0.00309
O22 -0.00016 -0.00045 -0.00260
O23 0.00021 0.00004 -0.00158
O24 0.00009 0.00050 -0.00262
O25 -0.72152 0.42409 0.02836
O26 0.71971 -0.42436 -0.01430
O27 0.01684 -0.02228 -0.00546
O28 -0.00107 -0.00867 -0.00199
O29 0.00115 0.00673 -0.00582
O30 0.00018 -0.00097 0.00110
O31 -0.00046 -0.00204 -0.00240
O32 -0.00077 0.00013 -0.00173
O33 0.00202 -0.00075 -0.00334
O34 -0.00807 -0.00500 -0.00470
O35 0.00618 0.00445 0.00408
O36 0.00286 0.00147 0.00410
Xe1 0.00050 0.00069 0.00066
Xe2 0.00032 -0.00010 -0.00159
Xe3 -0.00026 0.00074 0.00034
Xe4 0.00033 -0.00033 0.00054
Pb1 0.00126 -0.00319 0.00145
Pb2 -0.00094 -0.00077 0.00280
Pb3 -0.00213 0.00002 0.00141
Pb4 -0.00594 -0.00133 0.00133
Pb5 0.00185 0.00082 0.00407
Pb6 0.00045 -0.00029 0.00268
Pb7 -0.00050 -0.00128 0.00403
Pb8 0.00162 -0.00189 0.00404
Pb9 0.00215 -0.00741 -0.00563
Pb10 0.00561 -0.00314 0.00201
Pb11 -0.00179 0.00187 0.00376
Pb12 -0.01102 0.01610 -0.00659

O25 moved by -0.01499 0.00002 -0.00039; energy -186719.441902
Li1 0.00010 0.00048 -0.00116
Li2 -0.00014 -0.00009 -0.00052
Li3 -0.00998 0.00089 0.01092
Li4 0.00000 0.00062 -0.00060
Li5 -0.00102 -0.00100 -0.00007
Li6 0.00015 0.00093 -0.00096
Li7 -0.00129 0.00090 0.00039
Li8 -0.00021 -0.00034 -0.00114
O1 0.00163 -0.00548 -0.00443
O2 0.00616 -0.00008 -0.00454
O3 0.00004 -0.00106 0.00228
O4 -0.00028 0.00093 0.00234
O5 -0.00010 0.00116 0.00271
O6 0.00073 -0.00063 0.00299
O7 -0.00141 0.00323 -0.00284
O8 0.00012 -0.00257 0.00450
O9 0.01040 -0.01885 -0.00278
O10 -0.00406 0.00561 -0.00890
O11 0.00221 0.00160 0.00117
O12 -0.00005 -0.00040 0.00054
O13 -0.00109 0.00147 0.00205
O14 -0.00025 -0.00102 0.00215
O15 0.00015 -0.00060 0.00335
O16 0.00772 0.00333 0.01123
O17 -0.00824 -0.00227 -0.01089
O18 0.00047 0.00334 0.00420
O19 -0.00067 -0.00264 0.00068
O20 -0.00216 0.00011 -0.00130
O21 -0.00027 -0.00308 0.00333
O22 -0.00006 -0.00026 0.00164
O23 -0.00008 0.00096 0.00132
O24 -0.00132 0.00010 0.00234
O25 0.66237 -0.37746 -0.02754
O26 -0.66152 0.37927 0.01201
O27 -0.01336 0.01804 0.00421
O28 0.00278 0.01024 0.00001
O29 -0.00219 -0.00570 0.00623
O30 -0.00105 -0.00040 0.00114
O31 0.00039 0.00089 0.00267
O32 0.00010 0.00030 0.00164
O33 0.00031 -0.00059 0.00244
O34 0.01022 0.00787 0.00758
O35 -0.00799 -0.00612 -0.00768
O36 -0.00277 -0.00249 -0.00362
Xe1 -0.00040 -0.00094 -0.00004
Xe2 0.00038 0.00003 -0.00186
Xe3 -0.00014 0.00074 0.00011
Xe4 0.00049 0.00111 -0.00021
Pb1 -0.00083 0.00091 0.00145
Pb2 -0.00191 0.00066 -0.00383
Pb3 0.00177 -0.00306 -0.00058
Pb4 0.00294 0.00284 -0.00208
Pb5 0.00168 -0.00118 -0.00227
Pb6 0.00066 -0.00121 -0.00601
Pb7 -0.00037 -0.00138 -0.00407
Pb8 0.00247 0.00098 -0.00448
Pb9 -0.00287 0.00652 0.00668
Pb10 -0.00202 0.00183 -0.00456
Pb11 -0.00131 -0.00030 -0.00365
Pb12 0.01492 -0.01667 0.00635

O25 moved by -0.00016 0.01500 0.00016; energy -186719.445109
Li1 0.00012 0.00048 -0.00103
Li2 -0.00016 -0.00009 -0.00027
Li3 -0.00621 0.00039 0.00698
Li4 0.00000 0.00056 -0.00027
Li5 -0.00079 -0.00074 0.00010
Li6 0.00018 0.00086 -0.00033
Li7 -0.00106 0.00046 0.00094
Li8 -0.00024 -0.00034 -0.00069
O1 0.00115 -0.00327 -0.00289
O2 0.00422 -0.00074 -0.00327
O3 -0.00003 -0.00081 0.00185
O4 -0.00012 0.00090 0.00177
O5 -0.00015 0.00118 0.00165
O6 0.00052 -0.00050 0.00193
O7 -0.00136 0.00352 -0.00308
O8 0.00036 -0.00312 0.00472
O9 0.00529 -0.00857 -0.00121
O10 -0.00277 0.00350 -0.00537
O11 0.00144 0.00191 0.00061
O12 0.00003 -0.00034 0.00023
O13 -0.00073 0.00061 0.00080
O14 -0.00009 -0.00077 0.00103
O15 -0.00018 -0.00059 0.00211
O16 0.00488 0.00189 0.00769
O17 -0.00508 -0.00108 -0.00755
O18 -0.00086 0.00208 0.00191
O19 -0.00064 -0.00195 0.00071
O20 -0.00161 0.00024 -0.00092
O21 -0.00015 -0.00184 0.00206
O22 -0.00009 -0.00028 0.00086
O23 -0.00002 0.00078 0.00068
O24 -0.00105 0.00018 0.00134
O25 0.39808 -0.23948 -0.01550
O26 -0.39920 0.23864 0.00676
O27 -0.00650 0.00886 0.00195
O28 0.00188 0.00643 -0.00035
O29 -0.00140 -0.00330 0.00396
O30 -0.00084 -0.00052 0.00095
O31 0.00022 0.00033 0.00167
O32 -0.00008 0.00027 0.00096
O33 0.00066 -0.00062 0.00125
O34 0.00662 0.00509 0.00502
O35 -0.00512 -0.00426 -0.00526
O36 -0.00038 -0.00086 -0.00206
Xe1 0.00018 0.00026 0.00102
Xe2 0.00035 -0.00001 -0.00177
Xe3 -0.00015 0.00074 0.00017
Xe4 0.00051 0.00104 -0.00020
Pb1 -0.00031 0.00044 0.00154
Pb2 -0.00174 0.00038 -0.00251
Pb3 0.00091 -0.00287 -0.00031
Pb4 0.00114 0.00190 -0.00157
Pb5 0.00174 -0.00084 -0.00094
Pb6 0.00062 -0.00100 -0.00423
Pb7 -0.00040 -0.00138 -0.00245
Pb8 0.00233 0.00041 -0.00277
Pb9 -0.00213 0.00442 0.00417
Pb10 -0.00048 0.00080 -0.00328
Pb11 -0.00142 0.00005 -0.00211
Pb12 0.01006 -0.00941 0.00284

O25 moved by 0.00016 -0.01500 -0.00016; energy -186719.445110
Li1 0.00007 0.00024 -0.00025
Li2 -0.00020 -0.00014 0.00046
Li3 0.00557 -0.00018 -0.00578
Li4 0.00000 0.00043 0.00073
Li5 0.00037 -0.00030 0.00068
Li6 0.00027 0.00065 0.00142
Li7 -0.00045 -0.00040 0.00227
Li8 -0.00032 -0.00033 0.00063
O1 -0.00052 0.00312 0.00080
O2 -0.00265 -0.00222 0.00052
O3 -0.00013 -0.00007 0.00042
O4 0.00029 0.00093 0.00008
O5 -0.00031 0.00128 -0.00145
O6 -0.00019 -0.00012 -0.00122
O7 -0.00089 -0.00063 0.00061
O8 0.00127 -0.00009 -0.00004
O9 -0.00829 0.01319 0.00281
O10 0.00135 -0.00162 0.00757
O11 -0.00049 0.00249 -0.00095
O12 -0.00047 -0.00019 -0.00054
O13 0.00029 -0.00197 -0.00305
O14 0.00039 -0.00005 -0.00232
O15 -0.00114 -0.00056 -0.00152
O16 -0.00332 -0.00216 -0.00247
O17 0.00401 0.00245 0.00201
O18 -0.00091 0.00000 -0.00313
O19 -0.00055 0.00013 0.00077
O20 0.00085 0.00109 -0.00024
O21 0.00013 0.00192 -0.00190
O22 -0.00011 -0.00045 -0.00191
O23 0.00017 0.00020 -0.00100
O24 -0.00015 0.00042 -0.00170
O25 -0.41805 0.23976 0.01489
O26 0.41778 -0.23744 -0.00724
O27 0.01009 -0.01313 -0.00322
O28 -0.00010 -0.00518 -0.00164
O29 0.00041 0.00452 -0.00375
O30 -0.00005 -0.00083 0.00127
O31 -0.00031 -0.00151 -0.00147
O32 -0.00060 0.00015 -0.00111
O33 0.00170 -0.00072 -0.00224
O34 -0.00470 -0.00241 -0.00231
O35 0.00350 0.00276 0.00183
O36 0.00054 0.00004 0.00288
Xe1 -0.00007 -0.00048 -0.00038
Xe2 0.00036 -0.00007 -0.00168
Xe3 -0.00025 0.00073 0.00029
Xe4 0.00032 -0.00029 0.00054
Pb1 0.00087 -0.00266 0.00156
Pb2 -0.00109 -0.00049 0.00159
Pb3 -0.00140 0.00009 0.00122
Pb4 -0.00432 -0.00053 0.00077
Pb5 0.00178 0.00047 0.00288
Pb6 0.00048 -0.00049 0.00104
Pb7 -0.00048 -0.00128 0.00256
Pb8 0.00174 -0.00134 0.00248
Pb9 0.00158 -0.00536 -0.00353
Pb10 0.00423 -0.00220 0.00081
Pb11 -0.00168 0.00153 0.00235
Pb12 -0.00621 0.00927 -0.00285

O25 moved by -0.00046 -0.00163 0.01490; energy -186719.446844
Li1 0.00010 0.00022 -0.00058
Li2 -0.00018 -0.00016 0.00008
Li3 0.00085 0.00042 -0.00090
Li4 0.00000 0.00050 0.00027
Li5 0.00020 -0.00027 0.00057
Li6 0.00023 0.00069 0.00059
Li7 -0.00061 -0.00021 0.00202
Li8 -0.00028 -0.00030 -0.00002
O1 0.00022 0.00054 -0.00088
O2 -0.00005 -0.00149 -0.00098
O3 -0.00010 -0.00041 0.00105
O4 0.00011 0.00109 0.00092
O5 -0.00024 0.00117 0.00016
O6 0.00015 -0.00025 0.00030
O7 -0.00175 0.00067 0.00081
O8 0.00050 -0.00036 0.00109
O9 -0.00284 0.00472 0.00129
O10 -0.00005 0.00088 0.00330
O11 0.00027 0.00214 -0.00040
O12 -0.00054 -0.00038 0.00035
O13 -0.00009 -0.00098 -0.00140
O14 0.00018 -0.00036 -0.00077
O15 -0.00070 -0.00063 0.00019
O16 0.00007 -0.00052 0.00177
O17 0.00026 0.00101 -0.00200
O18 -0.00036 0.00148 0.00077
O19 -0.00060 -0.00053 0.00064
O20 0.00003 0.00078 -0.00069
O21 0.00003 0.00037 -0.00025
O22 -0.00011 -0.00031 -0.00069
O23 0.00005 0.00043 -0.00008
O24 -0.00058 0.00036 -0.00023
O25 0.01200 -0.00488 -0.01324
O26 -0.01022 0.00502 0.00623
O27 0.00348 -0.00469 -0.00113
O28 0.00024 -0.00082 -0.00204
O29 -0.00070 0.00047 -0.00057
O30 -0.00036 -0.00057 0.00193
O31 -0.00012 -0.00086 -0.00014
O32 -0.00038 0.00021 -0.00013
O33 0.00122 -0.00073 -0.00059
O34 -0.00039 0.00045 0.00067
O35 0.00018 0.00018 -0.00095
O36 -0.00067 -0.00100 -0.00096
Xe1 0.00031 0.00051 0.00083
Xe2 0.00038 -0.00001 -0.00176
Xe3 -0.00019 0.00073 0.00021
Xe4 0.00042 0.00011 0.00033
Pb1 0.00017 -0.00268 0.00098
Pb2 -0.00132 -0.00016 -0.00034
Pb3 -0.00043 -0.00092 0.00051
Pb4 -0.00231 0.00049 -0.00022
Pb5 0.00170 0.00030 0.00085
Pb6 0.00054 -0.00066 -0.00154
Pb7 -0.00044 -0.00138 0.00017
Pb8 0.00195 -0.00068 0.00012
Pb9 -0.00026 -0.00098 -0.00020
Pb10 0.00252 -0.00098 -0.00083
Pb11 -0.00151 0.00129 0.00015
Pb12 0.00000 0.00194 0.00523

O25 moved by 0.00046 0.00163 -0.01490; energy -186719.446845
Li1 0.00008 0.00049 -0.00067
Li2 -0.00018 -0.00007 0.00012
Li3 -0.00135 -0.00020 0.00187
Li4 0.00000 0.00049 0.00020
Li5 -0.00062 -0.00082 0.00023
Li6 0.00023 0.00082 0.00053
Li7 -0.00088 0.00027 0.00119
Li8 -0.00027 -0.00037 -0.00002
O1 0.00040 -0.00063 -0.00113
O2 0.00148 -0.00155 -0.00170
O3 -0.00007 -0.00048 0.00121
O4 0.00006 0.00073 0.00091
O5 -0.00021 0.00131 0.00000
O6 0.00017 -0.00037 0.00037
O7 -0.00051 0.00213 -0.00317
O8 0.00112 -0.00274 0.00349
O9 -0.00034 0.00018 0.00036
O10 -0.00122 0.00093 -0.00113
O11 0.00064 0.00229 0.00006
O12 0.00009 -0.00012 -0.00072
O13 -0.00035 -0.00039 -0.00090
O14 0.00012 -0.00046 -0.00056
O15 -0.00063 -0.00052 0.00035
O16 0.00144 0.00022 0.00338
O17 -0.00126 0.00039 -0.00347
O18 -0.00150 0.00053 -0.00222
O19 -0.00058 -0.00130 0.00085
O20 -0.00073 0.00051 -0.00042
O21 -0.00005 -0.00026 0.00037
O22 -0.00009 -0.00044 -0.00041
O23 0.00011 0.00055 -0.00026
O24 -0.00060 0.00025 -0.00018
O25 0.00014 -0.00205 0.01292
O26 -0.00339 0.00334 -0.00634
O27 0.00028 0.00011 -0.00018
O28 0.00158 0.00189 0.00002
O29 -0.00026 0.00086 0.00068
O30 -0.00052 -0.00077 0.00028
O31 0.00003 -0.00034 0.00030
O32 -0.00031 0.00021 -0.00004
O33 0.00115 -0.00061 -0.00044
O34 0.00217 0.00213 0.00194
O35 -0.00169 -0.00158 -0.00240
O36 0.00093 0.00026 0.00203
Xe1 -0.00019 -0.00072 -0.00019
Xe2 0.00032 -0.00007 -0.00169
Xe3 -0.00021 0.00074 0.00025
Xe4 0.00041 0.00062 0.00002
Pb1 0.00045 0.00046 0.00221
Pb2 -0.00150 0.00006 -0.00052
Pb3 -0.00013 -0.00168 0.00045
Pb4 -0.00094 0.00083 -0.00061
Pb5 0.00182 -0.00067 0.00117
Pb6 0.00056 -0.00083 -0.00159
Pb7 -0.00044 -0.00127 0.00000
Pb8 0.00211 -0.00026 -0.00034
Pb9 -0.00022 0.00004 0.00068
Pb10 0.00129 -0.00045 -0.00161
Pb11 -0.00160 0.00031 0.00016
Pb12 0.00366 -0.00193 -0.00559

O26 moved by 0.01499 -0.00002 0.00039; energy -186719.441842
Li1 0.00009 0.00054 -0.00121
Li2 -0.00013 -0.00009 -0.00053
Li3 -0.01067 0.00101 0.01274
Li4 0.00000 0.00063 -0.00063
Li5 -0.00128 -0.00108 0.00005
Li6 0.00015 0.00096 -0.00103
Li7 -0.00134 0.00077 0.00058
Li8 -0.00021 -0.00034 -0.00117
O1 0.00150 -0.00553 -0.00479
O2 0.00690 -0.00011 -0.00511
O3 0.00002 -0.00102 0.00222
O4 -0.00036 0.00092 0.00238
O5 -0.00012 0.00118 0.00277
O6 0.00074 -0.00067 0.00308
O7 -0.00099 0.00283 -0.00304
O8 0.00109 -0.00322 0.00362
O9 0.01004 -0.01795 -0.00263
O10 -0.00422 0.00535 -0.01129
O11 0.00241 0.00168 0.00097
O12 0.00017 -0.00031 0.00027
O13 -0.00119 0.00166 0.00222
O14 -0.00029 -0.00104 0.00224
O15 0.00017 -0.00060 0.00347
O16 0.00788 0.00339 0.01140
O17 -0.00842 -0.00232 -0.01108
O18 0.00266 0.00175 0.00341
O19 -0.00062 -0.00275 0.00047
O20 -0.00242 0.00007 -0.00143
O21 -0.00028 -0.00335 0.00354
O22 -0.00003 -0.00026 0.00170
O23 -0.00003 0.00100 0.00133
O24 -0.00134 0.00008 0.00244
O25 0.66094 -0.37795 -0.02512
O26 -0.66913 0.37974 0.01088
O27 -0.01076 0.01956 0.00286
O28 0.00291 0.01104 -0.00054
O29 -0.00245 -0.00687 0.00685
O30 -0.00136 -0.00015 0.00133
O31 0.00047 0.00102 0.00277
O32 0.00016 0.00031 0.00171
O33 0.00029 -0.00058 0.00253
O34 0.01044 0.00816 0.00772
O35 -0.00819 -0.00620 -0.00782
O36 -0.00114 -0.00206 -0.00338
Xe1 -0.00024 -0.00056 0.00031
Xe2 0.00035 0.00002 -0.00188
Xe3 -0.00014 0.00074 0.00011
Xe4 0.00046 0.00151 -0.00051
Pb1 -0.00059 0.00157 0.00199
Pb2 -0.00195 0.00069 -0.00389
Pb3 0.00174 -0.00345 -0.00036
Pb4 0.00345 0.00296 -0.00194
Pb5 0.00175 -0.00140 -0.00223
Pb6 0.00066 -0.00124 -0.00614
Pb7 -0.00036 -0.00138 -0.00420
Pb8 0.00249 0.00109 -0.00465
Pb9 -0.00281 0.00661 0.00725
Pb10 -0.00247 0.00200 -0.00459
Pb11 -0.00137 -0.00042 -0.00376
Pb12 0.01696 -0.01791 0.00775

O26 moved by -0.01499 0.00002 -0.00039; energy -186719.441570
Li1 0.00012 0.00019 -0.00013
Li2 -0.00023 -0.00015 0.00069
Li3 0.00959 -0.00076 -0.01082
Li4 0.00000 0.00038 0.00105
Li5 0.00083 0.00010 0.00072
Li6 0.00030 0.00055 0.00205
Li7 -0.00021 -0.00070 0.00265
Li8 -0.00035 -0.00033 0.00107
O1 -0.00081 0.00514 0.00244
O2 -0.00499 -0.00264 0.00212
O3 -0.00015 0.00014 0.00006
O4 0.00051 0.00092 -0.00046
O5 -0.00032 0.00128 -0.00246
O6 -0.00038 0.00004 -0.00225
O7 -0.00127 0.00014 0.00051
O8 0.00059 -0.00008 0.00112
O9 -0.01294 0.02227 0.00421
O10 0.00255 -0.00322 0.01326
O11 -0.00134 0.00266 -0.00133
O12 -0.00060 -0.00026 -0.00049
O13 0.00071 -0.00295 -0.00436
O14 0.00057 0.00019 -0.00341
O15 -0.00146 -0.00055 -0.00277
O16 -0.00621 -0.00359 -0.00605
O17 0.00722 0.00365 0.00542
O18 -0.00429 0.00035 -0.00451
O19 -0.00057 0.00092 0.00098
O20 0.00155 0.00134 0.00016
O21 0.00023 0.00331 -0.00328
O22 -0.00019 -0.00044 -0.00263
O23 0.00016 0.00000 -0.00158
O24 0.00011 0.00052 -0.00269
O25 -0.72091 0.42494 0.02628
O26 0.72785 -0.42526 -0.01316
O27 0.01415 -0.02350 -0.00411
O28 -0.00116 -0.00935 -0.00140
O29 0.00138 0.00779 -0.00636
O30 0.00045 -0.00120 0.00093
O31 -0.00053 -0.00215 -0.00248
O32 -0.00083 0.00013 -0.00179
O33 0.00203 -0.00076 -0.00340
O34 -0.00821 -0.00522 -0.00479
O35 0.00630 0.00449 0.00417
O36 0.00132 0.00113 0.00412
Xe1 0.00034 0.00028 0.00030
Xe2 0.00035 -0.00010 -0.00157
Xe3 -0.00026 0.00074 0.00034
Xe4 0.00037 -0.00072 0.00084
Pb1 0.00104 -0.00374 0.00097
Pb2 -0.00091 -0.00080 0.00283
Pb3 -0.00209 0.00029 0.00117
Pb4 -0.00638 -0.00144 0.00120
Pb5 0.00179 0.00102 0.00402
Pb6 0.00045 -0.00027 0.00278
Pb7 -0.00051 -0.00129 0.00413
Pb8 0.00160 -0.00198 0.00418
Pb9 0.00209 -0.00750 -0.00612
Pb10 0.00600 -0.00329 0.00201
Pb11 -0.00173 0.00197 0.00384
Pb12 -0.01271 0.01736 -0.00836

O26 moved by -0.00016 0.01500 0.00016; energy -186719.445079
Li1 0.00009 0.00023 -0.00026
Li2 -0.00021 -0.00014 0.00046
Li3 0.00534 0.00031 -0.00597
Li4 0.00000 0.00042 0.00073
Li5 0.00042 -0.00023 0.00070
Li6 0.00027 0.00064 0.00144
Li7 -0.00046 -0.00045 0.00221
Li8 -0.00032 -0.00033 0.00063
O1 -0.00087 0.00383 0.00126
O2 -0.00260 -0.00214 0.00051
O3 -0.00013 -0.00008 0.00047
O4 0.00034 0.00092 0.00006
O5 -0.00028 0.00127 -0.00143
O6 -0.00019 -0.00012 -0.00123
O7 -0.00113 0.00037 -0.00003
O8 0.00046 -0.00034 0.00140
O9 -0.00778 0.01240 0.00275
O10 0.00146 -0.00169 0.00703
O11 -0.00059 0.00254 -0.00095
O12 -0.00048 -0.00027 -0.00040
O13 0.00033 -0.00201 -0.00311
O14 0.00040 -0.00004 -0.00236
O15 -0.00113 -0.00055 -0.00153
O16 -0.00318 -0.00212 -0.00231
O17 0.00385 0.00237 0.00186
O18 -0.00245 0.00074 -0.00273
O19 -0.00053 0.00016 0.00094
O20 0.00085 0.00084 -0.00033
O21 0.00013 0.00197 -0.00193
O22 -0.00015 -0.00044 -0.00190
O23 0.00013 0.00018 -0.00101
O24 -0.00015 0.00043 -0.00172
O25 -0.41899 0.23814 0.01413
O26 0.41876 -0.24463 -0.00355
O27 0.01191 -0.01092 -0.00396
O28 -0.00029 -0.00544 -0.00148
O29 0.00059 0.00494 -0.00385
O30 0.00007 -0.00098 0.00090
O31 -0.00033 -0.00154 -0.00150
O32 -0.00062 0.00015 -0.00112
O33 0.00169 -0.00072 -0.00224
O34 -0.00441 -0.00251 -0.00225
O35 0.00339 0.00245 0.00177
O36 0.00087 0.00035 0.00246
Xe1 0.00023 0.00040 0.00048
Xe2 0.00035 -0.00006 -0.00165
Xe3 -0.00024 0.00073 0.00029
Xe4 0.00076 0.00198 -0.00112
Pb1 0.00062 -0.00264 0.00145
Pb2 -0.00109 -0.00048 0.00159
Pb3 -0.00123 0.00003 0.00098
Pb4 -0.00444 -0.00060 0.00066
Pb5 0.00175 0.00054 0.00285
Pb6 0.00049 -0.00046 0.00100
Pb7 -0.00047 -0.00129 0.00260
Pb8 0.00174 -0.00134 0.00252
Pb9 0.00184 -0.00404 -0.00292
Pb10 0.00432 -0.00231 0.00078
Pb11 -0.00164 0.00152 0.00241
Pb12 -0.00708 0.01009 -0.00462

O26 moved by 0.00016 -0.01500 -0.00016; energy -186719.445057
Li1 0.00009 0.00048 -0.00102
Li2 -0.00015 -0.00009 -0.00028
Li3 -0.00600 -0.00016 0.00721
Li4 0.00000 0.00057 -0.00027
Li5 -0.00084 -0.00083 0.00007
Li6 0.00018 0.00087 -0.00035
Li7 -0.00104 0.00052 0.00101
Li8 -0.00024 -0.00034 -0.00069
O1 0.00153 -0.00403 -0.00334
O2 0.00417 -0.00083 -0.00328
O3 -0.00003 -0.00081 0.00181
O4 -0.00018 0.00090 0.00179
O5 -0.00018 0.00120 0.00164
O6 0.00052 -0.00050 0.00196
O7 -0.00109 0.00247 -0.00242
O8 0.00119 -0.00284 0.00322
O9 0.00476 -0.00777 -0.00114
O10 -0.00289 0.00362 -0.00480
O11 0.00152 0.00186 0.00062
O12 0.00003 -0.00025 0.00007
O13 -0.00078 0.00067 0.00086
O14 -0.00010 -0.00079 0.00108
O15 -0.00018 -0.00059 0.00212
O16 0.00472 0.00184 0.00752
O17 -0.00491 -0.00099 -0.00739
O18 0.00070 0.00131 0.00148
O19 -0.00065 -0.00200 0.00053
O20 -0.00161 0.00048 -0.00081
O21 -0.00015 -0.00189 0.00209
O22 -0.00005 -0.00029 0.00084
O23 0.00002 0.00080 0.00069
O24 -0.00105 0.00018 0.00135
O25 0.39884 -0.23778 -0.01448
O26 -0.40000 0.24585 0.00299
O27 -0.00824 0.00666 0.00266
O28 0.00209 0.00671 -0.00053
O29 -0.00158 -0.00371 0.00406
O30 -0.00096 -0.00036 0.00134
O31 0.00025 0.00036 0.00170
O32 -0.00006 0.00027 0.00097
O33 0.00067 -0.00062 0.00125
O34 0.00628 0.00517 0.00494
O35 -0.00498 -0.00393 -0.00518
O36 -0.00069 -0.00116 -0.00160
Xe1 -0.00013 -0.00063 0.00014
Xe2 0.00036 -0.00002 -0.00181
Xe3 -0.00016 0.00074 0.00017
Xe4 0.00005 -0.00128 0.00152
Pb1 -0.00003 0.00042 0.00164
Pb2 -0.00175 0.00038 -0.00251
Pb3 0.00072 -0.00279 -0.00006
Pb4 0.00126 0.00196 -0.00149
Pb5 0.00177 -0.00092 -0.00091
Pb6 0.00061 -0.00103 -0.00419
Pb7 -0.00040 -0.00136 -0.00250
Pb8 0.00233 0.00042 -0.00281
Pb9 -0.00240 0.00321 0.00357
Pb10 -0.00057 0.00092 -0.00326
Pb11 -0.00146 0.00006 -0.00217
Pb12 0.01087 -0.01031 0.00439

O26 moved by -0.00046 -0.00163 0.01490; energy -186719.446847
Li1 0.00009 0.00042 -0.00069
Li2 -0.00018 -0.00010 0.00008
Li3 0.00124 -0.00044 0.00043
Li4 0.00000 0.00050 0.00020
Li5 -0.00028 -0.00058 0.00027
Li6 0.00022 0.00079 0.00050
Li7 -0.00076 0.00009 0.00159
Li8 -0.00028 -0.00035 -0.00005
O1 -0.00002 0.00040 -0.00066
O2 0.00107 -0.00157 -0.00145
O3 -0.00011 -0.00049 0.00126
O4 0.00005 0.00088 0.00099
O5 -0.00024 0.00126 0.00012
O6 0.00019 -0.00034 0.00045
O7 -0.00112 0.00186 -0.00178
O8 0.00068 -0.00194 0.00294
O9 -0.00167 0.00265 0.00089
O10 -0.00144 -0.00033 0.00451
O11 0.00042 0.00230 -0.00010
O12 -0.00022 -0.00019 -0.00032
O13 -0.00025 -0.00057 -0.00097
O14 0.00014 -0.00045 -0.00051
O15 -0.00065 -0.00056 0.00036
O16 0.00084 -0.00012 0.00265
O17 -0.00059 0.00066 -0.00280
O18 -0.00221 0.00053 -0.00302
O19 -0.00053 -0.00095 0.00077
O20 -0.00054 0.00050 -0.00043
O21 0.00001 -0.00005 0.00021
O22 -0.00012 -0.00040 -0.00042
O23 0.00009 0.00055 -0.00016
O24 -0.00062 0.00028 -0.00010
O25 0.01536 -0.00981 0.00567
O26 -0.01690 0.01507 -0.01145
O27 0.00036 -0.00351 -0.00041
O28 0.00099 0.00111 -0.00067
O29 -0.00046 0.00055 0.00031
O30 -0.00046 -0.00064 0.00118
O31 -0.00002 -0.00047 0.00022
O32 -0.00033 0.00021 -0.00001
O33 0.00116 -0.00065 -0.00043
O34 0.00105 0.00149 0.00138
O35 -0.00092 -0.00085 -0.00178
O36 0.00128 0.00021 0.00303
Xe1 0.00007 0.00009 0.00051
Xe2 0.00032 -0.00003 -0.00177
Xe3 -0.00021 0.00074 0.00023
Xe4 0.00001 -0.00170 0.00161
Pb1 0.00048 -0.00077 0.00126
Pb2 -0.00145 0.00002 -0.00063
Pb3 -0.00017 -0.00155 0.00046
Pb4 -0.00147 0.00065 -0.00070
Pb5 0.00183 -0.00038 0.00093
Pb6 0.00056 -0.00079 -0.00168
Pb7 -0.00044 -0.00130 -0.00012
Pb8 0.00208 -0.00039 -0.00033
Pb9 0.00037 0.00002 0.00040
Pb10 0.00177 -0.00065 -0.00143
Pb11 -0.00163 0.00062 0.00001
Pb12 0.00351 -0.00149 -0.00049

O26 moved by 0.00046 0.00163 -0.01490; energy -186719.446854
Li1 0.00009 0.00028 -0.00055
Li2 -0.00018 -0.00013 0.00012
Li3 -0.00168 0.00067 0.00043
Li4 0.00000 0.00050 0.00027
Li5 -0.00011 -0.00049 0.00053
Li6 0.00023 0.00072 0.00061
Li7 -0.00073 -0.00004 0.00163
Li8 -0.00028 -0.00032 0.00001
O1 0.00064 -0.00047 -0.00135
O2 0.00032 -0.00147 -0.00120
O3 -0.00005 -0.00040 0.00100
O4 0.00012 0.00094 0.00083
O5 -0.00021 0.00121 0.00004
O6 0.00013 -0.00027 0.00022
O7 -0.00109 0.00092 -0.00063
O8 0.00095 -0.00118 0.00163
O9 -0.00154 0.00232 0.00076
O10 0.00020 0.00218 -0.00236
O11 0.00048 0.00212 -0.00025
O12 -0.00025 -0.00032 -0.00003
O13 -0.00018 -0.00081 -0.00134
O14 0.00016 -0.00037 -0.00082
O15 -0.00068 -0.00059 0.00018
O16 0.00065 -0.00019 0.00249
O17 -0.00040 0.00075 -0.00266
O18 0.00042 0.00153 0.00170
O19 -0.00066 -0.00086 0.00072
O20 -0.00014 0.00080 -0.00069
O21 -0.00003 0.00018 -0.00010
O22 -0.00007 -0.00035 -0.00070
O23 0.00007 0.00043 -0.00018
O24 -0.00056 0.00033 -0.00031
O25 -0.00294 0.00282 -0.00612
O26 0.00301 -0.00658 0.01138
O27 0.00347 -0.00113 -0.00091
O28 0.00080 -0.00011 -0.00138
O29 -0.00051 0.00079 -0.00023
O30 -0.00041 -0.00070 0.00105
O31 -0.00008 -0.00073 -0.00008
O32 -0.00036 0.00021 -0.00017
O33 0.00121 -0.00069 -0.00061
O34 0.00068 0.00106 0.00121
O35 -0.00057 -0.00053 -0.00154
O36 -0.00106 -0.00099 -0.00210
Xe1 0.00004 -0.00031 0.00012
Xe2 0.00038 -0.00005 -0.00168
Xe3 -0.00020 0.00074 0.00023
Xe4 0.00081 0.00237 -0.00122
Pb1 0.00013 -0.00152 0.00189
Pb2 -0.00137 -0.00013 -0.00022
Pb3 -0.00039 -0.00103 0.00050
Pb4 -0.00181 0.00067 -0.00011
Pb5 0.00168 0.00002 0.00108
Pb6 0.00054 -0.00070 -0.00143
Pb7 -0.00044 -0.00135 0.00030
Pb8 0.00198 -0.00055 0.00012
Pb9 -0.00085 -0.00100 0.00007
Pb10 0.00207 -0.00078 -0.00098
Pb11 -0.00148 0.00100 0.00030
Pb12 0.00003 0.00157 0.00041

O27 moved by 0.01499 -0.00002 0.00039; energy -186719.444832
Li1 0.00029 0.00045 -0.00134
Li2 -0.00018 -0.00013 -0.00020
Li3 0.00210 0.00613 0.00609
Li4 0.00001 0.00054 -0.00003
Li5 -0.00035 0.00231 0.00456
Li6 0.00020 0.00073 0.00000
Li7 -0.00100 -0.00578 0.00663
Li8 -0.00024 -0.00027 -0.00054
O1 -0.00145 0.00200 -0.00332
O2 0.00370 0.00075 -0.00282
O3 -0.00017 0.00090 0.00017
O4 -0.00022 0.00138 0.00180
O5 -0.00007 0.00101 0.00137
O6 0.00044 -0.00034 0.00158
O7 -0.00136 0.00074 -0.00061
O8 0.00219 -0.00017 0.00450
O9 0.28248 -0.40814 -0.06414
O10 -0.00457 0.00042 0.00202
O11 0.00114 0.00532 -0.00700
O12 -0.00016 -0.00129 0.00113
O13 -0.00091 -0.00047 -0.00068
O14 -0.00016 -0.00044 0.00020
O15 -0.00046 -0.00074 0.00138
O16 -0.00026 -0.00096 0.00145
O17 0.00050 0.00091 -0.00184
O18 0.00075 0.00249 0.00471
O19 0.00000 0.00138 -0.00043
O20 -0.00156 0.00153 -0.00107
O21 -0.00035 -0.00126 0.00128
O22 -0.00011 0.00041 0.00125
O23 -0.00015 0.00054 0.00045
O24 -0.00095 0.00035 0.00100
O25 0.01663 -0.00888 0.00096
O26 -0.01477 0.01134 -0.00088
O27 -0.28396 0.40236 0.05852
O28 0.00162 0.00315 -0.00215
O29 -0.00109 -0.00469 0.00321
O30 -0.00080 -0.00087 0.00163
O31 0.00050 -0.00059 0.00026
O32 0.00005 0.00047 0.00068
O33 0.00097 -0.00078 0.00044
O34 0.00192 0.00303 0.00192
O35 -0.00134 -0.00120 -0.00204
O36 -0.00098 -0.00229 -0.00458
Xe1 0.00042 -0.00014 -0.00014
Xe2 0.00036 0.00000 -0.00172
Xe3 -0.00018 0.00074 0.00010
Xe4 0.00044 0.00027 0.00013
Pb1 -0.00088 -0.00116 -0.00115
Pb2 -0.00170 -0.00075 -0.00139
Pb3 0.00104 -0.00673 -0.00090
Pb4 0.00280 0.00063 0.00208
Pb5 0.00182 0.00036 -0.00025
Pb6 0.00056 -0.00060 -0.00326
Pb7 -0.00042 -0.00164 -0.00159
Pb8 0.00220 -0.00049 -0.00205
Pb9 -0.00065 -0.00403 0.00228
Pb10 -0.00215 -0.00119 -0.00019
Pb11 -0.00146 0.00113 -0.00129
Pb12 -0.00008 0.00224 -0.00635

O27 moved by -0.01499 0.00002 -0.00039; energy -186719.444738
Li1 -0.00009 0.00027 0.00006
Li2 -0.00019 -0.00010 0.00038
Li3 -0.00231 -0.00535 -0.00472
Li4 -0.00001 0.00045 0.00049
Li5 -0.00003 -0.00323 -0.00350
Li6 0.00025 0.00078 0.00109
Li7 -0.00055 0.00533 -0.00303
Li8 -0.00032 -0.00040 0.00048
O1 0.00189 -0.00185 0.00116
O2 -0.00211 -0.00363 0.00004
O3 0.00001 -0.00169 0.00202
O4 0.00038 0.00048 0.00007
O5 -0.00037 0.00146 -0.00115
O6 -0.00012 -0.00027 -0.00086
O7 -0.00087 0.00200 -0.00178
O8 -0.00054 -0.00289 0.00012
O9 -0.29114 0.44114 0.07043
O10 0.00292 0.00126 0.00023
O11 -0.00019 -0.00072 0.00620
O12 -0.00029 0.00071 -0.00140
O13 0.00044 -0.00091 -0.00162
O14 0.00044 -0.00037 -0.00151
O15 -0.00087 -0.00041 -0.00080
O16 0.00185 0.00074 0.00385
O17 -0.00165 0.00041 -0.00380
O18 -0.00252 -0.00039 -0.00591
O19 -0.00114 -0.00304 0.00186
O20 0.00081 -0.00020 -0.00006
O21 0.00031 0.00132 -0.00112
O22 -0.00009 -0.00111 -0.00226
O23 0.00029 0.00044 -0.00078
O24 -0.00025 0.00026 -0.00136
O25 -0.01333 0.00730 -0.00142
O26 0.00998 -0.00842 0.00085
O27 0.29359 -0.43524 -0.06490
O28 0.00022 -0.00194 0.00004
O29 0.00008 0.00571 -0.00292
O30 -0.00009 -0.00048 0.00061
O31 -0.00055 -0.00062 -0.00011
O32 -0.00072 -0.00003 -0.00083
O33 0.00140 -0.00057 -0.00145
O34 0.00008 -0.00015 0.00084
O35 -0.00030 -0.00035 -0.00143
O36 0.00118 0.00144 0.00538
Xe1 -0.00030 -0.00008 0.00075
Xe2 0.00034 -0.00008 -0.00173
Xe3 -0.00022 0.00074 0.00035
Xe4 0.00039 0.00047 0.00023
Pb1 0.00140 -0.00109 0.00413
Pb2 -0.00113 0.00059 0.00051
Pb3 -0.00150 0.00378 0.00177
Pb4 -0.00577 0.00070 -0.00272
Pb5 0.00171 -0.00068 0.00221
Pb6 0.00054 -0.00087 0.00008
Pb7 -0.00046 -0.00103 0.00171
Pb8 0.00186 -0.00047 0.00175
Pb9 0.00020 0.00276 -0.00177
Pb10 0.00571 -0.00030 -0.00217
Pb11 -0.00164 0.00049 0.00154
Pb12 0.00338 -0.00203 0.00573

O27 moved by -0.00016 0.01500 0.00016; energy -186719.441638
Li1 -0.00005 0.00038 0.00013
Li2 -0.00020 -0.00006 0.00048
Li3 -0.00198 -0.00786 -0.00675
Li4 -0.00001 0.00040 0.00060
Li5 -0.00019 -0.00397 -0.00531
Li6 0.00027 0.00083 0.00129
Li7 -0.00121 0.00813 -0.00468
Li8 -0.00033 -0.00046 0.00067
O1 0.00226 -0.00197 0.00191
O2 -0.00227 -0.00401 0.00032
O3 0.00006 -0.00185 0.00220
O4 0.00049 0.00031 -0.00020
O5 -0.00041 0.00149 -0.00162
O6 -0.00018 -0.00027 -0.00124
O7 -0.00080 0.00208 -0.00171
O8 0.00077 -0.00231 0.00339
O9 -0.46687 0.70131 0.11249
O10 0.00907 0.00253 0.00522
O11 -0.00031 -0.00096 0.00793
O12 -0.00031 0.00082 -0.00168
O13 0.00067 -0.00107 -0.00191
O14 0.00055 -0.00032 -0.00184
O15 -0.00096 -0.00033 -0.00125
O16 0.00100 0.00111 0.00300
O17 -0.00069 0.00081 -0.00275
O18 -0.00338 -0.00110 -0.00858
O19 -0.00132 -0.00346 0.00238
O20 0.00065 -0.00046 0.00001
O21 0.00039 0.00198 -0.00167
O22 -0.00020 -0.00112 -0.00229
O23 0.00033 0.00038 -0.00104
O24 -0.00016 0.00023 -0.00173
O25 -0.01838 0.00998 -0.00209
O26 0.01916 -0.00701 -0.00146
O27 0.45346 -0.70846 -0.11048
O28 -0.00167 -0.00102 0.00234
O29 0.00019 0.00786 -0.00413
O30 0.00018 -0.00076 0.00020
O31 -0.00069 -0.00067 -0.00031
O32 -0.00086 -0.00003 -0.00108
O33 0.00150 -0.00051 -0.00186
O34 0.00057 0.00200 0.00000
O35 0.00130 0.00059 -0.00053
O36 0.00172 0.00263 0.00771
Xe1 -0.00042 -0.00002 0.00106
Xe2 0.00034 -0.00009 -0.00173
Xe3 -0.00022 0.00074 0.00039
Xe4 0.00038 0.00046 0.00025
Pb1 0.00173 -0.00018 0.00481
Pb2 -0.00118 0.00059 0.00080
Pb3 -0.00163 0.00458 0.00218
Pb4 -0.00710 0.00035 -0.00332
Pb5 0.00175 -0.00074 0.00265
Pb6 0.00053 -0.00089 0.00072
Pb7 -0.00047 -0.00096 0.00228
Pb8 0.00196 -0.00068 0.00237
Pb9 0.00042 0.00307 -0.00218
Pb10 0.00690 -0.00071 -0.00248
Pb11 -0.00172 0.00038 0.00218
Pb12 0.00756 -0.00169 0.00583

O27 moved by 0.00016 -0.01500 -0.00016; energy -186719.442013
Li1 0.00026 0.00033 -0.00145
Li2 -0.00016 -0.00018 -0.00032
Li3 0.00175 0.00907 0.00867
Li4 0.00001 0.00060 -0.00017
Li5 -0.00019 0.00317 0.00665
Li6 0.00018 0.00067 -0.00023
Li7 -0.00044 -0.00876 0.00846
Li8 -0.00022 -0.00021 -0.00077
O1 -0.00190 0.00218 -0.00428
O2 0.00405 0.00129 -0.00319
O3 -0.00022 0.00109 -0.00003
O4 -0.00037 0.00155 0.00213
O5 -0.00003 0.00096 0.00193
O6 0.00053 -0.00035 0.00205
O7 -0.00147 0.00073 -0.00070
O8 0.00088 -0.00082 0.00120
O9 0.41155 -0.63759 -0.09852
O10 -0.01109 -0.00081 -0.00309
O11 0.00138 0.00564 -0.00890
O12 -0.00013 -0.00143 0.00147
O13 -0.00120 -0.00024 -0.00028
O14 -0.00028 -0.00051 0.00062
O15 -0.00034 -0.00083 0.00192
O16 0.00069 -0.00129 0.00242
O17 -0.00055 0.00048 -0.00297
O18 0.00163 0.00322 0.00758
O19 0.00021 0.00182 -0.00100
O20 -0.00141 0.00182 -0.00116
O21 -0.00045 -0.00207 0.00196
O22 0.00001 0.00043 0.00133
O23 -0.00021 0.00061 0.00076
O24 -0.00107 0.00038 0.00145
O25 0.02227 -0.01180 0.00168
O26 -0.02432 0.01032 0.00143
O27 -0.39725 0.64516 0.09649
O28 0.00370 0.00228 -0.00468
O29 -0.00130 -0.00725 0.00475
O30 -0.00110 -0.00056 0.00207
O31 0.00067 -0.00052 0.00051
O32 0.00022 0.00046 0.00099
O33 0.00085 -0.00084 0.00094
O34 0.00176 0.00078 0.00293
O35 -0.00325 -0.00223 -0.00312
O36 -0.00152 -0.00357 -0.00706
Xe1 0.00055 -0.00021 -0.00045
Xe2 0.00036 0.00002 -0.00173
Xe3 -0.00018 0.00074 0.00006
Xe4 0.00045 0.00027 0.00010
Pb1 -0.00128 -0.00210 -0.00195
Pb2 -0.00166 -0.00074 -0.00177
Pb3 0.00127 -0.00778 -0.00141
Pb4 0.00445 0.00109 0.00282
Pb5 0.00178 0.00041 -0.00080
Pb6 0.00057 -0.00058 -0.00404
Pb7 -0.00040 -0.00173 -0.00229
Pb8 0.00211 -0.00023 -0.00282
Pb9 -0.00093 -0.00444 0.00283
Pb10 -0.00364 -0.00069 0.00009
Pb11 -0.00139 0.00121 -0.00207
Pb12 -0.00428 0.00159 -0.00706

O27 moved by -0.00046 -0.00163 0.01490; energy -186719.446827
Li1 0.00006 0.00039 -0.00066
Li2 -0.00018 -0.00011 0.00013
Li3 -0.00094 -0.00108 0.00031
Li4 0.00000 0.00049 0.00025
Li5 -0.00057 -0.00078 -0.00063
Li6 0.00023 0.00078 0.00060
Li7 -0.00053 0.00030 0.00079
Li8 -0.00029 -0.00034 0.00002
O1 0.00052 -0.00033 -0.00069
O2 0.00048 -0.00173 -0.00118
O3 -0.00004 -0.00083 0.00144
O4 0.00015 0.00080 0.00080
O5 -0.00027 0.00128 -0.00007
O6 0.00012 -0.00032 0.00020
O7 -0.00117 0.00081 -0.00093
O8 0.00317 0.00031 0.00577
O9 -0.02596 0.03765 0.00773
O10 0.00185 0.00200 0.00332
O11 0.00063 0.00060 0.00173
O12 -0.00020 -0.00006 -0.00044
O13 -0.00006 -0.00065 -0.00112
O14 0.00022 -0.00042 -0.00074
O15 -0.00069 -0.00054 0.00018
O16 0.00114 0.00027 0.00301
O17 -0.00092 0.00053 -0.00315
O18 -0.00109 0.00075 -0.00122
O19 -0.00069 -0.00124 0.00088
O20 -0.00049 0.00072 -0.00060
O21 0.00001 0.00036 -0.00021
O22 -0.00012 -0.00044 -0.00071
O23 0.00014 0.00051 -0.00025
O24 -0.00054 0.00028 -0.00033
O25 -0.00170 0.00094 -0.00041
O26 -0.00058 -0.00124 0.00010
O27 0.02390 -0.03934 -0.01806
O28 -0.00007 0.00280 0.00116
O29 -0.00035 0.00164 -0.00059
O30 -0.00044 -0.00075 0.00114
O31 -0.00019 -0.00052 0.00019
O32 -0.00045 0.00018 -0.00017
O33 0.00120 -0.00064 -0.00058
O34 0.00100 0.00146 0.00119
O35 -0.00070 -0.00064 -0.00160
O36 0.00028 -0.00053 0.00118
Xe1 -0.00004 -0.00013 0.00046
Xe2 0.00035 -0.00003 -0.00174
Xe3 -0.00020 0.00073 0.00023
Xe4 0.00041 0.00040 0.00018
Pb1 0.00067 -0.00075 0.00209
Pb2 -0.00140 0.00010 -0.00046
Pb3 -0.00063 -0.00143 0.00058
Pb4 -0.00272 0.00074 -0.00049
Pb5 0.00176 -0.00039 0.00110
Pb6 0.00056 -0.00078 -0.00140
Pb7 -0.00044 -0.00127 0.00029
Pb8 0.00206 -0.00051 0.00014
Pb9 -0.00019 -0.00016 0.00013
Pb10 0.00301 -0.00054 -0.00137
Pb11 -0.00156 0.00064 0.00030
Pb12 0.00250 0.00006 0.00205

O27 moved by 0.00046 0.00163 -0.01490; energy -186719.446835
Li1 0.00012 0.00032 -0.00058
Li2 -0.00018 -0.00013 0.00006
Li3 0.00057 0.00135 0.00062
Li4 0.00000 0.00050 0.00022
Li5 0.00019 -0.00024 0.00155
Li6 0.00022 0.00073 0.00052
Li7 -0.00094 -0.00036 0.00252
Li8 -0.00027 -0.00032 -0.00006
O1 0.00006 0.00033 -0.00133
O2 0.00092 -0.00129 -0.00150
O3 -0.00013 -0.00002 0.00079
O4 0.00002 0.00103 0.00102
O5 -0.00019 0.00119 0.00022
O6 0.00020 -0.00029 0.00046
O7 -0.00104 0.00194 -0.00144
O8 -0.00139 -0.00334 -0.00105
O9 0.02890 -0.04178 -0.00875
O10 -0.00329 -0.00030 -0.00102
O11 0.00026 0.00396 -0.00231
O12 -0.00026 -0.00046 0.00010
O13 -0.00037 -0.00074 -0.00122
O14 0.00008 -0.00039 -0.00060
O15 -0.00065 -0.00061 0.00035
O16 0.00032 -0.00061 0.00210
O17 -0.00005 0.00088 -0.00230
O18 -0.00075 0.00126 -0.00022
O19 -0.00048 -0.00053 0.00058
O20 -0.00019 0.00060 -0.00052
O21 -0.00003 -0.00024 0.00032
O22 -0.00007 -0.00030 -0.00041
O23 0.00001 0.00046 -0.00010
O24 -0.00063 0.00033 -0.00008
O25 0.00444 -0.00225 -0.00004
O26 -0.00358 0.00402 -0.00027
O27 -0.02620 0.04386 0.01934
O28 0.00191 -0.00188 -0.00328
O29 -0.00061 -0.00035 0.00069
O30 -0.00044 -0.00059 0.00109
O31 0.00010 -0.00070 -0.00006
O32 -0.00023 0.00024 -0.00002
O33 0.00118 -0.00071 -0.00047
O34 0.00073 0.00107 0.00140
O35 -0.00079 -0.00075 -0.00172
O36 -0.00003 -0.00022 -0.00017
Xe1 0.00015 -0.00010 0.00016
Xe2 0.00035 -0.00005 -0.00171
Xe3 -0.00020 0.00075 0.00022
Xe4 0.00042 0.00034 0.00017
Pb1 -0.00007 -0.00156 0.00102
Pb2 -0.00142 -0.00022 -0.00036
Pb3 0.00007 -0.00120 0.00036
Pb4 -0.00050 0.00056 -0.00028
Pb5 0.00176 0.00005 0.00093
Pb6 0.00054 -0.00070 -0.00170
Pb7 -0.00044 -0.00138 -0.00008
Pb8 0.00199 -0.00044 -0.00034
Pb9 -0.00026 -0.00091 0.00030
Pb10 0.00077 -0.00092 -0.00101
Pb11 -0.00154 0.00099 0.00002
Pb12 0.00092 0.00014 -0.00229

O28 moved by 0.01499 -0.00002 0.00039; energy -186719.445979
Li1 0.00250 0.00008 -0.00041
Li2 -0.00034 -0.00026 0.00002
Li3 0.03140 0.00489 -0.01165
Li4 0.00000 0.00056 0.00027
Li5 -0.00022 0.00843 -0.00311
Li6 0.00019 0.00062 0.00064
Li7 -0.00051 -0.00005 0.00136
Li8 -0.00028 -0.00027 0.00004
O1 0.00084 0.00137 -0.00035
O2 0.02525 0.02176 -0.00023
O3 -0.00005 -0.00072 0.00162
O4 0.00126 0.00105 0.00073
O5 0.00143 0.00110 0.00024
O6 0.00009 -0.00013 0.00005
O7 -0.00113 0.00138 -0.00127
O8 0.00086 -0.00155 0.00233
O9 -0.00205 0.00406 0.00114
O10 0.01328 -0.00348 0.00299
O11 -0.00013 -0.00008 0.00017
O12 0.00273 -0.00477 0.01104
O13 0.00157 -0.00137 -0.00148
O14 0.00026 -0.00042 -0.00085
O15 -0.00084 -0.00048 -0.00021
O16 0.00130 0.00016 0.00333
O17 -0.00115 0.00042 -0.00342
O18 -0.00088 0.00183 -0.00003
O19 -0.00142 -0.00166 0.00147
O20 0.01796 -0.01122 -0.00279
O21 0.00026 0.00027 -0.00064
O22 -0.00132 -0.00042 -0.00149
O23 -0.00203 0.00040 -0.00030
O24 -0.00054 0.00045 -0.00040
O25 -0.00077 0.00047 -0.00088
O26 0.00018 0.00010 -0.00004
O27 0.00276 -0.00506 -0.00190
O28 -0.12894 -0.02784 0.01824
O29 -0.00173 0.00507 -0.00474
O30 0.00568 0.00388 -0.00746
O31 -0.00109 -0.00117 -0.00028
O32 -0.00052 0.00007 -0.00027
O33 0.00116 -0.00087 -0.00049
O34 0.00122 0.00226 0.00208
O35 -0.00128 -0.00117 -0.00211
O36 -0.00014 -0.00091 -0.00035
Xe1 0.00005 -0.00012 0.00030
Xe2 0.00035 -0.00003 -0.00172
Xe3 -0.00020 0.00074 0.00024
Xe4 0.00040 0.00039 0.00018
Pb1 -0.01596 -0.00494 -0.00529
Pb2 -0.00121 0.00000 -0.00062
Pb3 0.01721 -0.01549 -0.00483
Pb4 -0.00260 0.00099 -0.00085
Pb5 0.00263 0.00246 -0.00153
Pb6 0.00066 -0.00063 -0.00146
Pb7 -0.00040 -0.00132 0.00033
Pb8 0.00207 -0.00057 0.00048
Pb9 -0.00610 -0.00095 -0.00060
Pb10 0.00273 -0.00004 -0.00125
Pb11 -0.00099 -0.00085 0.00262
Pb12 0.03654 0.02362 0.01347

O28 moved by -0.01499 0.00002 -0.00039; energy -186719.445955
Li1 -0.00229 0.00064 -0.00093
Li2 -0.00002 0.00003 0.00017
Li3 -0.03461 -0.00507 0.01439
Li4 0.00000 0.00043 0.00020
Li5 -0.00036 -0.00930 0.00385
Li6 0.00027 0.00090 0.00047
Li7 -0.00097 0.00009 0.00193
Li8 -0.00028 -0.00040 -0.00008
O1 -0.00024 -0.00140 -0.00167
O2 -0.02408 -0.02522 -0.00243
O3 -0.00011 -0.00014 0.00063
O4 -0.00109 0.00078 0.00110
O5 -0.00188 0.00137 -0.00010
O6 0.00023 -0.00049 0.00063
O7 -0.00108 0.00138 -0.00110
O8 0.00077 -0.00154 0.00221
O9 -0.00137 0.00120 0.00056
O10 -0.01482 0.00542 -0.00055
O11 0.00103 0.00451 -0.00055
O12 -0.00312 0.00426 -0.01140
O13 -0.00199 0.00000 -0.00084
O14 0.00005 -0.00039 -0.00049
O15 -0.00049 -0.00067 0.00073
O16 0.00004 -0.00054 0.00162
O17 0.00033 0.00105 -0.00186
O18 -0.00103 0.00012 -0.00167
O19 0.00024 -0.00019 0.00001
O20 -0.01850 0.01225 0.00158
O21 -0.00028 -0.00013 0.00074
O22 0.00111 -0.00029 0.00042
O23 0.00218 0.00056 -0.00005
O24 -0.00065 0.00016 -0.00001
O25 0.00314 -0.00154 0.00040
O26 -0.00395 0.00248 -0.00011
O27 0.00134 0.00011 0.00051
O28 0.13207 0.02723 -0.02220
O29 0.00080 -0.00383 0.00489
O30 -0.00651 -0.00516 0.00948
O31 0.00100 -0.00003 0.00043
O32 -0.00017 0.00036 0.00009
O33 0.00121 -0.00047 -0.00056
O34 0.00037 0.00017 0.00041
O35 -0.00010 -0.00011 -0.00111
O36 0.00044 0.00025 0.00161
Xe1 0.00006 -0.00010 0.00033
Xe2 0.00035 -0.00005 -0.00173
Xe3 -0.00020 0.00073 0.00022
Xe4 0.00043 0.00035 0.00017
Pb1 0.01657 0.00277 0.00846
Pb2 -0.00164 -0.00013 -0.00025
Pb3 -0.01785 0.01314 0.00583
Pb4 -0.00066 0.00031 0.00008
Pb5 0.00089 -0.00280 0.00353
Pb6 0.00045 -0.00085 -0.00164
Pb7 -0.00047 -0.00134 -0.00015
Pb8 0.00201 -0.00040 -0.00070
Pb9 0.00562 -0.00015 0.00113
Pb10 0.00107 -0.00141 -0.00114
Pb11 -0.00210 0.00244 -0.00229
Pb12 -0.03116 -0.02135 -0.01334

O28 moved by -0.00016 0.01500 0.00016; energy -186719.445880
Li1 0.00004 0.00385 -0.00085
Li2 -0.00019 0.00099 -0.00029
Li3 0.00285 0.01332 0.00458
Li4 0.00002 -0.00014 -0.00013
Li5 0.00667 -0.00239 0.00490
Li6 0.00025 0.00161 -0.00034
Li7 -0.00060 -0.00258 0.00486
Li8 -0.00027 -0.00109 -0.00052
O1 -0.00081 0.00615 -0.00121
O2 0.03393 0.01266 -0.00333
O3 0.00076 0.00300 0.00113
O4 -0.00021 0.00134 0.00531
O5 -0.00041 0.00065 0.00019
O6 0.00071 -0.00094 0.00279
O7 -0.00091 0.00068 -0.00078
O8 0.00063 -0.00083 0.00162
O9 -0.00449 0.00677 0.00142
O10 -0.00337 -0.01193 -0.00528
O11 -0.00067 0.00805 -0.00248
O12 -0.00363 -0.00403 -0.00358
O13 -0.00036 0.00022 -0.00042
O14 0.00020 0.00002 0.00073
O15 -0.00046 -0.00007 0.00089
O16 -0.00346 -0.00234 -0.00304
O17 0.00437 0.00248 0.00242
O18 -0.00160 0.00127 -0.00492
O19 0.00017 0.00396 0.00281
O20 -0.02158 0.00813 0.00123
O21 -0.00016 0.00245 0.00036
O22 -0.00091 0.00210 0.00925
O23 0.00017 -0.00038 0.00006
O24 -0.00122 -0.00012 0.00193
O25 -0.00830 0.00519 -0.00128
O26 0.00836 -0.00471 0.00021
O27 0.00439 -0.00392 0.00169
O28 -0.02510 -0.13880 -0.03286
O29 -0.00410 0.00146 -0.00121
O30 0.00416 -0.00404 -0.00202
O31 -0.00001 0.00004 0.00015
O32 -0.00066 0.00177 0.00144
O33 0.00092 -0.00016 0.00022
O34 -0.00416 -0.00250 -0.00210
O35 0.00298 0.00287 0.00188
O36 0.00043 0.00025 0.00316
Xe1 0.00002 -0.00015 0.00032
Xe2 0.00036 -0.00002 -0.00176
Xe3 -0.00016 0.00073 0.00010
Xe4 0.00044 0.00031 -0.00009
Pb1 0.00189 0.02078 -0.01226
Pb2 -0.00384 -0.00300 -0.00505
Pb3 -0.00416 0.07248 0.01261
Pb4 0.00029 -0.00425 0.00044
Pb5 0.00156 -0.00029 0.00037
Pb6 0.00065 -0.00087 -0.00297
Pb7 -0.00044 -0.00178 -0.00230
Pb8 0.00470 -0.00326 -0.00489
Pb9 -0.00256 -0.01439 0.01492
Pb10 0.00044 -0.00811 -0.00263
Pb11 -0.00135 -0.00004 -0.00021
Pb12 0.01780 0.03155 0.01483

O28 moved by 0.00016 -0.01500 -0.00016; energy -186719.445853
Li1 0.00016 -0.00316 -0.00053
Li2 -0.00017 -0.00125 0.00047
Li3 -0.00302 -0.01317 -0.00372
Li4 -0.00002 0.00115 0.00060
Li5 -0.00723 0.00182 -0.00426
Li6 0.00020 -0.00013 0.00146
Li7 -0.00087 0.00267 -0.00159
Li8 -0.00028 0.00044 0.00048
O1 0.00139 -0.00624 -0.00080
O2 -0.03344 -0.01579 0.00073
O3 -0.00095 -0.00391 0.00111
O4 0.00038 0.00048 -0.00354
O5 -0.00004 0.00182 0.00001
O6 -0.00040 0.00034 -0.00213
O7 -0.00130 0.00207 -0.00159
O8 0.00100 -0.00226 0.00293
O9 0.00122 -0.00173 0.00022
O10 0.00205 0.01387 0.00785
O11 0.00152 -0.00364 0.00212
O12 0.00321 0.00342 0.00344
O13 -0.00008 -0.00166 -0.00190
O14 0.00010 -0.00085 -0.00207
O15 -0.00088 -0.00108 -0.00036
O16 0.00470 0.00193 0.00785
O17 -0.00509 -0.00097 -0.00758
O18 -0.00042 0.00060 0.00295
O19 -0.00136 -0.00581 -0.00154
O20 0.02136 -0.00666 -0.00246
O21 0.00017 -0.00239 -0.00023
O22 0.00076 -0.00286 -0.01057
O23 -0.00002 0.00136 -0.00037
O24 0.00004 0.00075 -0.00237
O25 0.01060 -0.00625 0.00078
O26 -0.01205 0.00724 -0.00034
O27 -0.00056 -0.00075 -0.00290
O28 0.02523 0.14745 0.03380
O29 0.00314 -0.00052 0.00159
O30 -0.00508 0.00262 0.00440
O31 -0.00008 -0.00127 0.00000
O32 -0.00002 -0.00138 -0.00163
O33 0.00146 -0.00119 -0.00127
O34 0.00583 0.00498 0.00463
O35 -0.00440 -0.00418 -0.00514
O36 -0.00006 -0.00083 -0.00160
Xe1 0.00009 -0.00008 0.00031
Xe2 0.00034 -0.00006 -0.00170
Xe3 -0.00024 0.00074 0.00036
Xe4 0.00039 0.00043 0.00043
Pb1 -0.00135 -0.02347 0.01532
Pb2 0.00105 0.00291 0.00423
Pb3 0.00404 -0.08407 -0.01444
Pb4 -0.00349 0.00566 -0.00122
Pb5 0.00198 0.00000 0.00160
Pb6 0.00045 -0.00061 -0.00015
Pb7 -0.00043 -0.00087 0.00249
Pb8 -0.00068 0.00235 0.00470
Pb9 0.00215 0.01342 -0.01450
Pb10 0.00331 0.00683 0.00028
Pb11 -0.00177 0.00172 0.00045
Pb12 -0.01256 -0.03000 -0.01522

O28 moved by -0.00046 -0.00163 0.01490; energy -186719.446525
Li1 0.00133 -0.00025 -0.01046
Li2 -0.00022 -0.00075 -0.00036
Li3 -0.01766 -0.00342 0.01785
Li4 -0.00002 0.00077 0.00017
Li5 -0.00293 0.00280 0.00657
Li6 0.00022 0.00057 -0.00038
Li7 -0.00037 0.00000 0.00259
Li8 -0.00027 -0.00022 -0.00029
O1 0.00050 -0.00021 -0.00234
O2 -0.00006 -0.00115 -0.01119
O3 0.00009 0.00049 -0.00048
O4 0.00037 0.00278 0.00103
O5 0.00015 0.00046 0.00316
O6 0.00069 0.00000 0.00157
O7 -0.00110 0.00124 -0.00117
O8 0.00081 -0.00142 0.00217
O9 -0.00130 0.00182 0.00089
O10 -0.00117 -0.00046 -0.00407
O11 0.00014 0.00103 -0.00221
O12 0.00906 -0.00511 0.01192
O13 0.00010 -0.00424 -0.00302
O14 0.00026 -0.00041 -0.00053
O15 -0.00070 -0.00093 0.00073
O16 0.00007 -0.00050 0.00163
O17 0.00030 0.00098 -0.00193
O18 -0.00172 -0.00104 0.00287
O19 -0.00047 -0.00246 -0.00129
O20 -0.00472 0.00474 -0.00754
O21 0.00013 0.00183 -0.00224
O22 -0.00071 0.00503 0.00331
O23 -0.00022 0.00013 0.00142
O24 -0.00118 0.00064 0.00089
O25 0.00139 -0.00061 -0.00109
O26 -0.00274 0.00157 0.00020
O27 0.00048 0.00139 0.00172
O28 0.03009 -0.01555 -0.05590
O29 -0.00048 0.00536 -0.00458
O30 -0.01092 -0.00560 0.00900
O31 -0.00027 -0.00273 -0.00125
O32 -0.00064 0.00096 0.00042
O33 0.00111 -0.00102 0.00008
O34 -0.00042 0.00004 0.00018
O35 0.00040 0.00036 -0.00059
O36 0.00028 -0.00038 -0.00032
Xe1 0.00003 -0.00014 0.00037
Xe2 0.00037 -0.00004 -0.00178
Xe3 -0.00018 0.00074 0.00015
Xe4 0.00043 0.00038 0.00011
Pb1 -0.00060 -0.00626 0.00763
Pb2 -0.00351 -0.00221 -0.00137
Pb3 -0.00292 0.01355 0.02357
Pb4 -0.00260 0.00144 0.00388
Pb5 0.00302 0.00421 -0.00184
Pb6 0.00064 -0.00025 -0.00339
Pb7 -0.00043 -0.00174 -0.00126
Pb8 0.00432 -0.00276 -0.00049
Pb9 -0.00080 -0.00168 0.00384
Pb10 0.00265 0.00051 0.00343
Pb11 -0.00237 0.00531 -0.00249
Pb12 0.00425 0.00238 0.01240

O28 moved by 0.00046 0.00163 -0.01490; energy -186719.446555
Li1 -0.00116 0.00096 0.00935
Li2 -0.00014 0.00052 0.00055
Li3 0.01622 0.00353 -0.01677
Li4 0.00001 0.00022 0.00031
Li5 0.00242 -0.00373 -0.00585
Li6 0.00023 0.00095 0.00151
Li7 -0.00111 0.00005 0.00064
Li8 -0.00029 -0.00045 0.00026
O1 0.00010 0.00019 0.00037
O2 0.00157 -0.00178 0.00847
O3 -0.00025 -0.00137 0.00274
O4 -0.00020 -0.00097 0.00080
O5 -0.00062 0.00201 -0.00305
O6 -0.00038 -0.00062 -0.00092
O7 -0.00111 0.00154 -0.00122
O8 0.00083 -0.00169 0.00239
O9 -0.00197 0.00322 0.00077
O10 0.00001 0.00222 0.00649
O11 0.00075 0.00338 0.00187
O12 -0.00971 0.00469 -0.01248
O13 -0.00052 0.00288 0.00070
O14 0.00005 -0.00040 -0.00083
O15 -0.00064 -0.00021 -0.00023
O16 0.00141 0.00018 0.00348
O17 -0.00128 0.00043 -0.00353
O18 -0.00024 0.00289 -0.00452
O19 -0.00072 0.00068 0.00277
O20 0.00394 -0.00339 0.00646
O21 -0.00015 -0.00167 0.00233
O22 0.00051 -0.00587 -0.00446
O23 0.00039 0.00084 -0.00180
O24 0.00001 -0.00003 -0.00133
O25 0.00115 -0.00058 0.00062
O26 -0.00122 0.00114 -0.00036
O27 0.00337 -0.00604 -0.00300
O28 -0.02692 0.01613 0.05364
O29 -0.00046 -0.00399 0.00467
O30 0.01026 0.00432 -0.00690
O31 0.00018 0.00154 0.00140
O32 -0.00006 -0.00055 -0.00062
O33 0.00127 -0.00032 -0.00115
O34 0.00212 0.00247 0.00238
O35 -0.00186 -0.00172 -0.00271
O36 0.00004 -0.00026 0.00160
Xe1 0.00008 -0.00008 0.00026
Xe2 0.00034 -0.00004 -0.00168
Xe3 -0.00023 0.00074 0.00031
Xe4 0.00040 0.00036 0.00024
Pb1 0.00121 0.00406 -0.00459
Pb2 0.00071 0.00210 0.00053
Pb3 0.00232 -0.01593 -0.02225
Pb4 -0.00071 -0.00015 -0.00472
Pb5 0.00049 -0.00458 0.00388
Pb6 0.00046 -0.00124 0.00033
Pb7 -0.00045 -0.00091 0.00149
Pb8 -0.00028 0.00181 0.00031
Pb9 0.00035 0.00061 -0.00336
Pb10 0.00121 -0.00198 -0.00587
Pb11 -0.00072 -0.00371 0.00283
Pb12 -0.00102 -0.00241 -0.01271

O29 moved by 0.01499 -0.00002 0.00039; energy -186719.445617
Li1 0.00008 0.00007 -0.00044
Li2 -0.00019 0.00032 -0.00001
Li3 -0.00043 -0.00022 -0.00022
Li4 0.00017 -0.00112 0.00169
Li5 -0.00185 -0.00229 0.00022
Li6 0.00020 0.00061 0.00043
Li7 -0.00437 0.00172 0.00232
Li8 -0.00022 0.00034 -0.00141
O1 0.00800 0.01494 0.01139
O2 0.00239 -0.00148 -0.00183
O3 0.00044 -0.00111 0.00171
O4 0.00011 0.00056 0.00100
O5 -0.00044 -0.00039 -0.00166
O6 0.00021 -0.00033 0.00028
O7 -0.00115 0.00151 -0.00127
O8 0.00085 -0.00168 0.00241
O9 -0.00137 0.00190 0.00067
O10 -0.00472 -0.00215 0.00532
O11 0.03567 0.00352 -0.00034
O12 0.00079 -0.00084 0.00036
O13 0.00975 -0.00833 -0.01997
O14 -0.00003 -0.00008 -0.00046
O15 0.00177 -0.00036 -0.00078
O16 0.00101 0.00010 0.00318
O17 -0.00082 0.00054 -0.00311
O18 -0.00080 0.00100 -0.00037
O19 0.00162 -0.01091 -0.00167
O20 -0.00204 0.00100 -0.00211
O21 -0.01279 0.00142 -0.00134
O22 -0.00049 -0.00063 -0.00026
O23 -0.00018 0.00221 0.00050
O24 -0.00071 0.00024 -0.00016
O25 0.00279 -0.00138 -0.00051
O26 -0.00373 0.00231 0.00001
O27 0.00141 -0.00171 -0.00050
O28 -0.00044 -0.00322 -0.00157
O29 -0.17670 -0.00668 -0.00671
O30 -0.00435 -0.00148 0.00095
O31 0.00546 0.00501 0.01474
O32 -0.00094 -0.00027 -0.00004
O33 -0.00082 -0.00048 -0.00103
O34 0.00111 0.00191 0.00114
O35 -0.00085 -0.00125 -0.00230
O36 0.00007 -0.00041 0.00020
Xe1 0.00006 -0.00009 0.00030
Xe2 0.00035 -0.00004 -0.00171
Xe3 -0.00020 0.00074 0.00023
Xe4 0.00042 0.00037 0.00023
Pb1 0.00054 0.00013 0.00185
Pb2 -0.00176 0.00031 -0.00128
Pb3 -0.00081 0.00380 -0.00182
Pb4 0.06542 0.04028 -0.01782
Pb5 -0.01013 0.00078 0.00114
Pb6 0.00071 -0.00095 -0.00047
Pb7 -0.00041 -0.00128 0.00028
Pb8 0.00119 -0.00024 -0.00052
Pb9 0.00385 -0.00764 0.00105
Pb10 0.05882 -0.03904 0.02438
Pb11 0.01134 0.00162 0.00150
Pb12 0.01712 0.00881 -0.00593

O29 moved by -0.01499 0.00002 -0.00039; energy -186719.445636
Li1 0.00008 0.00065 -0.00079
Li2 -0.00017 -0.00054 0.00022
Li3 0.00004 0.00041 0.00102
Li4 -0.00017 0.00208 -0.00119
Li5 0.00146 0.00127 0.00058
Li6 0.00026 0.00090 0.00070
Li7 0.00287 -0.00169 0.00085
Li8 -0.00034 -0.00102 0.00139
O1 -0.00742 -0.01453 -0.01294
O2 -0.00102 -0.00160 -0.00082
O3 -0.00060 0.00005 0.00068
O4 0.00003 0.00124 0.00080
O5 -0.00003 0.00283 0.00176
O6 0.00010 -0.00028 0.00036
O7 -0.00106 0.00127 -0.00112
O8 0.00078 -0.00143 0.00216
O9 -0.00185 0.00309 0.00099
O10 0.00352 0.00370 -0.00290
O11 -0.03519 0.00093 0.00006
O12 -0.00126 0.00028 -0.00074
O13 -0.01013 0.00672 0.01711
O14 0.00032 -0.00073 -0.00089
O15 -0.00311 -0.00078 0.00124
O16 0.00047 -0.00041 0.00196
O17 -0.00018 0.00086 -0.00237
O18 -0.00106 0.00099 -0.00116
O19 -0.00279 0.00922 0.00323
O20 0.00136 0.00031 0.00097
O21 0.01275 -0.00138 0.00152
O22 0.00031 -0.00013 -0.00089
O23 0.00035 -0.00126 -0.00087
O24 -0.00046 0.00037 -0.00028
O25 -0.00025 0.00019 0.00005
O26 -0.00024 0.00040 -0.00015
O27 0.00244 -0.00295 -0.00083
O28 0.00233 0.00412 -0.00040
O29 0.17377 0.00038 0.01113
O30 0.00343 0.00024 0.00134
O31 -0.00553 -0.00630 -0.01484
O32 0.00027 0.00069 -0.00015
O33 0.00320 -0.00086 -0.00008
O34 0.00060 0.00063 0.00143
O35 -0.00062 -0.00012 -0.00100
O36 0.00019 -0.00032 0.00088
Xe1 0.00005 -0.00014 0.00033
Xe2 0.00035 -0.00004 -0.00174
Xe3 -0.00020 0.00073 0.00023
Xe4 0.00041 0.00037 0.00012
Pb1 0.00015 -0.00235 0.00139
Pb2 -0.00105 -0.00042 0.00047
Pb3 0.00021 -0.00634 0.00283
Pb4 -0.06290 -0.03518 0.01518
Pb5 0.01359 -0.00109 0.00097
Pb6 0.00039 -0.00052 -0.00257
Pb7 -0.00047 -0.00136 -0.00005
Pb8 0.00285 -0.00067 0.00030
Pb9 -0.00423 0.00654 -0.00067
Pb10 -0.05864 0.04122 -0.02911
Pb11 -0.01438 0.00003 -0.00123
Pb12 -0.01364 -0.00829 0.00553

O29 moved by -0.00016 0.01500 0.00016; energy -186719.445706
Li1 -0.00135 -0.00089 -0.00124
Li2 0.00004 -0.00088 0.00011
Li3 0.00059 -0.00178 -0.00327
Li4 -0.00038 0.00135 0.00115
Li5 0.00001 0.00013 -0.00022
Li6 0.00024 0.00004 0.00113
Li7 -0.00171 0.00251 -0.00224
Li8 -0.00027 0.00042 0.00094
O1 0.00825 0.01106 0.01273
O2 -0.00048 0.00151 -0.00101
O3 -0.00049 -0.00125 0.00196
O4 0.00199 0.00667 0.00257
O5 -0.00077 0.00097 0.00007
O6 -0.00014 0.00079 -0.00119
O7 -0.00127 0.00189 -0.00146
O8 0.00096 -0.00208 0.00279
O9 0.00281 -0.00519 -0.00059
O10 -0.00242 0.00167 0.00293
O11 -0.00408 -0.00397 0.00244
O12 -0.00124 -0.00060 0.00101
O13 -0.00147 -0.00829 -0.00288
O14 0.00239 0.00066 -0.00444
O15 -0.00108 -0.00139 -0.00100
O16 0.00468 0.00201 0.00811
O17 -0.00499 -0.00099 -0.00754
O18 -0.00033 0.00116 0.00072
O19 -0.00483 0.01120 0.00495
O20 0.00087 0.00498 -0.00040
O21 0.00281 0.03192 -0.02808
O22 -0.00208 0.00316 0.00128
O23 0.00130 -0.00028 0.00040
O24 -0.00054 0.00079 -0.00084
O25 0.00736 -0.00435 -0.00066
O26 -0.00916 0.00549 0.00005
O27 -0.00319 0.00497 0.00096
O28 0.00530 0.00164 0.00393
O29 -0.00371 -0.16713 0.07373
O30 -0.00316 0.01351 0.01083
O31 -0.00005 -0.00757 -0.00225
O32 -0.00372 0.00039 -0.00299
O33 0.00164 -0.00150 -0.00219
O34 0.00558 0.00547 0.00500
O35 -0.00426 -0.00390 -0.00540
O36 -0.00010 -0.00065 -0.00080
Xe1 0.00007 -0.00006 0.00030
Xe2 0.00035 -0.00006 -0.00167
Xe3 -0.00024 0.00075 0.00038
Xe4 0.00038 0.00040 0.00026
Pb1 0.00554 -0.01006 -0.00043
Pb2 -0.00056 -0.00226 -0.00039
Pb3 -0.00046 -0.00978 0.00032
Pb4 0.03180 0.03694 -0.01298
Pb5 0.00190 0.00291 0.00218
Pb6 0.00051 -0.00011 0.00029
Pb7 -0.00027 -0.00197 0.00305
Pb8 0.00311 -0.01228 0.01135
Pb9 0.00198 -0.00862 -0.00441
Pb10 -0.03316 0.04685 -0.02557
Pb11 -0.00156 0.00668 -0.00852
Pb12 0.00105 0.04697 -0.03324

O29 moved by 0.00016 -0.01500 -0.00016; energy -186719.445660
Li1 0.00155 0.00159 -0.00001
Li2 -0.00041 0.00063 0.00009
Li3 -0.00099 0.00198 0.00421
Li4 0.00037 -0.00031 -0.00070
Li5 -0.00041 -0.00124 0.00103
Li6 0.00021 0.00145 -0.00001
Li7 0.00025 -0.00244 0.00558
Li8 -0.00028 -0.00106 -0.00099
O1 -0.00756 -0.01123 -0.01471
O2 0.00187 -0.00456 -0.00167
O3 0.00039 0.00021 0.00040
O4 -0.00175 -0.00482 -0.00074
O5 0.00032 0.00154 0.00010
O6 0.00046 -0.00138 0.00184
O7 -0.00094 0.00087 -0.00092
O8 0.00067 -0.00101 0.00176
O9 -0.00619 0.01044 0.00229
O10 0.00107 0.00006 -0.00043
O11 0.00502 0.00836 -0.00278
O12 0.00081 0.00017 -0.00138
O13 0.00091 0.00703 0.00080
O14 -0.00203 -0.00150 0.00307
O15 -0.00025 0.00024 0.00159
O16 -0.00343 -0.00243 -0.00327
O17 0.00424 0.00249 0.00234
O18 -0.00157 0.00078 -0.00238
O19 0.00359 -0.01298 -0.00343
O20 -0.00156 -0.00369 -0.00070
O21 -0.00272 -0.03114 0.02750
O22 0.00184 -0.00389 -0.00239
O23 -0.00116 0.00129 -0.00076
O24 -0.00065 -0.00018 0.00042
O25 -0.00494 0.00323 0.00019
O26 0.00534 -0.00289 -0.00019
O27 0.00721 -0.00988 -0.00234
O28 -0.00329 -0.00039 -0.00587
O29 0.00384 0.17007 -0.07356
O30 0.00233 -0.01518 -0.00888
O31 0.00003 0.00640 0.00254
O32 0.00296 -0.00001 0.00278
O33 0.00073 0.00015 0.00119
O34 -0.00401 -0.00305 -0.00253
O35 0.00291 0.00264 0.00220
O36 0.00039 -0.00003 0.00203
Xe1 0.00004 -0.00016 0.00033
Xe2 0.00035 -0.00002 -0.00178
Xe3 -0.00016 0.00072 0.00007
Xe4 0.00045 0.00033 0.00009
Pb1 -0.00498 0.00773 0.00357
Pb2 -0.00226 0.00219 -0.00050
Pb3 -0.00010 0.00714 0.00065
Pb4 -0.03309 -0.03496 0.01153
Pb5 0.00166 -0.00343 -0.00021
Pb6 0.00059 -0.00138 -0.00341
Pb7 -0.00060 -0.00069 -0.00286
Pb8 0.00097 0.01129 -0.01149
Pb9 -0.00246 0.00767 0.00487
Pb10 0.03414 -0.04673 0.02162
Pb11 -0.00158 -0.00531 0.00874
Pb12 0.00185 -0.05076 0.03543

O29 moved by -0.00046 -0.00163 0.01490; energy -186719.446226
Li1 0.00010 -0.00012 0.00025
Li2 -0.00021 -0.00053 -0.00008
Li3 -0.00077 0.00099 0.00371
Li4 0.00006 0.00153 -0.00105
Li5 -0.00039 -0.00091 0.00252
Li6 0.00019 0.00045 -0.00023
Li7 -0.00009 -0.00103 0.00454
Li8 -0.00006 0.00062 -0.00172
O1 0.00417 0.00353 -0.00547
O2 0.00062 -0.00108 -0.00369
O3 0.00014 -0.00018 -0.00107
O4 -0.00156 -0.00131 -0.00024
O5 -0.00040 0.00244 0.00141
O6 0.00039 -0.00046 0.00155
O7 -0.00095 0.00085 -0.00089
O8 0.00068 -0.00101 0.00176
O9 -0.00494 0.00793 0.00190
O10 0.00107 0.00166 -0.00319
O11 0.00208 0.00418 -0.00687
O12 0.00098 0.00300 -0.00363
O13 -0.01189 0.00400 0.00959
O14 -0.00105 -0.00179 0.00155
O15 0.00042 -0.00045 0.00467
O16 -0.00204 -0.00152 -0.00099
O17 0.00249 0.00182 0.00049
O18 -0.00161 0.00062 -0.00264
O19 -0.00027 -0.00158 -0.00430
O20 -0.00018 0.00069 -0.00417
O21 -0.00197 -0.02508 0.01446
O22 0.00164 -0.00204 -0.00399
O23 0.00020 0.00280 0.00039
O24 -0.00070 0.00061 0.00038
O25 -0.00551 0.00365 -0.00058
O26 0.00552 -0.00305 -0.00004
O27 0.00564 -0.00762 -0.00189
O28 -0.00414 -0.00082 -0.00644
O29 -0.00086 0.09317 -0.08477
O30 -0.00147 0.00636 -0.00418
O31 0.00889 0.00352 0.01151
O32 0.00150 -0.00102 0.00128
O33 0.00043 -0.00079 0.00267
O34 -0.00034 0.00028 0.00228
O35 -0.00039 -0.00021 -0.00141
O36 0.00042 0.00009 0.00232
Xe1 0.00003 -0.00018 0.00033
Xe2 0.00035 -0.00001 -0.00181
Xe3 -0.00016 0.00074 0.00005
Xe4 0.00044 0.00034 0.00012
Pb1 -0.00021 -0.00238 0.01008
Pb2 -0.00123 0.00144 0.00054
Pb3 -0.00108 -0.00006 0.00530
Pb4 -0.02239 -0.01504 0.02320
Pb5 0.00125 -0.00856 -0.00163
Pb6 0.00031 -0.00171 -0.00485
Pb7 -0.00053 -0.00102 -0.00260
Pb8 0.00061 0.00722 -0.00723
Pb9 -0.00052 -0.00116 0.00358
Pb10 0.02551 -0.02565 0.02927
Pb11 -0.00044 -0.01065 -0.00984
Pb12 0.00224 -0.03552 0.02967

O29 moved by 0.00046 0.00163 -0.01490; energy -186719.446244
Li1 0.00007 0.00082 -0.00150
Li2 -0.00015 0.00029 0.00028
Li3 0.00037 -0.00078 -0.00281
Li4 -0.00007 -0.00052 0.00152
Li5 -0.00001 -0.00018 -0.00172
Li6 0.00027 0.00105 0.00135
Li7 -0.00138 0.00107 -0.00127
Li8 -0.00051 -0.00129 0.00169
O1 -0.00359 -0.00363 0.00342
O2 0.00078 -0.00198 0.00103
O3 -0.00025 -0.00079 0.00338
O4 0.00177 0.00319 0.00209
O5 -0.00005 0.00002 -0.00126
O6 -0.00008 -0.00014 -0.00090
O7 -0.00126 0.00191 -0.00149
O8 0.00095 -0.00208 0.00279
O9 0.00160 -0.00275 -0.00021
O10 -0.00243 0.00012 0.00563
O11 -0.00116 0.00021 0.00653
O12 -0.00145 -0.00352 0.00332
O13 0.01171 -0.00548 -0.01204
O14 0.00138 0.00097 -0.00290
O15 -0.00176 -0.00069 -0.00418
O16 0.00339 0.00115 0.00596
O17 -0.00334 -0.00037 -0.00580
O18 -0.00028 0.00134 0.00102
O19 -0.00090 -0.00029 0.00581
O20 -0.00051 0.00062 0.00306
O21 0.00201 0.02572 -0.01458
O22 -0.00186 0.00131 0.00289
O23 -0.00004 -0.00184 -0.00073
O24 -0.00048 0.00000 -0.00081
O25 0.00787 -0.00474 0.00009
O26 -0.00929 0.00563 -0.00010
O27 -0.00166 0.00277 0.00052
O28 0.00606 0.00196 0.00447
O29 0.00069 -0.09180 0.08456
O30 0.00058 -0.00761 0.00648
O31 -0.00921 -0.00481 -0.01156
O32 -0.00223 0.00143 -0.00148
O33 0.00195 -0.00055 -0.00373
O34 0.00199 0.00226 0.00038
O35 -0.00106 -0.00113 -0.00188
O36 -0.00014 -0.00078 -0.00111
Xe1 0.00008 -0.00005 0.00030
Xe2 0.00035 -0.00007 -0.00164
Xe3 -0.00025 0.00074 0.00041
Xe4 0.00039 0.00040 0.00022
Pb1 0.00087 0.00004 -0.00694
Pb2 -0.00158 -0.00155 -0.00139
Pb3 0.00051 -0.00253 -0.00440
Pb4 0.01959 0.01669 -0.02377
Pb5 0.00229 0.00824 0.00365
Pb6 0.00080 0.00023 0.00176
Pb7 -0.00034 -0.00164 0.00281
Pb8 0.00346 -0.00819 0.00707
Pb9 0.00006 0.00022 -0.00312
Pb10 -0.02291 0.02515 -0.03167
Pb11 -0.00269 0.01235 0.01012
Pb12 0.00107 0.03388 -0.02958

O30 moved by 0.01499 -0.00002 0.00039; energy -186719.445909
Li1 0.01615 0.00553 0.00823
Li2 -0.00039 -0.00021 0.00163
Li3 -0.00240 0.00147 -0.00035
Li4 -0.00004 0.00086 0.00074
Li5 -0.00449 -0.00123 0.00085
Li6 0.00058 -0.00105 -0.00040
Li7 -0.00068 0.00010 0.00162
Li8 -0.00005 0.00033 -0.00088
O1 0.00019 -0.00101 -0.00176
O2 0.00304 -0.00311 0.00048
O3 0.00138 -0.00130 0.00119
O4 0.00284 -0.00650 -0.00369
O5 -0.00044 0.00343 -0.00382
O6 0.00140 0.00060 -0.00044
O7 -0.00111 0.00137 -0.00119
O8 0.00082 -0.00154 0.00227
O9 -0.00119 0.00213 0.00089
O10 0.00423 0.00195 0.01784
O11 0.00188 0.00249 -0.00096
O12 0.02051 0.00439 -0.00447
O13 -0.00065 0.00383 -0.00358
O14 0.00010 -0.00133 -0.00196
O15 0.00115 -0.00135 0.00138
O16 0.00065 -0.00022 0.00244
O17 -0.00038 0.00075 -0.00261
O18 -0.00071 0.00119 -0.00005
O19 -0.00103 -0.00188 0.00078
O20 -0.00544 -0.00210 0.00187
O21 -0.00115 -0.00108 0.00037
O22 0.00187 0.00378 0.00003
O23 0.01087 0.00010 0.01246
O24 -0.00154 0.00090 -0.00091
O25 0.00185 -0.00097 -0.00015
O26 -0.00284 0.00184 -0.00008
O27 0.00162 -0.00177 -0.00062
O28 0.00701 0.00513 -0.01071
O29 -0.00431 -0.00189 -0.00159
O30 -0.13658 0.02801 -0.03713
O31 0.00465 -0.00720 0.00113
O32 -0.00043 -0.00034 0.00020
O33 0.00020 -0.00074 -0.00074
O34 0.00068 0.00101 0.00108
O35 -0.00054 -0.00058 -0.00151
O36 -0.00007 -0.00062 0.00002
Xe1 0.00006 -0.00010 0.00029
Xe2 0.00036 -0.00003 -0.00169
Xe3 -0.00020 0.00074 0.00022
Xe4 0.00041 0.00037 0.00018
Pb1 0.06108 -0.03636 0.01655
Pb2 -0.00651 0.00170 0.00034
Pb3 0.00031 -0.00607 0.00225
Pb4 -0.00087 -0.00047 -0.00166
Pb5 -0.01061 -0.00230 0.00623
Pb6 0.00049 -0.00162 -0.00134
Pb7 -0.00046 -0.00144 0.00068
Pb8 0.00644 0.00087 0.00083
Pb9 -0.00102 0.00102 -0.00071
Pb10 0.00146 0.00369 0.00273
Pb11 0.01529 0.00705 -0.00968
Pb12 0.01657 -0.00021 0.00674

O30 moved by -0.01499 0.00002 -0.00039; energy -186719.445930
Li1 -0.01786 -0.00579 -0.01047
Li2 0.00004 -0.00003 -0.00141
Li3 0.00199 -0.00126 0.00119
Li4 0.00003 0.00014 -0.00028
Li5 0.00413 0.00014 -0.00010
Li6 -0.00013 0.00255 0.00152
Li7 -0.00081 -0.00005 0.00160
Li8 -0.00050 -0.00100 0.00085
O1 0.00041 0.00097 -0.00021
O2 -0.00171 0.00010 -0.00321
O3 -0.00155 0.00040 0.00106
O4 -0.00266 0.00817 0.00538
O5 -0.00006 -0.00093 0.00391
O6 -0.00108 -0.00120 0.00107
O7 -0.00110 0.00140 -0.00120
O8 0.00081 -0.00157 0.00229
O9 -0.00210 0.00298 0.00079
O10 -0.00546 -0.00010 -0.01512
O11 -0.00100 0.00196 0.00061
O12 -0.02075 -0.00484 0.00403
O13 0.00013 -0.00520 0.00120
O14 0.00021 0.00050 0.00058
O15 -0.00248 0.00021 -0.00087
O16 0.00080 -0.00011 0.00264
O17 -0.00055 0.00067 -0.00280
O18 -0.00115 0.00080 -0.00147
O19 -0.00015 0.00006 0.00071
O20 0.00472 0.00336 -0.00295
O21 0.00114 0.00121 -0.00027
O22 -0.00204 -0.00454 -0.00116
O23 -0.01065 0.00083 -0.01299
O24 0.00036 -0.00028 0.00047
O25 0.00057 -0.00016 -0.00031
O26 -0.00100 0.00080 -0.00008
O27 0.00232 -0.00301 -0.00074
O28 -0.00523 -0.00428 0.00876
O29 0.00340 0.00317 0.00158
O30 0.13414 -0.02413 0.03824
O31 -0.00473 0.00608 -0.00104
O32 -0.00026 0.00075 -0.00039
O33 0.00220 -0.00059 -0.00036
O34 0.00099 0.00148 0.00146
O35 -0.00089 -0.00076 -0.00177
O36 0.00033 -0.00010 0.00110
Xe1 0.00005 -0.00012 0.00033
Xe2 0.00034 -0.00005 -0.00176
Xe3 -0.00020 0.00074 0.00024
Xe4 0.00042 0.00037 0.00017
Pb1 -0.05695 0.03054 -0.01172
Pb2 0.00367 -0.00178 -0.00115
Pb3 -0.00090 0.00354 -0.00129
Pb4 -0.00242 0.00180 0.00088
Pb5 0.01415 0.00181 -0.00402
Pb6 0.00059 0.00015 -0.00173
Pb7 -0.00041 -0.00121 -0.00045
Pb8 -0.00236 -0.00182 -0.00100
Pb9 0.00057 -0.00203 0.00112
Pb10 0.00238 -0.00514 -0.00514
Pb11 -0.01859 -0.00592 0.01051
Pb12 -0.01312 0.00035 -0.00681

O30 moved by -0.00016 0.01500 0.00016; energy -186719.445963
Li1 0.00507 0.01293 0.00222
Li2 0.00099 0.00194 -0.00230
Li3 0.00038 -0.00035 0.00118
Li4 0.00055 -0.00176 0.00196
Li5 0.00074 0.00157 -0.00141
Li6 -0.00039 0.00302 0.00055
Li7 -0.00092 -0.00066 0.00106
Li8 -0.00079 -0.00211 0.00148
O1 0.00032 0.00365 0.00155
O2 -0.00033 -0.00042 -0.00234
O3 0.00033 0.00554 0.00024
O4 -0.00652 0.01115 0.00712
O5 0.00222 -0.00176 -0.00149
O6 -0.00054 -0.00216 0.00263
O7 -0.00111 0.00141 -0.00121
O8 0.00082 -0.00157 0.00231
O9 -0.00166 0.00246 0.00076
O10 -0.00174 -0.00635 -0.00231
O11 -0.00012 0.00316 0.00233
O12 -0.00541 -0.00960 0.00483
O13 0.01043 0.00933 -0.00125
O14 0.00012 0.00217 0.00025
O15 -0.00156 0.00019 -0.00291
O16 0.00095 -0.00002 0.00288
O17 -0.00074 0.00059 -0.00302
O18 -0.00088 0.00111 -0.00030
O19 0.00026 0.00421 0.00150
O20 0.00161 0.01467 -0.01310
O21 0.00008 0.00509 -0.00146
O22 0.00475 0.00607 0.00306
O23 -0.00499 -0.00670 -0.00322
O24 -0.00046 -0.00011 0.00202
O25 0.00092 -0.00042 -0.00012
O26 -0.00139 0.00101 -0.00006
O27 0.00178 -0.00249 -0.00078
O28 0.00539 -0.00279 -0.00607
O29 -0.00151 0.01523 0.00865
O30 0.02404 -0.13029 0.06240
O31 -0.00676 0.00631 -0.00123
O32 -0.00051 0.00282 0.00029
O33 0.00078 -0.00090 0.00013
O34 0.00136 0.00164 0.00162
O35 -0.00115 -0.00096 -0.00203
O36 0.00002 -0.00050 0.00016
Xe1 0.00006 -0.00007 0.00029
Xe2 0.00034 -0.00006 -0.00168
Xe3 -0.00020 0.00073 0.00024
Xe4 0.00042 0.00035 0.00012
Pb1 -0.02505 0.03330 -0.00760
Pb2 0.00149 -0.00716 -0.00362
Pb3 -0.00844 -0.00721 0.00367
Pb4 -0.00416 -0.00944 -0.00710
Pb5 0.00329 0.00782 0.00059
Pb6 0.00138 -0.00128 0.00024
Pb7 -0.00029 -0.00169 -0.00062
Pb8 -0.00013 -0.00893 -0.00351
Pb9 0.00272 -0.00556 0.00338
Pb10 0.00431 -0.01156 -0.00639
Pb11 -0.00062 0.04922 -0.03987
Pb12 0.00044 0.01615 -0.00488

O30 moved by 0.00016 -0.01500 -0.00016; energy -186719.445987
Li1 -0.00521 -0.01228 -0.00359
Li2 -0.00136 -0.00220 0.00251
Li3 -0.00078 0.00055 -0.00033
Li4 -0.00055 0.00276 -0.00147
Li5 -0.00113 -0.00263 0.00221
Li6 0.00085 -0.00155 0.00058
Li7 -0.00057 0.00071 0.00215
Li8 0.00023 0.00144 -0.00150
O1 0.00029 -0.00366 -0.00349
O2 0.00168 -0.00256 -0.00037
O3 -0.00050 -0.00644 0.00203
O4 0.00683 -0.00950 -0.00545
O5 -0.00267 0.00420 0.00165
O6 0.00086 0.00158 -0.00202
O7 -0.00111 0.00136 -0.00117
O8 0.00081 -0.00154 0.00226
O9 -0.00163 0.00264 0.00091
O10 0.00037 0.00821 0.00461
O11 0.00100 0.00124 -0.00266
O12 0.00494 0.00910 -0.00520
O13 -0.01065 -0.01062 -0.00113
O14 0.00019 -0.00300 -0.00164
O15 0.00022 -0.00136 0.00339
O16 0.00050 -0.00031 0.00221
O17 -0.00020 0.00083 -0.00239
O18 -0.00097 0.00089 -0.00120
O19 -0.00146 -0.00602 0.00001
O20 -0.00235 -0.01367 0.01228
O21 -0.00009 -0.00495 0.00154
O22 -0.00505 -0.00688 -0.00423
O23 0.00519 0.00758 0.00294
O24 -0.00072 0.00073 -0.00248
O25 0.00147 -0.00069 -0.00035
O26 -0.00241 0.00161 -0.00009
O27 0.00216 -0.00229 -0.00058
O28 -0.00357 0.00384 0.00396
O29 0.00053 -0.01354 -0.00840
O30 -0.02688 0.12819 -0.05834
O31 0.00648 -0.00739 0.00129
O32 -0.00018 -0.00240 -0.00050
O33 0.00160 -0.00055 -0.00113
O34 0.00032 0.00086 0.00093
O35 -0.00029 -0.00038 -0.00125
O36 0.00024 -0.00022 0.00094
Xe1 0.00004 -0.00015 0.00034
Xe2 0.00036 -0.00002 -0.00177
Xe3 -0.00020 0.00075 0.00022
Xe4 0.00041 0.00039 0.00023
Pb1 0.02805 -0.03692 0.01170
Pb2 -0.00433 0.00707 0.00284
Pb3 0.00794 0.00462 -0.00277
Pb4 0.00084 0.01073 0.00626
Pb5 0.00023 -0.00801 0.00150
Pb6 -0.00029 -0.00018 -0.00331
Pb7 -0.00059 -0.00097 0.00086
Pb8 0.00420 0.00802 0.00339
Pb9 -0.00319 0.00454 -0.00301
Pb10 -0.00043 0.01007 0.00396
Pb11 -0.00241 -0.04578 0.03708
Pb12 0.00296 -0.01584 0.00512

O30 moved by -0.00046 -0.00163 0.01490; energy -186719.445847
Li1 0.00300 -0.00019 0.01200
Li2 0.00126 -0.00454 -0.00069
Li3 -0.00080 0.00159 0.00030
Li4 -0.00058 0.00261 -0.00010
Li5 -0.00115 -0.00225 0.00488
Li6 0.00073 -0.00339 -0.00148
Li7 -0.00058 0.00008 0.00309
Li8 0.00026 0.00186 -0.00081
O1 0.00127 -0.00160 -0.00344
O2 -0.00012 -0.00286 -0.00370
O3 -0.00045 -0.00230 -0.00213
O4 -0.00070 0.00240 -0.00373
O5 -0.00850 -0.00231 0.00990
O6 0.00088 0.00303 0.00000
O7 -0.00107 0.00113 -0.00104
O8 0.00076 -0.00130 0.00207
O9 -0.00220 0.00389 0.00121
O10 0.01253 0.00142 0.01453
O11 -0.00004 0.00299 -0.00550
O12 0.00534 0.00767 -0.01304
O13 -0.00775 -0.01172 -0.00895
O14 0.00064 -0.00146 -0.00171
O15 0.00044 -0.00438 0.00296
O16 -0.00108 -0.00102 0.00026
O17 0.00151 0.00147 -0.00054
O18 -0.00138 0.00050 -0.00265
O19 -0.00161 -0.00383 -0.00179
O20 -0.00089 -0.01162 0.00503
O21 0.00030 0.00001 -0.00390
O22 0.00050 0.00059 -0.00787
O23 0.02261 -0.00158 0.01370
O24 -0.00123 0.00334 0.00000
O25 0.00117 -0.00072 0.00056
O26 -0.00173 0.00111 -0.00003
O27 0.00251 -0.00333 -0.00073
O28 -0.00850 -0.00270 0.00721
O29 -0.00032 0.00900 -0.00514
O30 -0.03289 0.07136 -0.14031
O31 0.00418 -0.00951 -0.00602
O32 -0.00073 -0.00143 -0.00123
O33 0.00217 -0.00160 -0.00287
O34 -0.00066 0.00092 0.00062
O35 0.00024 0.00010 -0.00063
O36 0.00055 0.00019 0.00219
Xe1 0.00001 -0.00022 0.00041
Xe2 0.00041 -0.00003 -0.00183
Xe3 -0.00017 0.00077 0.00011
Xe4 0.00043 0.00036 0.00023
Pb1 0.01132 -0.01761 0.03222
Pb2 -0.00093 0.00066 0.00301
Pb3 0.00471 0.00574 0.00842
Pb4 -0.00535 0.00441 0.01421
Pb5 -0.00255 0.00455 0.01175
Pb6 -0.00130 0.00273 -0.00717
Pb7 -0.00042 -0.00210 -0.00147
Pb8 0.00158 -0.00188 0.00452
Pb9 -0.00215 0.00285 -0.00129
Pb10 0.00472 0.00370 0.01271
Pb11 -0.00560 -0.03493 0.06694
Pb12 0.00739 -0.01061 -0.00321

O30 moved by 0.00046 0.00163 -0.01490; energy -186719.445798
Li1 -0.00296 0.00089 -0.01322
Li2 -0.00164 0.00436 0.00088
Li3 0.00040 -0.00138 0.00056
Li4 0.00058 -0.00164 0.00056
Li5 0.00074 0.00118 -0.00402
Li6 -0.00028 0.00491 0.00261
Li7 -0.00090 -0.00003 0.00015
Li8 -0.00082 -0.00255 0.00078
O1 -0.00067 0.00156 0.00146
O2 0.00146 -0.00020 0.00100
O3 0.00029 0.00147 0.00435
O4 0.00080 -0.00043 0.00565
O5 0.00826 0.00478 -0.00998
O6 -0.00058 -0.00367 0.00068
O7 -0.00115 0.00164 -0.00134
O8 0.00087 -0.00180 0.00249
O9 -0.00108 0.00121 0.00047
O10 -0.01344 0.00040 -0.01183
O11 0.00093 0.00143 0.00515
O12 -0.00588 -0.00824 0.01275
O13 0.00743 0.01038 0.00673
O14 -0.00033 0.00067 0.00038
O15 -0.00179 0.00328 -0.00247
O16 0.00250 0.00068 0.00480
O17 -0.00242 -0.00003 -0.00484
O18 -0.00048 0.00149 0.00113
O19 0.00043 0.00201 0.00327
O20 0.00024 0.01280 -0.00616
O21 -0.00031 0.00017 0.00396
O22 -0.00063 -0.00125 0.00676
O23 -0.02296 0.00247 -0.01438
O24 0.00006 -0.00275 -0.00042
O25 0.00127 -0.00042 -0.00102
O26 -0.00211 0.00153 -0.00013
O27 0.00140 -0.00144 -0.00063
O28 0.01012 0.00360 -0.00916
O29 -0.00064 -0.00773 0.00514
O30 0.03170 -0.07750 0.14581
O31 -0.00439 0.00841 0.00621
O32 0.00003 0.00186 0.00105
O33 0.00017 0.00013 0.00203
O34 0.00234 0.00160 0.00195
O35 -0.00169 -0.00145 -0.00265
O36 -0.00029 -0.00091 -0.00108
Xe1 0.00010 0.00000 0.00021
Xe2 0.00029 -0.00005 -0.00162
Xe3 -0.00024 0.00071 0.00035
Xe4 0.00040 0.00038 0.00012
Pb1 -0.01008 0.01492 -0.02890
Pb2 -0.00183 -0.00084 -0.00388
Pb3 -0.00535 -0.00832 -0.00736
Pb4 0.00208 -0.00309 -0.01499
Pb5 0.00610 -0.00491 -0.00990
Pb6 0.00243 -0.00426 0.00413
Pb7 -0.00046 -0.00055 0.00167
Pb8 0.00243 0.00085 -0.00474
Pb9 0.00172 -0.00388 0.00172
Pb10 -0.00089 -0.00515 -0.01513
Pb11 0.00270 0.04152 -0.07180
Pb12 -0.00399 0.01113 0.00462

O31 moved by 0.01499 -0.00002 0.00039; energy -186719.445792
Li1 0.00191 0.00028 -0.00048
Li2 -0.00054 -0.00032 0.00002
Li3 -0.00021 0.00016 0.00078
Li4 -0.00421 0.00053 -0.00029
Li5 -0.00052 -0.00149 0.00212
Li6 -0.00051 0.00080 0.00047
Li7 -0.00063 0.00064 0.00226
Li8 0.00813 -0.00022 -0.00063
O1 0.00167 -0.00028 -0.00125
O2 0.00072 -0.00136 -0.00211
O3 0.00361 -0.00800 -0.00080
O4 0.00216 0.00165 0.00136
O5 0.00366 0.00090 0.00012
O6 -0.00008 -0.00027 0.00022
O7 -0.00110 0.00136 -0.00118
O8 0.00081 -0.00152 0.00225
O9 -0.00213 0.00333 0.00099
O10 0.00086 0.00090 0.00086
O11 0.00304 0.00005 -0.00821
O12 0.00505 0.00758 -0.00387
O13 0.02565 -0.00072 -0.00092
O14 0.00166 -0.00029 -0.00044
O15 0.01136 0.00170 0.01650
O16 0.00049 -0.00028 0.00225
O17 -0.00021 0.00081 -0.00243
O18 -0.00097 0.00100 -0.00085
O19 -0.00105 -0.00134 0.00055
O20 -0.00061 -0.00020 0.00043
O21 0.00424 0.00688 0.00187
O22 -0.00130 -0.00048 -0.00071
O23 -0.01036 -0.00024 -0.00134
O24 -0.00087 0.00029 0.00028
O25 0.00070 -0.00025 -0.00030
O26 -0.00133 0.00097 -0.00006
O27 0.00251 -0.00310 -0.00088
O28 -0.00013 0.00050 -0.00130
O29 0.00511 0.00057 0.00966
O30 0.00421 -0.00740 0.00476
O31 -0.15333 0.00938 -0.00477
O32 -0.00398 -0.00026 -0.00011
O33 0.01556 -0.00314 -0.01991
O34 0.00073 0.00115 0.00124
O35 -0.00067 -0.00060 -0.00160
O36 0.00014 -0.00035 0.00065
Xe1 0.00003 -0.00011 0.00031
Xe2 0.00060 -0.00011 -0.00177
Xe3 -0.00020 0.00075 0.00022
Xe4 0.00042 0.00037 0.00017
Pb1 -0.00849 -0.00100 0.00239
Pb2 -0.00126 0.00308 -0.00319
Pb3 0.00142 -0.00080 0.00090
Pb4 -0.01183 0.00147 0.00106
Pb5 0.03523 0.02184 0.01266
Pb6 -0.01003 0.00036 -0.00134
Pb7 -0.00030 -0.00137 -0.00013
Pb8 0.00239 -0.00381 0.00258
Pb9 -0.00071 -0.00047 0.00009
Pb10 0.01801 0.00176 0.00220
Pb11 0.05272 -0.03308 -0.00837
Pb12 0.00275 0.00181 -0.00295

O31 moved by -0.01499 0.00002 -0.00039; energy -186719.445802
Li1 -0.00173 0.00042 -0.00074
Li2 0.00018 0.00010 0.00019
Li3 -0.00019 0.00006 0.00007
Li4 0.00421 0.00044 0.00078
Li5 0.00011 0.00038 -0.00133
Li6 0.00096 0.00070 0.00065
Li7 -0.00085 -0.00057 0.00097
Li8 -0.00870 -0.00050 0.00059
O1 -0.00105 0.00022 -0.00075
O2 0.00064 -0.00172 -0.00054
O3 -0.00367 0.00718 0.00312
O4 -0.00199 0.00012 0.00043
O5 -0.00412 0.00165 0.00021
O6 0.00040 -0.00034 0.00043
O7 -0.00112 0.00141 -0.00121
O8 0.00083 -0.00158 0.00231
O9 -0.00117 0.00179 0.00069
O10 -0.00213 0.00089 0.00157
O11 -0.00203 0.00441 0.00791
O12 -0.00556 -0.00824 0.00360
O13 -0.02617 -0.00059 -0.00133
O14 -0.00135 -0.00050 -0.00090
O15 -0.01276 -0.00278 -0.01628
O16 0.00095 -0.00005 0.00283
O17 -0.00072 0.00062 -0.00298
O18 -0.00088 0.00100 -0.00065
O19 -0.00014 -0.00047 0.00094
O20 -0.00007 0.00148 -0.00153
O21 -0.00434 -0.00664 -0.00172
O22 0.00111 -0.00030 -0.00046
O23 0.01051 0.00125 0.00102
O24 -0.00031 0.00032 -0.00072
O25 0.00172 -0.00088 -0.00017
O26 -0.00250 0.00165 -0.00009
O27 0.00143 -0.00170 -0.00048
O28 0.00194 0.00044 -0.00073
O29 -0.00614 0.00084 -0.00947
O30 -0.00505 0.00589 -0.00240
O31 0.15178 -0.00422 0.00790
O32 0.00329 0.00058 -0.00003
O33 -0.01309 0.00187 0.01844
O34 0.00094 0.00135 0.00131
O35 -0.00076 -0.00074 -0.00168
O36 0.00012 -0.00037 0.00045
Xe1 0.00007 -0.00012 0.00032
Xe2 0.00010 0.00003 -0.00168
Xe3 -0.00021 0.00073 0.00024
Xe4 0.00041 0.00037 0.00018
Pb1 0.00910 -0.00121 0.00076
Pb2 -0.00158 -0.00315 0.00235
Pb3 -0.00200 -0.00173 0.00009
Pb4 0.00851 -0.00029 -0.00202
Pb5 -0.03425 -0.02481 -0.01212
Pb6 0.01112 -0.00178 -0.00174
Pb7 -0.00057 -0.00128 0.00034
Pb8 0.00170 0.00290 -0.00276
Pb9 0.00026 -0.00052 0.00031
Pb10 -0.01415 -0.00354 -0.00488
Pb11 -0.05179 0.03122 0.00744
Pb12 0.00075 -0.00168 0.00281

O31 moved by -0.00016 0.01500 0.00016; energy -186719.445716
Li1 -0.00003 -0.00405 0.00265
Li2 -0.00026 -0.00189 -0.00034
Li3 -0.00012 -0.00017 0.00097
Li4 0.00018 0.00315 0.00324
Li5 -0.00090 0.00188 0.00333
Li6 0.00026 -0.00455 -0.00170
Li7 -0.00099 -0.00075 0.00015
Li8 -0.00048 0.00818 0.00480
O1 -0.00044 0.00246 0.00259
O2 0.00059 0.00053 -0.00220
O3 -0.01018 0.00910 0.00204
O4 0.00025 0.00775 0.00233
O5 0.00017 0.00222 0.00183
O6 0.00061 0.00345 -0.00015
O7 -0.00109 0.00131 -0.00117
O8 0.00080 -0.00148 0.00222
O9 -0.00171 0.00244 0.00080
O10 -0.00023 -0.00094 -0.00332
O11 -0.00509 -0.00255 0.00351
O12 0.00792 0.00862 -0.00730
O13 -0.00062 -0.00978 -0.00809
O14 0.00002 0.00031 -0.00418
O15 0.00187 -0.00665 0.00197
O16 0.00048 -0.00022 0.00233
O17 -0.00024 0.00080 -0.00243
O18 -0.00101 0.00093 -0.00103
O19 -0.00013 0.00112 0.00179
O20 0.00002 0.00373 -0.00187
O21 0.01058 0.00820 0.00182
O22 0.00003 0.00453 -0.00031
O23 -0.00113 0.02580 0.01331
O24 -0.00089 0.00395 -0.00087
O25 -0.00027 0.00036 -0.00043
O26 -0.00032 0.00037 0.00000
O27 0.00198 -0.00247 -0.00060
O28 0.00040 0.00116 -0.00312
O29 0.00517 -0.00635 0.00361
O30 -0.00685 0.00623 -0.00743
O31 0.01020 -0.16147 -0.08760
O32 -0.00013 0.01195 -0.00622
O33 -0.00072 -0.00758 0.00040
O34 0.00102 0.00129 0.00138
O35 -0.00082 -0.00074 -0.00178
O36 0.00014 -0.00031 0.00082
Xe1 0.00004 -0.00015 0.00032
Xe2 0.00038 -0.00004 -0.00176
Xe3 -0.00019 0.00076 0.00033
Xe4 0.00041 0.00039 0.00016
Pb1 -0.00017 -0.01210 0.00710
Pb2 0.00168 -0.01107 0.00572
Pb3 -0.00061 -0.00600 -0.00038
Pb4 -0.00005 0.00877 -0.00043
Pb5 0.01881 0.04389 0.02148
Pb6 0.00050 -0.00258 -0.00426
Pb7 -0.00054 -0.00222 0.00115
Pb8 -0.00118 -0.01167 0.00549
Pb9 0.00036 -0.00345 -0.00016
Pb10 0.00142 0.03261 0.02929
Pb11 -0.03008 0.04742 0.01623
Pb12 0.00118 0.00554 0.00395

O31 moved by 0.00016 -0.01500 -0.00016; energy -186719.445728
Li1 0.00021 0.00478 -0.00392
Li2 -0.00010 0.00163 0.00055
Li3 -0.00029 0.00038 -0.00010
Li4 -0.00018 -0.00210 -0.00274
Li5 0.00051 -0.00297 -0.00253
Li6 0.00019 0.00607 0.00285
Li7 -0.00049 0.00080 0.00307
Li8 -0.00007 -0.00864 -0.00510
O1 0.00104 -0.00251 -0.00453
O2 0.00078 -0.00359 -0.00044
O3 0.00974 -0.00979 0.00025
O4 -0.00008 -0.00590 -0.00053
O5 -0.00061 0.00034 -0.00165
O6 -0.00031 -0.00406 0.00077
O7 -0.00112 0.00146 -0.00122
O8 0.00083 -0.00161 0.00234
O9 -0.00159 0.00267 0.00088
O10 -0.00104 0.00272 0.00573
O11 0.00594 0.00686 -0.00388
O12 -0.00847 -0.00918 0.00697
O13 0.00023 0.00835 0.00570
O14 0.00029 -0.00115 0.00279
O15 -0.00309 0.00556 -0.00137
O16 0.00095 -0.00012 0.00274
O17 -0.00071 0.00062 -0.00298
O18 -0.00085 0.00105 -0.00051
O19 -0.00104 -0.00304 -0.00038
O20 -0.00070 -0.00242 0.00078
O21 -0.01029 -0.00787 -0.00169
O22 -0.00023 -0.00528 -0.00080
O23 0.00136 -0.02567 -0.01424
O24 -0.00026 -0.00334 0.00041
O25 0.00269 -0.00149 -0.00003
O26 -0.00352 0.00226 -0.00015
O27 0.00196 -0.00232 -0.00076
O28 0.00140 -0.00019 0.00108
O29 -0.00613 0.00762 -0.00363
O30 0.00605 -0.00762 0.00970
O31 -0.01078 0.16171 0.08756
O32 -0.00056 -0.01135 0.00586
O33 0.00294 0.00629 -0.00132
O34 0.00064 0.00121 0.00116
O35 -0.00062 -0.00060 -0.00150
O36 0.00012 -0.00041 0.00029
Xe1 0.00007 -0.00007 0.00031
Xe2 0.00032 -0.00004 -0.00169
Xe3 -0.00021 0.00071 0.00013
Xe4 0.00042 0.00035 0.00019
Pb1 0.00080 0.00979 -0.00393
Pb2 -0.00448 0.01090 -0.00648
Pb3 0.00003 0.00342 0.00132
Pb4 -0.00324 -0.00727 -0.00039
Pb5 -0.01741 -0.04568 -0.02054
Pb6 0.00062 0.00104 0.00116
Pb7 -0.00033 -0.00043 -0.00091
Pb8 0.00522 0.01065 -0.00560
Pb9 -0.00081 0.00243 0.00055
Pb10 0.00249 -0.03251 -0.02897
Pb11 0.02945 -0.04710 -0.01661
Pb12 0.00231 -0.00540 -0.00407

O31 moved by -0.00046 -0.00163 0.01490; energy -186719.445961
Li1 0.00003 0.00041 0.00293
Li2 -0.00019 -0.00157 0.00112
Li3 -0.00048 0.00027 0.00080
Li4 -0.00018 0.00296 0.00402
Li5 0.00132 0.00347 -0.00008
Li6 0.00012 -0.00177 -0.00034
Li7 -0.00128 -0.00176 0.00001
Li8 -0.00073 0.00357 0.00367
O1 -0.00083 0.00470 0.00202
O2 0.00092 -0.00059 -0.00235
O3 -0.00397 0.00550 -0.00465
O4 0.00023 0.00210 -0.00144
O5 -0.00003 0.00283 -0.00386
O6 0.00101 0.00109 -0.00054
O7 -0.00105 0.00116 -0.00107
O8 0.00076 -0.00133 0.00207
O9 -0.00181 0.00276 0.00082
O10 -0.00087 -0.00044 -0.00012
O11 -0.01161 0.00527 0.00985
O12 -0.00021 -0.00023 -0.00598
O13 -0.00028 -0.00640 -0.01223
O14 0.00019 -0.00182 -0.00447
O15 0.01289 0.00131 0.01098
O16 -0.00023 -0.00055 0.00146
O17 0.00052 0.00110 -0.00160
O18 -0.00121 0.00070 -0.00180
O19 -0.00019 0.00114 0.00108
O20 -0.00046 0.00156 -0.00177
O21 0.00439 0.00521 -0.00498
O22 0.00037 0.00076 -0.00433
O23 -0.00078 0.01725 -0.00004
O24 -0.00146 0.00173 -0.00114
O25 -0.00114 0.00087 -0.00035
O26 0.00051 -0.00014 -0.00003
O27 0.00211 -0.00275 -0.00059
O28 0.00067 0.00048 -0.00213
O29 0.01330 -0.00092 0.01120
O30 0.00135 -0.00237 -0.00433
O31 0.00112 -0.07093 -0.13956
O32 -0.00036 -0.00786 -0.00230
O33 -0.01549 0.00053 0.01114
O34 0.00059 0.00096 0.00107
O35 -0.00045 -0.00045 -0.00143
O36 0.00030 -0.00007 0.00153
Xe1 0.00004 -0.00016 0.00028
Xe2 0.00028 0.00003 -0.00183
Xe3 -0.00018 0.00079 0.00003
Xe4 0.00041 0.00038 0.00019
Pb1 -0.00099 -0.00286 0.00518
Pb2 -0.00389 -0.00175 0.00866
Pb3 -0.00028 -0.00333 0.00266
Pb4 0.00012 -0.00228 0.00889
Pb5 0.00314 0.00756 0.02580
Pb6 0.00035 -0.00594 -0.00389
Pb7 -0.00045 -0.00165 0.00051
Pb8 0.00424 -0.00227 0.00904
Pb9 0.00045 -0.00300 0.00019
Pb10 0.00152 0.03202 0.05912
Pb11 -0.00438 0.00822 0.02513
Pb12 0.00219 0.00647 -0.00239

O31 moved by 0.00046 0.00163 -0.01490; energy -186719.445969
Li1 0.00015 0.00028 -0.00416
Li2 -0.00017 0.00133 -0.00093
Li3 0.00008 -0.00006 0.00007
Li4 0.00018 -0.00195 -0.00356
Li5 -0.00169 -0.00450 0.00088
Li6 0.00033 0.00325 0.00145
Li7 -0.00021 0.00180 0.00320
Li8 0.00023 -0.00368 -0.00499
O1 0.00142 -0.00468 -0.00396
O2 0.00046 -0.00247 -0.00031
O3 0.00375 -0.00632 0.00684
O4 -0.00006 -0.00024 0.00326
O5 -0.00041 -0.00034 0.00406
O6 -0.00069 -0.00169 0.00119
O7 -0.00116 0.00161 -0.00132
O8 0.00087 -0.00177 0.00248
O9 -0.00147 0.00231 0.00084
O10 -0.00040 0.00218 0.00246
O11 0.01219 -0.00084 -0.00993
O12 -0.00021 -0.00023 0.00556
O13 -0.00015 0.00497 0.00984
O14 0.00011 0.00101 0.00310
O15 -0.01445 -0.00245 -0.01070
O16 0.00167 0.00021 0.00362
O17 -0.00148 0.00032 -0.00383
O18 -0.00065 0.00128 0.00027
O19 -0.00098 -0.00304 0.00030
O20 -0.00022 -0.00023 0.00064
O21 -0.00432 -0.00500 0.00500
O22 -0.00056 -0.00149 0.00320
O23 0.00098 -0.01639 -0.00020
O24 0.00028 -0.00111 0.00070
O25 0.00355 -0.00199 -0.00013
O26 -0.00433 0.00276 -0.00013
O27 0.00180 -0.00200 -0.00076
O28 0.00113 0.00047 0.00006
O29 -0.01396 0.00225 -0.01088
O30 -0.00224 0.00107 0.00647
O31 -0.00126 0.06565 0.13753
O32 -0.00033 0.00826 0.00211
O33 0.01812 -0.00185 -0.01238
O34 0.00110 0.00155 0.00149
O35 -0.00101 -0.00091 -0.00186
O36 -0.00004 -0.00066 -0.00043
Xe1 0.00007 -0.00007 0.00034
Xe2 0.00042 -0.00011 -0.00162
Xe3 -0.00022 0.00068 0.00042
Xe4 0.00042 0.00036 0.00016
Pb1 0.00162 0.00052 -0.00194
Pb2 0.00107 0.00163 -0.00946
Pb3 -0.00031 0.00075 -0.00169
Pb4 -0.00340 0.00355 -0.00956
Pb5 0.00024 -0.00790 -0.02359
Pb6 0.00078 0.00448 0.00079
Pb7 -0.00043 -0.00101 -0.00030
Pb8 -0.00018 0.00131 -0.00919
Pb9 -0.00088 0.00196 0.00023
Pb10 0.00245 -0.03017 -0.05847
Pb11 0.00109 -0.00643 -0.02462
Pb12 0.00130 -0.00622 0.00227

O32 moved by 0.01499 -0.00002 0.00039; energy -186719.445404
Li1 -0.00006 0.00061 -0.00063
Li2 -0.00465 -0.00016 -0.00027
Li3 -0.00020 0.00019 0.00063
Li4 -0.00340 0.00016 0.00021
Li5 -0.00024 -0.00095 0.00035
Li6 0.00494 0.00072 0.00048
Li7 -0.00069 0.00008 0.00235
Li8 0.00863 -0.00081 0.00028
O1 0.00194 -0.00017 -0.00162
O2 0.00045 -0.00189 -0.00150
O3 0.00770 0.00911 -0.01693
O4 0.00086 -0.00031 0.00028
O5 0.00218 0.00139 0.00026
O6 0.01107 -0.01092 0.00954
O7 -0.00110 0.00136 -0.00119
O8 0.00081 -0.00153 0.00226
O9 -0.00201 0.00315 0.00095
O10 -0.00047 0.00091 0.00100
O11 0.00012 0.00436 -0.00165
O12 -0.00044 -0.00054 -0.00014
O13 0.00178 -0.00037 -0.00097
O14 0.02937 -0.00101 0.00087
O15 0.00135 0.00404 0.00134
O16 0.00050 -0.00030 0.00223
O17 -0.00021 0.00082 -0.00243
O18 -0.00097 0.00099 -0.00087
O19 -0.00228 -0.00091 0.00037
O20 -0.00064 0.00120 -0.00081
O21 0.00822 -0.01009 0.01863
O22 -0.00967 -0.00200 -0.00211
O23 -0.00135 0.00044 -0.00019
O24 0.01149 0.01216 -0.01016
O25 0.00075 -0.00029 -0.00026
O26 -0.00140 0.00103 -0.00008
O27 0.00236 -0.00294 -0.00084
O28 0.00072 0.00019 -0.00135
O29 -0.00112 -0.00276 0.00154
O30 -0.00051 -0.00083 0.00068
O31 -0.00368 -0.00055 -0.00014
O32 -0.20447 -0.00175 -0.00778
O33 0.00337 -0.00567 -0.00137
O34 0.00061 0.00107 0.00112
O35 -0.00057 -0.00052 -0.00149
O36 0.00014 -0.00034 0.00064
Xe1 0.00003 -0.00012 0.00030
Xe2 0.00032 -0.00007 -0.00169
Xe3 -0.00030 0.00078 0.00016
Xe4 0.00040 0.00036 0.00020
Pb1 -0.00003 -0.00078 0.00196
Pb2 0.07341 -0.04237 -0.03114
Pb3 0.00022 -0.00056 0.00174
Pb4 -0.01559 0.00027 -0.00075
Pb5 0.00187 -0.00113 0.00232
Pb6 -0.00164 -0.00076 -0.00156
Pb7 -0.01433 -0.00073 -0.00087
Pb8 0.07969 0.04671 0.04036
Pb9 -0.00040 -0.00062 -0.00003
Pb10 0.01651 -0.00059 -0.00148
Pb11 -0.00138 0.00206 -0.00106
Pb12 0.00196 0.00116 0.00016

O32 moved by -0.01499 0.00002 -0.00039; energy -186719.445414
Li1 0.00024 0.00013 -0.00062
Li2 0.00429 -0.00008 0.00046
Li3 -0.00020 0.00002 0.00022
Li4 0.00341 0.00089 0.00026
Li5 -0.00015 -0.00012 0.00045
Li6 -0.00449 0.00082 0.00063
Li7 -0.00079 -0.00004 0.00087
Li8 -0.00921 0.00045 -0.00023
O1 -0.00134 0.00015 -0.00032
O2 0.00091 -0.00118 -0.00116
O3 -0.00783 -0.01015 0.01947
O4 -0.00069 0.00190 0.00139
O5 -0.00264 0.00108 -0.00012
O6 -0.01074 0.01055 -0.00906
O7 -0.00111 0.00141 -0.00120
O8 0.00082 -0.00158 0.00231
O9 -0.00129 0.00195 0.00073
O10 -0.00081 0.00085 0.00139
O11 0.00078 0.00004 0.00130
O12 -0.00001 0.00002 -0.00022
O13 -0.00220 -0.00105 -0.00138
O14 -0.02908 0.00020 -0.00234
O15 -0.00267 -0.00524 -0.00085
O16 0.00094 -0.00003 0.00285
O17 -0.00073 0.00061 -0.00298
O18 -0.00088 0.00101 -0.00063
O19 0.00109 -0.00087 0.00113
O20 -0.00005 0.00011 -0.00031
O21 -0.00824 0.01004 -0.01823
O22 0.00952 0.00114 0.00085
O23 0.00151 0.00054 -0.00015
O24 -0.01269 -0.01129 0.00954
O25 0.00166 -0.00083 -0.00021
O26 -0.00243 0.00160 -0.00007
O27 0.00157 -0.00184 -0.00052
O28 0.00108 0.00075 -0.00071
O29 0.00016 0.00411 -0.00148
O30 -0.00037 -0.00052 0.00154
O31 0.00358 -0.00057 0.00022
O32 0.20418 -0.00651 0.00057
O33 -0.00100 0.00427 0.00029
O34 0.00106 0.00143 0.00143
O35 -0.00086 -0.00083 -0.00179
O36 0.00011 -0.00038 0.00045
Xe1 0.00008 -0.00010 0.00033
Xe2 0.00038 -0.00001 -0.00176
Xe3 -0.00011 0.00069 0.00034
Xe4 0.00043 0.00038 0.00015
Pb1 0.00066 -0.00149 0.00123
Pb2 -0.08211 0.04658 0.03355
Pb3 -0.00082 -0.00202 -0.00067
Pb4 0.01228 0.00105 -0.00007
Pb5 0.00161 0.00076 -0.00030
Pb6 0.00274 -0.00072 -0.00151
Pb7 0.01345 -0.00197 0.00115
Pb8 -0.07017 -0.04343 -0.03690
Pb9 -0.00004 -0.00041 0.00043
Pb10 -0.01264 -0.00088 -0.00080
Pb11 -0.00168 -0.00045 0.00138
Pb12 0.00153 -0.00097 -0.00029

O32 moved by -0.00016 0.01500 0.00016; energy -186719.445689
Li1 0.00001 -0.00272 -0.00013
Li2 -0.00015 -0.00247 -0.00229
Li3 -0.00004 -0.00006 0.00034
Li4 -0.00033 0.00076 0.00057
Li5 -0.00020 -0.00103 0.00088
Li6 0.00030 -0.00410 0.00080
Li7 -0.00057 0.00026 0.00185
Li8 -0.00093 0.03164 0.00578
O1 0.00044 -0.00089 -0.00216
O2 0.00038 -0.00151 -0.00050
O3 0.00228 -0.00521 -0.00217
O4 -0.00065 0.00171 0.00249
O5 -0.00031 0.00543 -0.00039
O6 -0.00956 0.00456 -0.00462
O7 -0.00109 0.00135 -0.00116
O8 0.00080 -0.00151 0.00222
O9 -0.00186 0.00286 0.00091
O10 -0.00067 0.00119 0.00071
O11 0.00098 0.00183 -0.00123
O12 0.00035 0.00270 -0.00142
O13 -0.00017 -0.00085 -0.00312
O14 -0.00004 -0.00674 0.00136
O15 0.00369 0.00535 0.00177
O16 0.00057 -0.00026 0.00232
O17 -0.00029 0.00078 -0.00249
O18 -0.00094 0.00098 -0.00086
O19 -0.00064 -0.00260 0.00069
O20 0.00100 0.00043 0.00116
O21 -0.00246 -0.00338 -0.00367
O22 -0.00250 0.00884 0.01920
O23 0.00016 0.00487 0.00047
O24 0.01060 0.00563 -0.00543
O25 0.00109 -0.00048 -0.00023
O26 -0.00179 0.00123 -0.00007
O27 0.00223 -0.00265 -0.00073
O28 0.00074 0.00207 -0.00008
O29 -0.00092 0.00092 -0.00121
O30 -0.00093 0.00195 -0.00027
O31 -0.00024 0.01096 -0.00674
O32 0.00616 -0.16590 -0.07908
O33 -0.00400 0.00577 0.00077
O34 0.00059 0.00108 0.00111
O35 -0.00053 -0.00052 -0.00145
O36 0.00016 -0.00032 0.00066
Xe1 0.00005 -0.00018 0.00026
Xe2 0.00029 -0.00003 -0.00176
Xe3 -0.00027 0.00051 0.00033
Xe4 0.00040 0.00038 0.00018
Pb1 0.00017 -0.00392 0.00209
Pb2 -0.05972 0.05524 0.03044
Pb3 0.00045 0.00063 -0.00839
Pb4 -0.00180 0.00133 0.00191
Pb5 -0.00108 -0.00760 0.00309
Pb6 0.00081 -0.00323 -0.00344
Pb7 -0.00069 0.00621 0.00279
Pb8 0.05654 0.05387 0.03419
Pb9 -0.00050 0.00085 -0.00012
Pb10 0.00191 0.00127 0.01027
Pb11 0.00149 -0.00622 0.00279
Pb12 0.00120 -0.00105 0.00084

O32 moved by 0.00016 -0.01500 -0.00016; energy -186719.445668
Li1 0.00017 0.00343 -0.00111
Li2 -0.00021 0.00224 0.00249
Li3 -0.00036 0.00027 0.00051
Li4 0.00034 0.00022 -0.00010
Li5 -0.00019 -0.00005 -0.00009
Li6 0.00015 0.00557 0.00035
Li7 -0.00091 -0.00021 0.00138
Li8 0.00044 -0.03595 -0.00692
O1 0.00017 0.00085 0.00016
O2 0.00097 -0.00156 -0.00213
O3 -0.00237 0.00439 0.00434
O4 0.00083 0.00003 -0.00073
O5 -0.00015 -0.00297 0.00053
O6 0.00972 -0.00510 0.00516
O7 -0.00113 0.00141 -0.00122
O8 0.00083 -0.00160 0.00234
O9 -0.00143 0.00225 0.00077
O10 -0.00061 0.00057 0.00168
O11 -0.00011 0.00262 0.00087
O12 -0.00083 -0.00322 0.00106
O13 -0.00025 -0.00050 0.00081
O14 0.00035 0.00594 -0.00271
O15 -0.00508 -0.00654 -0.00128
O16 0.00088 -0.00007 0.00276
O17 -0.00065 0.00064 -0.00292
O18 -0.00091 0.00102 -0.00064
O19 -0.00054 0.00077 0.00078
O20 -0.00165 0.00087 -0.00226
O21 0.00239 0.00361 0.00368
O22 0.00226 -0.00942 -0.01987
O23 0.00000 -0.00392 -0.00083
O24 -0.01160 -0.00495 0.00490
O25 0.00133 -0.00065 -0.00024
O26 -0.00204 0.00139 -0.00008
O27 0.00170 -0.00213 -0.00063
O28 0.00107 -0.00111 -0.00196
O29 -0.00003 0.00050 0.00124
O30 0.00007 -0.00330 0.00251
O31 0.00014 -0.01235 0.00700
O32 -0.00669 0.16922 0.07750
O33 0.00644 -0.00717 -0.00185
O34 0.00108 0.00142 0.00143
O35 -0.00091 -0.00082 -0.00183
O36 0.00010 -0.00040 0.00044
Xe1 0.00006 -0.00005 0.00037
Xe2 0.00041 -0.00005 -0.00169
Xe3 -0.00014 0.00097 0.00015
Xe4 0.00043 0.00036 0.00017
Pb1 0.00047 0.00165 0.00109
Pb2 0.05450 -0.05497 -0.03014
Pb3 -0.00104 -0.00314 0.00929
Pb4 -0.00151 -0.00012 -0.00269
Pb5 0.00464 0.00727 -0.00106
Pb6 0.00029 0.00176 0.00038
Pb7 -0.00018 -0.00881 -0.00260
Pb8 -0.05035 -0.05453 -0.03317
Pb9 0.00006 -0.00184 0.00052
Pb10 0.00194 -0.00284 -0.01264
Pb11 -0.00463 0.00787 -0.00247
Pb12 0.00229 0.00121 -0.00096

O32 moved by -0.00046 -0.00163 0.01490; energy -186719.446320
Li1 0.00006 -0.00122 0.00027
Li2 -0.00025 0.00033 0.00154
Li3 -0.00031 0.00006 0.00053
Li4 -0.00019 -0.00044 0.00216
Li5 -0.00014 -0.00002 0.00058
Li6 0.00024 0.00395 0.00198
Li7 -0.00088 0.00019 0.00105
Li8 -0.00035 0.00142 0.00587
O1 -0.00006 0.00077 0.00164
O2 0.00057 -0.00056 -0.00138
O3 -0.00999 -0.00435 0.00901
O4 -0.00051 0.00042 -0.00179
O5 -0.00015 0.00111 -0.00218
O6 0.00458 -0.00541 -0.00325
O7 -0.00101 0.00099 -0.00084
O8 0.00073 -0.00110 0.00191
O9 -0.00230 0.00357 0.00105
O10 -0.00083 0.00117 0.00121
O11 0.00046 0.00071 0.00040
O12 -0.00066 -0.00009 -0.00110
O13 -0.00039 -0.00347 -0.00479
O14 0.00050 -0.00092 -0.00554
O15 0.00039 0.00276 -0.00221
O16 -0.00027 -0.00061 0.00135
O17 0.00063 0.00112 -0.00147
O18 -0.00115 0.00075 -0.00165
O19 -0.00052 -0.00014 0.00212
O20 0.00069 0.00141 -0.00017
O21 0.00854 -0.00400 0.00737
O22 -0.00139 0.01158 0.00626
O23 0.00018 -0.00033 -0.00236
O24 -0.00522 -0.00520 -0.00424
O25 -0.00048 0.00045 -0.00022
O26 -0.00017 0.00029 -0.00006
O27 0.00269 -0.00338 -0.00083
O28 0.00073 0.00184 -0.00043
O29 -0.00038 -0.00211 0.00117
O30 -0.00006 -0.00054 0.00018
O31 0.00011 -0.00786 -0.00207
O32 0.00378 -0.05929 -0.08947
O33 0.00017 0.00264 -0.00355
O34 0.00011 0.00070 0.00078
O35 -0.00010 -0.00018 -0.00110
O36 0.00030 -0.00008 0.00141
Xe1 0.00005 -0.00008 0.00026
Xe2 0.00037 0.00000 -0.00178
Xe3 -0.00049 0.00027 0.00393
Xe4 0.00042 0.00038 0.00019
Pb1 -0.00024 -0.00164 0.00402
Pb2 -0.04030 0.02590 0.03861
Pb3 0.00017 -0.00319 -0.00447
Pb4 -0.00132 0.00776 -0.00219
Pb5 0.00295 0.00080 0.00663
Pb6 0.00051 -0.00133 -0.00097
Pb7 -0.00046 -0.00022 -0.00018
Pb8 0.03999 0.02616 0.04198
Pb9 0.00006 -0.00177 -0.00088
Pb10 0.00170 0.00727 -0.00910
Pb11 -0.00299 0.00193 0.00562
Pb12 0.00185 0.00079 -0.00074

O32 moved by 0.00046 0.00163 -0.01490; energy -186719.446323
Li1 0.00012 0.00192 -0.00150
Li2 -0.00012 -0.00055 -0.00131
Li3 -0.00009 0.00015 0.00033
Li4 0.00018 0.00142 -0.00168
Li5 -0.00026 -0.00106 0.00022
Li6 0.00021 -0.00244 -0.00085
Li7 -0.00060 -0.00014 0.00217
Li8 -0.00021 -0.00200 -0.00582
O1 0.00066 -0.00080 -0.00359
O2 0.00079 -0.00250 -0.00127
O3 0.00959 0.00339 -0.00659
O4 0.00068 0.00134 0.00355
O5 -0.00031 0.00135 0.00230
O6 -0.00426 0.00484 0.00391
O7 -0.00120 0.00178 -0.00154
O8 0.00091 -0.00201 0.00265
O9 -0.00100 0.00154 0.00063
O10 -0.00044 0.00059 0.00118
O11 0.00042 0.00370 -0.00075
O12 0.00020 -0.00041 0.00072
O13 -0.00004 0.00206 0.00242
O14 -0.00019 0.00010 0.00417
O15 -0.00172 -0.00390 0.00273
O16 0.00171 0.00027 0.00373
O17 -0.00155 0.00030 -0.00393
O18 -0.00071 0.00125 0.00014
O19 -0.00066 -0.00167 -0.00063
O20 -0.00136 -0.00010 -0.00095
O21 -0.00836 0.00407 -0.00714
O22 0.00117 -0.01202 -0.00724
O23 -0.00002 0.00130 0.00199
O24 0.00404 0.00585 0.00383
O25 0.00288 -0.00158 -0.00025
O26 -0.00365 0.00233 -0.00009
O27 0.00124 -0.00140 -0.00053
O28 0.00107 -0.00088 -0.00161
O29 -0.00057 0.00348 -0.00113
O30 -0.00081 -0.00080 0.00203
O31 -0.00021 0.00665 0.00215
O32 -0.00454 0.05822 0.08972
O33 0.00220 -0.00397 0.00249
O34 0.00156 0.00181 0.00178
O35 -0.00133 -0.00116 -0.00217
O36 -0.00004 -0.00064 -0.00030
Xe1 0.00005 -0.00015 0.00037
Xe2 0.00033 -0.00008 -0.00167
Xe3 0.00009 0.00120 -0.00365
Xe4 0.00041 0.00036 0.00016
Pb1 0.00087 -0.00065 -0.00082
Pb2 0.03680 -0.02548 -0.03984
Pb3 -0.00075 0.00064 0.00541
Pb4 -0.00199 -0.00640 0.00138
Pb5 0.00055 -0.00117 -0.00456
Pb6 0.00059 -0.00015 -0.00211
Pb7 -0.00041 -0.00247 0.00036
Pb8 -0.03512 -0.02652 -0.04246
Pb9 -0.00050 0.00075 0.00128
Pb10 0.00216 -0.00863 0.00667
Pb11 -0.00010 -0.00033 -0.00525
Pb12 0.00164 -0.00062 0.00063

O33 moved by 0.01499 -0.00002 0.00039; energy -186719.445882
Li1 0.00018 -0.00007 0.00060
Li2 -0.00006 0.00107 -0.00032
Li3 -0.00012 0.00007 0.00044
Li4 0.01850 0.00480 0.00522
Li5 -0.00039 -0.00080 0.00053
Li6 0.00045 -0.00022 -0.00071
Li7 -0.00069 0.00011 0.00178
Li8 0.01089 -0.00258 -0.00223
O1 0.00045 -0.00049 -0.00167
O2 0.00063 -0.00165 -0.00146
O3 0.00195 -0.00080 0.00094
O4 0.00008 0.00113 0.00184
O5 0.00240 -0.01286 0.00830
O6 0.00164 -0.00086 0.00150
O7 -0.00112 0.00143 -0.00120
O8 0.00082 -0.00159 0.00232
O9 -0.00148 0.00229 0.00080
O10 -0.00045 0.00070 0.00082
O11 0.00264 0.00229 -0.00119
O12 0.00204 0.00063 -0.00065
O13 0.00117 0.00071 0.01113
O14 0.00074 0.00337 0.00092
O15 0.02764 -0.00251 0.00587
O16 0.00102 -0.00004 0.00288
O17 -0.00078 0.00059 -0.00303
O18 -0.00083 0.00111 -0.00036
O19 -0.00066 -0.00092 0.00067
O20 -0.00050 0.00056 -0.00069
O21 -0.00161 -0.00018 -0.00053
O22 -0.00011 -0.00057 -0.00156
O23 0.00728 0.00811 -0.00289
O24 -0.00181 -0.00025 0.00064
O25 0.00196 -0.00101 -0.00023
O26 -0.00268 0.00175 -0.00007
O27 0.00179 -0.00212 -0.00065
O28 0.00089 0.00022 -0.00112
O29 -0.00248 0.00109 -0.00068
O30 -0.00146 -0.00110 0.00199
O31 0.01418 -0.00207 -0.01614
O32 0.00186 -0.00492 -0.00169
O33 -0.14361 0.04213 0.03306
O34 0.00100 0.00137 0.00138
O35 -0.00086 -0.00077 -0.00176
O36 0.00006 -0.00048 0.00021
Xe1 0.00009 0.00005 0.00018
Xe2 0.00085 -0.00060 -0.00204
Xe3 -0.00023 0.00083 -0.00004
Xe4 0.00044 0.00036 0.00017
Pb1 0.00006 -0.00119 0.00122
Pb2 -0.00454 0.00044 -0.00133
Pb3 -0.00034 -0.00083 0.00119
Pb4 -0.00165 -0.00159 -0.00232
Pb5 -0.01503 0.00076 -0.00612
Pb6 0.05086 -0.03253 -0.04213
Pb7 -0.00039 -0.00146 -0.00015
Pb8 0.00496 0.00137 -0.00040
Pb9 -0.00031 -0.00030 0.00049
Pb10 0.00293 0.00314 0.00476
Pb11 0.02024 -0.00492 0.00319
Pb12 0.00149 -0.00020 0.00037

O33 moved by -0.01499 0.00002 -0.00039; energy -186719.445853
Li1 0.00000 0.00077 -0.00183
Li2 -0.00030 -0.00133 0.00053
Li3 -0.00028 0.00014 0.00041
Li4 -0.01714 -0.00289 -0.00399
Li5 -0.00001 -0.00028 0.00028
Li6 0.00000 0.00171 0.00183
Li7 -0.00080 -0.00006 0.00144
Li8 -0.01339 0.00284 0.00256
O1 0.00016 0.00046 -0.00030
O2 0.00073 -0.00142 -0.00120
O3 -0.00213 -0.00010 0.00131
O4 0.00009 0.00070 -0.00003
O5 -0.00301 0.01512 -0.00806
O6 -0.00133 0.00027 -0.00084
O7 -0.00109 0.00134 -0.00118
O8 0.00081 -0.00151 0.00224
O9 -0.00182 0.00282 0.00088
O10 -0.00081 0.00106 0.00156
O11 -0.00177 0.00213 0.00084
O12 -0.00249 -0.00111 0.00025
O13 -0.00174 -0.00211 -0.01343
O14 -0.00046 -0.00418 -0.00226
O15 -0.02861 0.00127 -0.00540
O16 0.00043 -0.00029 0.00221
O17 -0.00016 0.00084 -0.00238
O18 -0.00102 0.00089 -0.00113
O19 -0.00052 -0.00090 0.00081
O20 -0.00018 0.00074 -0.00042
O21 0.00161 0.00032 0.00061
O22 -0.00009 -0.00017 0.00042
O23 -0.00705 -0.00721 0.00257
O24 0.00064 0.00087 -0.00107
O25 0.00045 -0.00011 -0.00024
O26 -0.00115 0.00088 -0.00008
O27 0.00215 -0.00266 -0.00071
O28 0.00091 0.00072 -0.00094
O29 0.00154 0.00030 0.00071
O30 0.00060 -0.00026 0.00025
O31 -0.01433 0.00088 0.01651
O32 -0.00254 0.00537 0.00151
O33 0.14452 -0.04363 -0.03274
O34 0.00068 0.00113 0.00117
O35 -0.00058 -0.00057 -0.00152
O36 0.00020 -0.00025 0.00089
Xe1 0.00002 -0.00028 0.00045
Xe2 -0.00015 0.00052 -0.00140
Xe3 -0.00017 0.00064 0.00050
Xe4 0.00039 0.00038 0.00018
Pb1 0.00054 -0.00110 0.00197
Pb2 0.00173 -0.00056 0.00050
Pb3 -0.00024 -0.00172 -0.00022
Pb4 -0.00166 0.00292 0.00158
Pb5 0.01860 -0.00103 0.00803
Pb6 -0.04780 0.02924 0.03659
Pb7 -0.00049 -0.00119 0.00035
Pb8 -0.00092 -0.00231 0.00023
Pb9 -0.00013 -0.00071 -0.00008
Pb10 0.00092 -0.00458 -0.00712
Pb11 -0.02338 0.00688 -0.00326
Pb12 0.00200 0.00037 -0.00048

O33 moved by -0.00016 0.01500 0.00016; energy -186719.445938
Li1 0.00040 -0.00100 0.00110
Li2 -0.00068 -0.00373 0.00007
Li3 -0.00019 -0.00002 0.00046
Li4 0.00050 0.01045 0.00047
Li5 -0.00014 -0.00023 0.00086
Li6 0.00045 -0.00230 -0.00030
Li7 -0.00078 0.00022 0.00153
Li8 0.00042 0.00818 -0.00028
O1 0.00031 -0.00001 -0.00042
O2 0.00073 -0.00116 -0.00133
O3 -0.00033 -0.00291 0.00372
O4 0.00011 0.00379 0.00259
O5 -0.01899 0.01660 -0.00287
O6 0.00072 0.00507 -0.00013
O7 -0.00114 0.00149 -0.00130
O8 0.00085 -0.00168 0.00240
O9 -0.00157 0.00239 0.00080
O10 -0.00031 0.00075 0.00032
O11 0.00034 0.00152 -0.00024
O12 0.00116 0.00144 -0.00394
O13 0.00032 -0.00801 -0.00197
O14 0.00661 0.00969 0.00279
O15 -0.00059 -0.00971 -0.00250
O16 0.00085 -0.00010 0.00273
O17 -0.00061 0.00067 -0.00286
O18 -0.00091 0.00101 -0.00072
O19 -0.00070 -0.00071 0.00129
O20 -0.00032 0.00097 -0.00024
O21 -0.00019 -0.00067 0.00340
O22 -0.00038 0.00162 0.00111
O23 0.00752 0.00477 -0.00426
O24 -0.00093 0.00358 -0.00013
O25 0.00107 -0.00047 -0.00029
O26 -0.00176 0.00123 -0.00006
O27 0.00188 -0.00226 -0.00063
O28 0.00071 0.00100 -0.00132
O29 -0.00027 -0.00015 -0.00015
O30 -0.00048 -0.00079 0.00015
O31 -0.00292 -0.00754 0.00067
O32 -0.00547 0.00666 0.00377
O33 0.04468 -0.13248 0.01158
O34 0.00101 0.00138 0.00140
O35 -0.00084 -0.00078 -0.00176
O36 0.00012 -0.00037 0.00055
Xe1 -0.00002 -0.00037 0.00068
Xe2 0.00004 0.00014 -0.00182
Xe3 -0.00013 0.00082 0.00059
Xe4 0.00039 0.00039 0.00012
Pb1 -0.00110 -0.00427 0.00242
Pb2 -0.00154 -0.00438 -0.00536
Pb3 0.00002 -0.00218 -0.00046
Pb4 -0.00250 0.00375 -0.00061
Pb5 0.00296 0.00913 0.00761
Pb6 -0.03515 0.04408 0.03002
Pb7 -0.00122 -0.00539 0.00159
Pb8 0.00235 -0.00956 -0.00575
Pb9 -0.00028 -0.00075 0.00000
Pb10 0.00305 0.00234 -0.00204
Pb11 0.00139 0.05857 -0.04349
Pb12 0.00151 0.00029 0.00047

O33 moved by 0.00016 -0.01500 -0.00016; energy -186719.445948
Li1 -0.00023 0.00171 -0.00235
Li2 0.00033 0.00350 0.00013
Li3 -0.00021 0.00023 0.00039
Li4 0.00004 -0.00919 0.00025
Li5 -0.00026 -0.00086 -0.00005
Li6 0.00000 0.00380 0.00145
Li7 -0.00071 -0.00017 0.00170
Li8 -0.00138 -0.00872 0.00032
O1 0.00029 -0.00003 -0.00155
O2 0.00063 -0.00191 -0.00132
O3 0.00017 0.00199 -0.00144
O4 0.00006 -0.00196 -0.00076
O5 0.01918 -0.01461 0.00314
O6 -0.00040 -0.00566 0.00075
O7 -0.00108 0.00128 -0.00108
O8 0.00079 -0.00143 0.00216
O9 -0.00172 0.00272 0.00088
O10 -0.00097 0.00102 0.00207
O11 0.00054 0.00290 -0.00013
O12 -0.00163 -0.00194 0.00361
O13 -0.00078 0.00664 -0.00052
O14 -0.00620 -0.01042 -0.00409
O15 -0.00085 0.00859 0.00297
O16 0.00060 -0.00024 0.00235
O17 -0.00033 0.00076 -0.00254
O18 -0.00094 0.00099 -0.00079
O19 -0.00049 -0.00111 0.00020
O20 -0.00036 0.00034 -0.00087
O21 0.00018 0.00080 -0.00329
O22 0.00018 -0.00236 -0.00222
O23 -0.00753 -0.00388 0.00394
O24 -0.00025 -0.00297 -0.00031
O25 0.00134 -0.00065 -0.00018
O26 -0.00206 0.00140 -0.00010
O27 0.00205 -0.00253 -0.00072
O28 0.00109 -0.00005 -0.00073
O29 -0.00068 0.00154 0.00017
O30 -0.00040 -0.00048 0.00201
O31 0.00286 0.00634 -0.00064
O32 0.00472 -0.00622 -0.00394
O33 -0.04394 0.13323 -0.01488
O34 0.00066 0.00112 0.00115
O35 -0.00059 -0.00056 -0.00151
O36 0.00014 -0.00035 0.00055
Xe1 0.00013 0.00015 -0.00005
Xe2 0.00066 -0.00022 -0.00163
Xe3 -0.00027 0.00065 -0.00013
Xe4 0.00044 0.00035 0.00023
Pb1 0.00174 0.00198 0.00074
Pb2 -0.00128 0.00427 0.00449
Pb3 -0.00060 -0.00036 0.00142
Pb4 -0.00083 -0.00238 -0.00016
Pb5 0.00053 -0.00972 -0.00557
Pb6 0.03767 -0.04582 -0.03425
Pb7 0.00034 0.00271 -0.00135
Pb8 0.00171 0.00855 0.00552
Pb9 -0.00017 -0.00026 0.00039
Pb10 0.00082 -0.00374 -0.00033
Pb11 -0.00477 -0.05868 0.04697
Pb12 0.00198 -0.00013 -0.00059

O33 moved by -0.00046 -0.00163 0.01490; energy -186719.445770
Li1 -0.00016 0.00144 -0.00173
Li2 0.00022 0.00088 0.00096
Li3 -0.00052 0.00027 0.00047
Li4 0.00348 0.00094 0.01453
Li5 -0.00033 0.00067 -0.00070
Li6 -0.00030 0.00168 0.00369
Li7 -0.00071 -0.00049 0.00084
Li8 -0.00157 0.00009 0.01238
O1 -0.00025 0.00120 -0.00001
O2 0.00102 -0.00110 -0.00108
O3 -0.00007 0.00405 -0.00027
O4 -0.00015 -0.00008 -0.00106
O5 0.01313 -0.00550 -0.01796
O6 -0.00086 -0.00107 -0.00321
O7 -0.00102 0.00106 -0.00101
O8 0.00073 -0.00122 0.00193
O9 -0.00252 0.00395 0.00107
O10 -0.00136 0.00105 0.00243
O11 0.00090 0.00314 0.00332
O12 -0.00229 -0.00445 0.00193
O13 0.01678 0.00019 0.01422
O14 -0.00050 -0.00053 -0.00652
O15 -0.00861 -0.00135 -0.02171
O16 -0.00069 -0.00081 0.00085
O17 0.00105 0.00131 -0.00103
O18 -0.00132 0.00055 -0.00235
O19 -0.00046 0.00036 0.00145
O20 -0.00020 0.00089 -0.00034
O21 -0.00016 0.00281 0.00020
O22 0.00024 -0.00049 -0.00147
O23 -0.00718 -0.00482 -0.00443
O24 0.00025 0.00035 -0.00347
O25 -0.00166 0.00114 -0.00020
O26 0.00103 -0.00038 -0.00008
O27 0.00292 -0.00379 -0.00086
O28 0.00094 0.00116 -0.00030
O29 -0.00099 -0.00095 0.00306
O30 -0.00053 0.00009 -0.00133
O31 -0.01980 0.00075 0.01186
O32 -0.00059 0.00096 -0.00340
O33 0.03690 0.03059 -0.15284
O34 -0.00012 0.00049 0.00061
O35 0.00011 -0.00001 -0.00090
O36 0.00043 0.00013 0.00203
Xe1 0.00013 -0.00023 0.00019
Xe2 -0.00094 0.00051 -0.00163
Xe3 -0.00020 0.00066 0.00030
Xe4 0.00037 0.00043 0.00014
Pb1 0.00198 0.00067 0.00061
Pb2 -0.00084 -0.00171 0.00512
Pb3 -0.00029 -0.00320 0.00006
Pb4 0.00119 -0.00608 -0.00837
Pb5 0.00477 0.00218 0.01685
Pb6 -0.02523 0.02342 0.06374
Pb7 0.00018 -0.00025 0.00434
Pb8 0.00152 -0.00361 0.00518
Pb9 0.00001 -0.00128 -0.00067
Pb10 -0.00026 -0.00751 -0.00831
Pb11 -0.01021 -0.04091 0.07505
Pb12 0.00260 0.00174 -0.00234

O33 moved by 0.00046 0.00163 -0.01490; energy -186719.445815
Li1 0.00034 -0.00073 0.00050
Li2 -0.00059 -0.00113 -0.00076
Li3 0.00012 -0.00006 0.00038
Li4 -0.00327 0.00018 -0.01398
Li5 -0.00007 -0.00174 0.00150
Li6 0.00075 -0.00017 -0.00256
Li7 -0.00078 0.00054 0.00238
Li8 0.00103 -0.00076 -0.01237
O1 0.00085 -0.00123 -0.00197
O2 0.00035 -0.00196 -0.00158
O3 -0.00009 -0.00487 0.00248
O4 0.00032 0.00191 0.00284
O5 -0.01365 0.00809 0.01792
O6 0.00117 0.00045 0.00388
O7 -0.00120 0.00170 -0.00136
O8 0.00090 -0.00188 0.00262
O9 -0.00078 0.00115 0.00061
O10 0.00009 0.00071 -0.00004
O11 0.00000 0.00129 -0.00364
O12 0.00182 0.00391 -0.00231
O13 -0.01675 -0.00150 -0.01625
O14 0.00075 -0.00037 0.00513
O15 0.00718 0.00028 0.02220
O16 0.00213 0.00047 0.00422
O17 -0.00198 0.00012 -0.00436
O18 -0.00053 0.00144 0.00084
O19 -0.00072 -0.00216 0.00003
O20 -0.00047 0.00043 -0.00079
O21 0.00014 -0.00263 -0.00014
O22 -0.00043 -0.00027 0.00030
O23 0.00725 0.00574 0.00395
O24 -0.00142 0.00026 0.00304
O25 0.00407 -0.00226 -0.00026
O26 -0.00485 0.00300 -0.00007
O27 0.00101 -0.00100 -0.00050
O28 0.00087 -0.00021 -0.00176
O29 0.00002 0.00233 -0.00301
O30 -0.00035 -0.00127 0.00331
O31 0.01926 -0.00190 -0.01152
O32 -0.00006 -0.00062 0.00315
O33 -0.03590 -0.02588 0.14716
O34 0.00179 0.00201 0.00194
O35 -0.00154 -0.00133 -0.00238
O36 -0.00017 -0.00085 -0.00092
Xe1 -0.00002 0.00000 0.00044
Xe2 0.00164 -0.00060 -0.00182
Xe3 -0.00021 0.00082 0.00015
Xe4 0.00046 0.00031 0.00021
Pb1 -0.00134 -0.00296 0.00260
Pb2 -0.00197 0.00161 -0.00586
Pb3 -0.00030 0.00063 0.00093
Pb4 -0.00446 0.00732 0.00752
Pb5 -0.00122 -0.00248 -0.01455
Pb6 0.02837 -0.02643 -0.06814
Pb7 -0.00106 -0.00240 -0.00416
Pb8 0.00253 0.00269 -0.00527
Pb9 -0.00045 0.00026 0.00108
Pb10 0.00409 0.00601 0.00589
Pb11 0.00646 0.03754 -0.06900
Pb12 0.00089 -0.00155 0.00223

O34 moved by 0.01499 -0.00002 0.00039; energy -186719.442698
Li1 -0.00005 0.00047 0.00009
Li2 -0.00018 -0.00003 0.00044
Li3 -0.00063 -0.00004 -0.00093
Li4 0.00000 0.00041 0.00046
Li5 -0.00028 -0.00208 0.00055
Li6 0.00025 0.00086 0.00110
Li7 -0.00397 0.00095 -0.00372
Li8 -0.00031 -0.00046 0.00048
O1 -0.00029 -0.00213 0.00184
O2 -0.00220 -0.00522 0.00035
O3 0.00022 -0.00086 0.00165
O4 0.00016 0.00035 0.00012
O5 -0.00033 0.00147 -0.00121
O6 -0.00009 -0.00037 -0.00085
O7 -0.00115 0.00223 -0.00213
O8 0.00116 -0.00176 0.00240
O9 -0.00053 0.00427 0.00089
O10 0.00171 -0.00087 -0.00186
O11 0.00065 0.00302 0.00150
O12 0.00013 0.00069 -0.00200
O13 -0.00002 -0.00061 -0.00160
O14 0.00036 -0.00038 -0.00154
O15 -0.00083 -0.00034 -0.00071
O16 0.00142 -0.00063 0.00190
O17 -0.00030 -0.00005 -0.00288
O18 -0.00206 -0.00012 -0.00473
O19 -0.00014 -0.00541 0.00580
O20 0.00017 -0.00128 0.00045
O21 -0.00010 0.00067 -0.00029
O22 0.00001 -0.00128 -0.00189
O23 0.00025 0.00043 -0.00097
O24 -0.00028 0.00022 -0.00139
O25 -0.00785 0.00497 -0.00120
O26 0.00736 -0.00390 -0.00015
O27 0.00283 -0.00292 -0.00057
O28 0.00134 -0.00435 -0.00278
O29 -0.00020 0.00533 -0.00056
O30 -0.00055 -0.00016 -0.00030
O31 -0.00014 -0.00041 -0.00017
O32 -0.00055 -0.00002 -0.00084
O33 0.00137 -0.00048 -0.00145
O34 -0.56120 -0.36547 -0.38764
O35 0.55677 0.37310 0.39358
O36 0.00102 0.00093 0.00433
Xe1 0.00040 -0.00044 0.00079
Xe2 0.00035 -0.00005 -0.00173
Xe3 -0.00025 0.00074 0.00040
Xe4 0.00046 0.00070 0.00037
Pb1 0.00147 0.00070 0.00522
Pb2 -0.00130 0.00055 0.00066
Pb3 -0.00186 0.00601 0.00194
Pb4 -0.00227 -0.00008 -0.00261
Pb5 0.00175 -0.00109 0.00259
Pb6 0.00052 -0.00089 -0.00003
Pb7 -0.00045 -0.00103 0.00179
Pb8 0.00196 -0.00009 0.00132
Pb9 0.00241 0.00689 -0.00404
Pb10 0.00267 -0.00160 -0.00377
Pb11 -0.00167 -0.00010 0.00163
Pb12 0.00289 -0.00892 0.00195

O34 moved by -0.01499 0.00002 -0.00039; energy -186719.442851
Li1 0.00025 0.00023 -0.00140
Li2 -0.00018 -0.00021 -0.00027
Li3 0.00021 0.00024 0.00196
Li4 0.00000 0.00059 0.00000
Li5 -0.00010 0.00115 0.00023
Li6 0.00020 0.00064 -0.00001
Li7 0.00279 -0.00102 0.00732
Li8 -0.00025 -0.00020 -0.00055
O1 0.00088 0.00217 -0.00405
O2 0.00388 0.00252 -0.00319
O3 -0.00039 0.00002 0.00055
O4 0.00001 0.00151 0.00175
O5 -0.00011 0.00099 0.00145
O6 0.00042 -0.00023 0.00160
O7 -0.00106 0.00049 -0.00019
O8 0.00046 -0.00130 0.00212
O9 -0.00279 0.00056 0.00077
O10 -0.00308 0.00281 0.00453
O11 0.00020 0.00133 -0.00201
O12 -0.00062 -0.00129 0.00181
O13 -0.00041 -0.00080 -0.00070
O14 -0.00007 -0.00044 0.00026
O15 -0.00049 -0.00083 0.00130
O16 0.00020 0.00040 0.00337
O17 -0.00082 0.00147 -0.00265
O18 0.00024 0.00216 0.00337
O19 -0.00104 0.00392 -0.00461
O20 -0.00092 0.00276 -0.00167
O21 0.00008 -0.00060 0.00043
O22 -0.00021 0.00060 0.00087
O23 -0.00011 0.00054 0.00068
O24 -0.00093 0.00040 0.00106
O25 0.01078 -0.00640 0.00075
O26 -0.01169 0.00680 0.00004
O27 0.00095 -0.00163 -0.00075
O28 0.00034 0.00574 0.00090
O29 -0.00073 -0.00447 0.00065
O30 -0.00030 -0.00124 0.00262
O31 0.00005 -0.00081 0.00033
O32 -0.00012 0.00046 0.00070
O33 0.00099 -0.00088 0.00046
O34 0.53173 0.33405 0.35543
O35 -0.52689 -0.34080 -0.36228
O36 -0.00079 -0.00170 -0.00335
Xe1 -0.00031 0.00023 -0.00018
Xe2 0.00035 -0.00003 -0.00171
Xe3 -0.00015 0.00073 0.00005
Xe4 0.00036 0.00002 -0.00003
Pb1 -0.00097 -0.00313 -0.00239
Pb2 -0.00152 -0.00071 -0.00158
Pb3 0.00142 -0.00924 -0.00112
Pb4 -0.00093 0.00145 0.00196
Pb5 0.00176 0.00082 -0.00068
Pb6 0.00058 -0.00059 -0.00318
Pb7 -0.00042 -0.00164 -0.00172
Pb8 0.00210 -0.00088 -0.00163
Pb9 -0.00304 -0.00841 0.00491
Pb10 0.00108 0.00020 0.00160
Pb11 -0.00142 0.00178 -0.00140
Pb12 0.00053 0.00965 -0.00263

O34 moved by -0.00016 0.01500 0.00016; energy -186719.445197
Li1 -0.00005 0.00041 -0.00007
Li2 -0.00018 -0.00005 0.00034
Li3 -0.00038 0.00002 -0.00063
Li4 0.00000 0.00040 0.00042
Li5 -0.00022 -0.00163 0.00060
Li6 0.00024 0.00082 0.00097
Li7 -0.00245 0.00083 -0.00159
Li8 -0.00030 -0.00044 0.00036
O1 -0.00038 -0.00126 0.00156
O2 -0.00207 -0.00441 0.00029
O3 0.00010 -0.00072 0.00154
O4 0.00013 0.00058 0.00036
O5 -0.00036 0.00136 -0.00084
O6 -0.00003 -0.00035 -0.00055
O7 -0.00098 0.00205 -0.00223
O8 0.00121 -0.00104 0.00160
O9 -0.00271 0.00308 0.00082
O10 0.00037 -0.00057 -0.00127
O11 0.00031 0.00318 0.00077
O12 -0.00002 0.00041 -0.00153
O13 -0.00002 -0.00080 -0.00171
O14 0.00031 -0.00036 -0.00133
O15 -0.00079 -0.00041 -0.00051
O16 -0.00047 0.00207 0.00480
O17 -0.00202 0.00019 -0.00392
O18 -0.00178 0.00013 -0.00377
O19 -0.00055 -0.00203 0.00284
O20 0.00034 -0.00070 0.00021
O21 -0.00011 0.00067 -0.00028
O22 -0.00001 -0.00100 -0.00167
O23 0.00028 0.00042 -0.00073
O24 -0.00035 0.00024 -0.00109
O25 -0.00507 0.00302 -0.00085
O26 0.00463 -0.00237 -0.00005
O27 0.00339 -0.00166 -0.00034
O28 0.00197 -0.00307 -0.00255
O29 0.00015 0.00481 -0.00045
O30 -0.00066 -0.00030 0.00083
O31 -0.00013 -0.00056 -0.00022
O32 -0.00051 0.00005 -0.00066
O33 0.00132 -0.00054 -0.00126
O34 -0.34885 -0.23399 -0.24254
O35 0.35104 0.22968 0.24417
O36 0.00079 0.00062 0.00341
Xe1 0.00030 -0.00031 0.00063
Xe2 0.00035 -0.00005 -0.00173
Xe3 -0.00024 0.00075 0.00035
Xe4 0.00045 0.00064 0.00036
Pb1 0.00133 0.00003 0.00430
Pb2 -0.00127 0.00037 0.00042
Pb3 -0.00143 0.00438 0.00156
Pb4 -0.00232 -0.00046 -0.00212
Pb5 0.00170 -0.00069 0.00223
Pb6 0.00053 -0.00082 -0.00041
Pb7 -0.00045 -0.00111 0.00138
Pb8 0.00192 -0.00024 0.00102
Pb9 0.00217 0.00546 -0.00348
Pb10 0.00263 -0.00175 -0.00300
Pb11 -0.00161 0.00045 0.00120
Pb12 0.00080 -0.00340 0.00410

O34 moved by 0.00016 -0.01500 -0.00016; energy -186719.445168
Li1 0.00024 0.00029 -0.00121
Li2 -0.00018 -0.00019 -0.00015
Li3 -0.00005 0.00017 0.00155
Li4 0.00000 0.00060 0.00005
Li5 -0.00018 0.00062 0.00017
Li6 0.00021 0.00067 0.00014
Li7 0.00113 -0.00086 0.00500
Li8 -0.00025 -0.00022 -0.00042
O1 0.00101 0.00133 -0.00371
O2 0.00361 0.00154 -0.00302
O3 -0.00026 -0.00015 0.00068
O4 0.00004 0.00127 0.00148
O5 -0.00009 0.00111 0.00103
O6 0.00036 -0.00025 0.00125
O7 -0.00123 0.00068 -0.00010
O8 0.00039 -0.00206 0.00298
O9 -0.00028 0.00167 0.00079
O10 -0.00171 0.00242 0.00379
O11 0.00057 0.00119 -0.00118
O12 -0.00045 -0.00096 0.00125
O13 -0.00041 -0.00059 -0.00060
O14 -0.00001 -0.00046 0.00001
O15 -0.00054 -0.00074 0.00106
O16 0.00207 -0.00230 0.00057
O17 0.00089 0.00114 -0.00176
O18 -0.00005 0.00189 0.00235
O19 -0.00065 0.00048 -0.00158
O20 -0.00105 0.00209 -0.00136
O21 0.00010 -0.00056 0.00039
O22 -0.00019 0.00030 0.00060
O23 -0.00013 0.00056 0.00040
O24 -0.00084 0.00038 0.00070
O25 0.00777 -0.00434 0.00041
O26 -0.00875 0.00517 -0.00009
O27 0.00020 -0.00286 -0.00095
O28 -0.00022 0.00430 0.00063
O29 -0.00115 -0.00370 0.00052
O30 -0.00020 -0.00107 0.00142
O31 0.00004 -0.00066 0.00037
O32 -0.00017 0.00038 0.00050
O33 0.00105 -0.00082 0.00023
O34 0.33396 0.23743 0.23376
O35 -0.33598 -0.23215 -0.23620
O36 -0.00055 -0.00137 -0.00238
Xe1 -0.00021 0.00009 -0.00001
Xe2 0.00035 -0.00003 -0.00171
Xe3 -0.00017 0.00073 0.00010
Xe4 0.00038 0.00008 -0.00002
Pb1 -0.00077 -0.00237 -0.00128
Pb2 -0.00155 -0.00051 -0.00129
Pb3 0.00092 -0.00733 -0.00069
Pb4 -0.00095 0.00182 0.00143
Pb5 0.00182 0.00036 -0.00025
Pb6 0.00057 -0.00066 -0.00273
Pb7 -0.00043 -0.00155 -0.00123
Pb8 0.00214 -0.00072 -0.00126
Pb9 -0.00268 -0.00675 0.00406
Pb10 0.00118 0.00034 0.00072
Pb11 -0.00149 0.00119 -0.00091
Pb12 0.00281 0.00391 -0.00440

O34 moved by -0.00046 -0.00163 0.01490; energy -186719.445533
Li1 -0.00001 0.00043 -0.00020
Li2 -0.00018 -0.00007 0.00029
Li3 -0.00032 0.00028 -0.00018
Li4 0.00000 0.00044 0.00037
Li5 -0.00023 -0.00139 0.00066
Li6 0.00024 0.00082 0.00086
Li7 -0.00257 0.00028 -0.00119
Li8 -0.00030 -0.00042 0.00027
O1 0.00005 -0.00098 0.00078
O2 -0.00087 -0.00380 -0.00044
O3 0.00006 -0.00061 0.00138
O4 0.00011 0.00061 0.00046
O5 -0.00031 0.00136 -0.00065
O6 0.00001 -0.00036 -0.00034
O7 -0.00116 0.00111 -0.00071
O8 0.00056 -0.00269 0.00355
O9 -0.00286 0.00318 0.00107
O10 0.00021 -0.00029 -0.00081
O11 0.00035 0.00290 0.00049
O12 -0.00002 0.00028 -0.00126
O13 -0.00011 -0.00071 -0.00151
O14 0.00027 -0.00038 -0.00118
O15 -0.00075 -0.00043 -0.00030
O16 0.00043 0.00075 0.00345
O17 -0.00131 0.00059 -0.00308
O18 -0.00153 0.00041 -0.00290
O19 -0.00014 -0.00464 0.00432
O20 -0.00010 -0.00059 0.00012
O21 -0.00003 0.00042 -0.00016
O22 -0.00003 -0.00092 -0.00125
O23 0.00020 0.00045 -0.00062
O24 -0.00041 0.00025 -0.00089
O25 -0.00382 0.00240 -0.00057
O26 0.00320 -0.00157 -0.00017
O27 0.00223 -0.00375 -0.00093
O28 0.00162 -0.00219 -0.00219
O29 -0.00073 0.00371 0.00142
O30 -0.00058 -0.00039 0.00058
O31 -0.00006 -0.00051 -0.00009
O32 -0.00046 0.00008 -0.00052
O33 0.00129 -0.00056 -0.00106
O34 -0.31316 -0.20454 -0.22083
O35 0.31683 0.20995 0.21609
O36 0.00061 0.00033 0.00260
Xe1 0.00028 -0.00030 0.00053
Xe2 0.00035 -0.00004 -0.00173
Xe3 -0.00023 0.00074 0.00029
Xe4 0.00044 0.00058 0.00032
Pb1 0.00107 -0.00005 0.00372
Pb2 -0.00137 0.00027 0.00021
Pb3 -0.00123 0.00310 0.00150
Pb4 -0.00209 0.00001 -0.00145
Pb5 0.00174 -0.00068 0.00194
Pb6 0.00053 -0.00082 -0.00070
Pb7 -0.00044 -0.00115 0.00109
Pb8 0.00202 -0.00028 0.00071
Pb9 0.00088 0.00344 -0.00228
Pb10 0.00221 -0.00126 -0.00244
Pb11 -0.00162 0.00034 0.00095
Pb12 0.00123 -0.00314 0.00269

O34 moved by 0.00046 0.00163 -0.01490; energy -186719.445490
Li1 0.00019 0.00028 -0.00107
Li2 -0.00018 -0.00017 -0.00010
Li3 -0.00010 -0.00009 0.00106
Li4 0.00000 0.00056 0.00010
Li5 -0.00017 0.00036 0.00012
Li6 0.00021 0.00068 0.00026
Li7 0.00118 -0.00027 0.00455
Li8 -0.00026 -0.00025 -0.00031
O1 0.00063 0.00103 -0.00293
O2 0.00238 0.00089 -0.00230
O3 -0.00022 -0.00026 0.00084
O4 0.00006 0.00123 0.00136
O5 -0.00014 0.00111 0.00082
O6 0.00031 -0.00025 0.00102
O7 -0.00108 0.00162 -0.00162
O8 0.00107 -0.00049 0.00110
O9 -0.00028 0.00164 0.00055
O10 -0.00153 0.00212 0.00331
O11 0.00055 0.00148 -0.00090
O12 -0.00045 -0.00082 0.00095
O13 -0.00031 -0.00069 -0.00082
O14 0.00004 -0.00043 -0.00015
O15 -0.00058 -0.00072 0.00083
O16 0.00117 -0.00103 0.00179
O17 0.00024 0.00079 -0.00248
O18 -0.00031 0.00160 0.00146
O19 -0.00107 0.00300 -0.00299
O20 -0.00061 0.00198 -0.00129
O21 0.00001 -0.00029 0.00025
O22 -0.00017 0.00020 0.00015
O23 -0.00005 0.00052 0.00028
O24 -0.00077 0.00037 0.00048
O25 0.00647 -0.00365 0.00010
O26 -0.00726 0.00433 0.00003
O27 0.00152 -0.00072 -0.00036
O28 0.00015 0.00333 0.00022
O29 -0.00022 -0.00251 -0.00145
O30 -0.00029 -0.00097 0.00168
O31 -0.00003 -0.00072 0.00022
O32 -0.00023 0.00034 0.00034
O33 0.00109 -0.00079 0.00001
O34 0.30349 0.19836 0.22616
O35 -0.30700 -0.20279 -0.22218
O36 -0.00037 -0.00108 -0.00156
Xe1 -0.00018 0.00008 0.00009
Xe2 0.00035 -0.00004 -0.00171
Xe3 -0.00017 0.00074 0.00016
Xe4 0.00038 0.00015 0.00002
Pb1 -0.00049 -0.00230 -0.00066
Pb2 -0.00144 -0.00041 -0.00105
Pb3 0.00069 -0.00591 -0.00059
Pb4 -0.00118 0.00137 0.00077
Pb5 0.00178 0.00035 0.00007
Pb6 0.00057 -0.00065 -0.00242
Pb7 -0.00043 -0.00151 -0.00091
Pb8 0.00203 -0.00070 -0.00091
Pb9 -0.00141 -0.00477 0.00287
Pb10 0.00162 -0.00016 0.00012
Pb11 -0.00149 0.00130 -0.00064
Pb12 0.00228 0.00361 -0.00291

O35 moved by 0.01499 -0.00002 0.00039; energy -186719.442849
Li1 0.00022 0.00027 -0.00123
Li2 -0.00018 -0.00018 -0.00019
Li3 0.00003 -0.00005 0.00140
Li4 0.00000 0.00058 0.00002
Li5 -0.00012 0.00066 0.00014
Li6 0.00021 0.00067 0.00010
Li7 0.00196 -0.00022 0.00537
Li8 -0.00026 -0.00023 -0.00047
O1 0.00209 0.00205 -0.00460
O2 0.00323 0.00157 -0.00277
O3 -0.00036 -0.00020 0.00080
O4 0.00005 0.00136 0.00158
O5 -0.00013 0.00104 0.00122
O6 0.00038 -0.00025 0.00137
O7 -0.00110 0.00050 -0.00028
O8 0.00078 -0.00073 0.00165
O9 0.00029 0.00119 0.00055
O10 -0.00234 0.00250 0.00398
O11 0.00040 0.00143 -0.00103
O12 -0.00054 -0.00103 0.00137
O13 -0.00035 -0.00067 -0.00062
O14 -0.00001 -0.00044 0.00011
O15 -0.00052 -0.00077 0.00115
O16 0.00445 -0.00017 0.00542
O17 -0.00161 -0.00036 -0.00603
O18 -0.00007 0.00184 0.00232
O19 -0.00114 0.00234 -0.00322
O20 -0.00088 0.00230 -0.00154
O21 0.00012 -0.00043 0.00036
O22 -0.00019 0.00035 0.00057
O23 -0.00008 0.00054 0.00050
O24 -0.00086 0.00037 0.00083
O25 0.00866 -0.00503 0.00049
O26 -0.00954 0.00564 -0.00002
O27 0.00130 0.00012 -0.00035
O28 0.00020 0.00439 0.00060
O29 -0.00061 -0.00317 -0.00005
O30 -0.00027 -0.00113 0.00209
O31 -0.00002 -0.00072 0.00036
O32 -0.00020 0.00040 0.00058
O33 0.00102 -0.00082 0.00033
O34 0.52712 0.33627 0.35912
O35 -0.53184 -0.34300 -0.36238
O36 -0.00054 -0.00131 -0.00236
Xe1 0.00020 -0.00033 0.00088
Xe2 0.00036 -0.00002 -0.00172
Xe3 -0.00016 0.00073 0.00011
Xe4 0.00043 0.00015 0.00006
Pb1 -0.00071 -0.00259 -0.00153
Pb2 -0.00150 -0.00050 -0.00145
Pb3 0.00106 -0.00731 -0.00078
Pb4 -0.00129 0.00133 0.00100
Pb5 0.00178 0.00052 -0.00042
Pb6 0.00058 -0.00062 -0.00296
Pb7 -0.00043 -0.00159 -0.00140
Pb8 0.00209 -0.00077 -0.00134
Pb9 -0.00258 -0.00597 0.00383
Pb10 0.00169 0.00010 0.00095
Pb11 -0.00147 0.00147 -0.00111
Pb12 0.00120 0.00791 -0.00144

O35 moved by -0.01499 0.00002 -0.00039; energy -186719.442695
Li1 -0.00003 0.00043 -0.00006
Li2 -0.00018 -0.00006 0.00037
Li3 -0.00045 0.00023 -0.00044
Li4 0.00000 0.00042 0.00044
Li5 -0.00027 -0.00164 0.00063
Li6 0.00024 0.00083 0.00100
Li7 -0.00324 0.00015 -0.00194
Li8 -0.00030 -0.00043 0.00041
O1 -0.00142 -0.00199 0.00243
O2 -0.00160 -0.00438 -0.00004
O3 0.00019 -0.00066 0.00143
O4 0.00011 0.00049 0.00028
O5 -0.00032 0.00142 -0.00101
O6 -0.00005 -0.00035 -0.00065
O7 -0.00111 0.00223 -0.00206
O8 0.00084 -0.00234 0.00287
O9 -0.00338 0.00354 0.00107
O10 0.00101 -0.00062 -0.00139
O11 0.00046 0.00295 0.00058
O12 0.00006 0.00046 -0.00161
O13 -0.00009 -0.00073 -0.00170
O14 0.00031 -0.00038 -0.00141
O15 -0.00080 -0.00039 -0.00058
O16 -0.00267 -0.00006 -0.00005
O17 0.00027 0.00177 0.00044
O18 -0.00176 0.00019 -0.00372
O19 -0.00007 -0.00394 0.00453
O20 0.00013 -0.00087 0.00034
O21 -0.00014 0.00053 -0.00023
O22 -0.00001 -0.00105 -0.00162
O23 0.00023 0.00044 -0.00081
O24 -0.00033 0.00024 -0.00119
O25 -0.00586 0.00367 -0.00093
O26 0.00533 -0.00279 -0.00011
O27 0.00238 -0.00452 -0.00093
O28 0.00151 -0.00310 -0.00250
O29 -0.00034 0.00420 0.00008
O30 -0.00059 -0.00025 0.00019
O31 -0.00007 -0.00050 -0.00020
O32 -0.00048 0.00003 -0.00072
O33 0.00135 -0.00053 -0.00134
O34 -0.55667 -0.36739 -0.39109
O35 0.56168 0.37496 0.39336
O36 0.00078 0.00056 0.00337
Xe1 -0.00011 0.00011 -0.00025
Xe2 0.00034 -0.00006 -0.00173
Xe3 -0.00024 0.00074 0.00035
Xe4 0.00040 0.00058 0.00028
Pb1 0.00125 0.00021 0.00447
Pb2 -0.00133 0.00036 0.00055
Pb3 -0.00154 0.00428 0.00163
Pb4 -0.00197 -0.00001 -0.00171
Pb5 0.00174 -0.00083 0.00236
Pb6 0.00052 -0.00086 -0.00022
Pb7 -0.00045 -0.00108 0.00151
Pb8 0.00197 -0.00020 0.00107
Pb9 0.00195 0.00452 -0.00300
Pb10 0.00213 -0.00154 -0.00318
Pb11 -0.00163 0.00019 0.00137
Pb12 0.00232 -0.00721 0.00105

O35 moved by -0.00016 0.01500 0.00016; energy -186719.445153
Li1 0.00020 0.00028 -0.00113
Li2 -0.00018 -0.00019 -0.00013
Li3 -0.00026 0.00001 0.00136
Li4 0.00000 0.00058 0.00008
Li5 -0.00022 0.00043 0.00018
Li6 0.00021 0.00069 0.00017
Li7 0.00100 -0.00037 0.00477
Li8 -0.00026 -0.00024 -0.00037
O1 0.00139 0.00112 -0.00378
O2 0.00366 0.00138 -0.00313
O3 -0.00026 -0.00023 0.00074
O4 0.00004 0.00126 0.00141
O5 -0.00015 0.00111 0.00093
O6 0.00033 -0.00026 0.00115
O7 -0.00116 0.00067 -0.00040
O8 0.00096 -0.00080 0.00163
O9 0.00006 0.00171 0.00063
O10 -0.00212 0.00210 0.00306
O11 0.00055 0.00138 -0.00094
O12 -0.00042 -0.00084 0.00102
O13 -0.00036 -0.00067 -0.00073
O14 0.00001 -0.00046 -0.00005
O15 -0.00056 -0.00073 0.00096
O16 0.00050 -0.00105 0.00143
O17 -0.00072 0.00187 -0.00130
O18 -0.00014 0.00178 0.00197
O19 -0.00085 0.00153 -0.00232
O20 -0.00115 0.00219 -0.00179
O21 0.00009 -0.00043 0.00031
O22 -0.00017 0.00023 0.00035
O23 -0.00005 0.00055 0.00036
O24 -0.00080 0.00036 0.00061
O25 0.00661 -0.00411 0.00045
O26 -0.00739 0.00453 -0.00007
O27 0.00144 -0.00086 -0.00046
O28 0.00030 0.00409 0.00043
O29 -0.00107 -0.00271 0.00012
O30 -0.00036 -0.00097 0.00189
O31 0.00001 -0.00068 0.00030
O32 -0.00019 0.00035 0.00043
O33 0.00106 -0.00080 0.00014
O34 0.34128 0.23284 0.23842
O35 -0.34320 -0.24008 -0.24010
O36 -0.00046 -0.00128 -0.00201
Xe1 -0.00065 0.00042 -0.00077
Xe2 0.00036 -0.00004 -0.00172
Xe3 -0.00017 0.00074 0.00011
Xe4 0.00044 0.00034 0.00008
Pb1 -0.00052 -0.00231 -0.00073
Pb2 -0.00151 -0.00044 -0.00116
Pb3 0.00083 -0.00669 -0.00059
Pb4 -0.00118 0.00165 0.00122
Pb5 0.00181 0.00033 -0.00008
Pb6 0.00057 -0.00068 -0.00259
Pb7 -0.00043 -0.00151 -0.00110
Pb8 0.00210 -0.00069 -0.00107
Pb9 -0.00153 -0.00399 0.00332
Pb10 0.00143 0.00018 0.00043
Pb11 -0.00151 0.00130 -0.00084
Pb12 0.00274 0.00609 -0.00121

O35 moved by 0.00016 -0.01500 -0.00016; energy -186719.445168
Li1 -0.00001 0.00042 -0.00014
Li2 -0.00018 -0.00005 0.00032
Li3 -0.00017 0.00018 -0.00044
Li4 0.00000 0.00041 0.00039
Li5 -0.00018 -0.00144 0.00061
Li6 0.00024 0.00081 0.00094
Li7 -0.00232 0.00037 -0.00134
Li8 -0.00030 -0.00043 0.00032
O1 -0.00075 -0.00106 0.00164
O2 -0.00212 -0.00426 0.00039
O3 0.00009 -0.00064 0.00148
O4 0.00013 0.00059 0.00044
O5 -0.00031 0.00135 -0.00074
O6 0.00000 -0.00034 -0.00045
O7 -0.00106 0.00208 -0.00196
O8 0.00066 -0.00230 0.00292
O9 -0.00317 0.00314 0.00100
O10 0.00079 -0.00027 -0.00057
O11 0.00033 0.00298 0.00053
O12 -0.00005 0.00029 -0.00131
O13 -0.00008 -0.00072 -0.00159
O14 0.00029 -0.00036 -0.00127
O15 -0.00077 -0.00043 -0.00041
O16 0.00103 0.00074 0.00374
O17 -0.00029 -0.00047 -0.00420
O18 -0.00169 0.00025 -0.00338
O19 -0.00035 -0.00313 0.00359
O20 0.00044 -0.00079 0.00064
O21 -0.00010 0.00054 -0.00021
O22 -0.00003 -0.00093 -0.00143
O23 0.00020 0.00042 -0.00069
O24 -0.00038 0.00025 -0.00099
O25 -0.00397 0.00283 -0.00090
O26 0.00334 -0.00176 -0.00008
O27 0.00231 -0.00368 -0.00084
O28 0.00146 -0.00290 -0.00239
O29 0.00008 0.00385 -0.00005
O30 -0.00051 -0.00039 0.00040
O31 -0.00010 -0.00054 -0.00015
O32 -0.00049 0.00007 -0.00059
O33 0.00131 -0.00055 -0.00117
O34 -0.35588 -0.22902 -0.24698
O35 0.35787 0.23727 0.24791
O36 0.00070 0.00052 0.00303
Xe1 0.00076 -0.00063 0.00142
Xe2 0.00034 -0.00004 -0.00173
Xe3 -0.00023 0.00074 0.00034
Xe4 0.00039 0.00039 0.00027
Pb1 0.00110 -0.00003 0.00376
Pb2 -0.00131 0.00030 0.00030
Pb3 -0.00134 0.00375 0.00149
Pb4 -0.00209 -0.00027 -0.00192
Pb5 0.00171 -0.00066 0.00206
Pb6 0.00053 -0.00080 -0.00055
Pb7 -0.00044 -0.00116 0.00124
Pb8 0.00195 -0.00028 0.00084
Pb9 0.00100 0.00267 -0.00273
Pb10 0.00239 -0.00157 -0.00271
Pb11 -0.00159 0.00035 0.00112
Pb12 0.00084 -0.00566 0.00087

O35 moved by -0.00046 -0.00163 0.01490; energy -186719.445474
Li1 0.00018 0.00029 -0.00111
Li2 -0.00018 -0.00017 -0.00013
Li3 -0.00011 0.00001 0.00116
Li4 0.00000 0.00057 0.00008
Li5 -0.00018 0.00038 0.00014
Li6 0.00021 0.00068 0.00020
Li7 0.00044 0.00019 0.00437
Li8 -0.00026 -0.00024 -0.00035
O1 -0.00032 0.00097 -0.00157
O2 0.00247 0.00088 -0.00223
O3 -0.00011 -0.00018 0.00079
O4 0.00005 0.00129 0.00147
O5 -0.00016 0.00109 0.00096
O6 0.00034 -0.00025 0.00113
O7 -0.00109 0.00119 -0.00094
O8 0.00040 -0.00182 0.00247
O9 -0.00064 0.00198 0.00073
O10 -0.00208 0.00202 0.00317
O11 0.00085 0.00145 -0.00062
O12 -0.00045 -0.00086 0.00103
O13 -0.00030 -0.00070 -0.00079
O14 0.00003 -0.00043 -0.00007
O15 -0.00056 -0.00074 0.00092
O16 0.00040 -0.00093 0.00152
O17 -0.00033 0.00171 -0.00159
O18 -0.00025 0.00170 0.00169
O19 -0.00091 0.00140 -0.00186
O20 -0.00071 0.00190 -0.00109
O21 -0.00006 -0.00026 0.00021
O22 -0.00019 0.00024 0.00043
O23 -0.00003 0.00052 0.00035
O24 -0.00081 0.00037 0.00060
O25 0.00642 -0.00362 0.00021
O26 -0.00724 0.00434 -0.00001
O27 0.00163 -0.00120 -0.00049
O28 0.00042 0.00355 0.00024
O29 -0.00107 -0.00272 -0.00015
O30 -0.00034 -0.00102 0.00199
O31 -0.00003 -0.00074 0.00024
O32 -0.00022 0.00037 0.00039
O33 0.00106 -0.00080 0.00011
O34 0.30933 0.20096 0.22165
O35 -0.30873 -0.20315 -0.22869
O36 -0.00042 -0.00116 -0.00176
Xe1 0.00082 -0.00073 0.00163
Xe2 0.00035 -0.00004 -0.00172
Xe3 -0.00013 0.00074 0.00003
Xe4 0.00044 0.00031 0.00025
Pb1 -0.00044 -0.00221 -0.00083
Pb2 -0.00148 -0.00049 -0.00120
Pb3 0.00071 -0.00589 -0.00057
Pb4 -0.00161 0.00165 0.00170
Pb5 0.00178 0.00040 -0.00007
Pb6 0.00058 -0.00064 -0.00260
Pb7 -0.00043 -0.00153 -0.00108
Pb8 0.00208 -0.00078 -0.00107
Pb9 -0.00175 -0.00678 0.00295
Pb10 0.00175 -0.00009 0.00014
Pb11 -0.00149 0.00138 -0.00082
Pb12 0.00232 0.00567 -0.00167

O35 moved by 0.00046 0.00163 -0.01490; energy -186719.445529
Li1 0.00000 0.00041 -0.00016
Li2 -0.00018 -0.00006 0.00032
Li3 -0.00030 0.00018 -0.00025
Li4 0.00000 0.00043 0.00039
Li5 -0.00021 -0.00140 0.00065
Li6 0.00024 0.00082 0.00091
Li7 -0.00185 -0.00017 -0.00099
Li8 -0.00030 -0.00042 0.00030
O1 0.00104 -0.00091 -0.00068
O2 -0.00094 -0.00378 -0.00052
O3 -0.00004 -0.00068 0.00143
O4 0.00012 0.00055 0.00036
O5 -0.00030 0.00138 -0.00077
O6 -0.00001 -0.00035 -0.00044
O7 -0.00113 0.00155 -0.00141
O8 0.00121 -0.00130 0.00210
O9 -0.00252 0.00291 0.00092
O10 0.00075 -0.00019 -0.00066
O11 0.00005 0.00293 0.00022
O12 -0.00002 0.00032 -0.00132
O13 -0.00014 -0.00069 -0.00153
O14 0.00027 -0.00038 -0.00125
O15 -0.00077 -0.00042 -0.00037
O16 0.00113 0.00061 0.00362
O17 -0.00065 -0.00029 -0.00387
O18 -0.00158 0.00033 -0.00309
O19 -0.00027 -0.00311 0.00323
O20 -0.00001 -0.00052 -0.00008
O21 0.00003 0.00038 -0.00011
O22 -0.00001 -0.00095 -0.00150
O23 0.00019 0.00046 -0.00068
O24 -0.00038 0.00025 -0.00099
O25 -0.00374 0.00234 -0.00066
O26 0.00314 -0.00156 -0.00012
O27 0.00215 -0.00335 -0.00082
O28 0.00135 -0.00238 -0.00220
O29 0.00008 0.00391 0.00026
O30 -0.00053 -0.00034 0.00028
O31 -0.00006 -0.00048 -0.00010
O32 -0.00046 0.00005 -0.00056
O33 0.00131 -0.00055 -0.00114
O34 -0.31900 -0.20711 -0.21623
O35 0.31840 0.21026 0.22249
O36 0.00066 0.00041 0.00278
Xe1 -0.00068 0.00048 -0.00096
Xe2 0.00035 -0.00004 -0.00173
Xe3 -0.00027 0.00073 0.00042
Xe4 0.00039 0.00043 0.00010
Pb1 0.00101 -0.00014 0.00387
Pb2 -0.00134 0.00035 0.00034
Pb3 -0.00124 0.00305 0.00146
Pb4 -0.00164 -0.00025 -0.00238
Pb5 0.00174 -0.00073 0.00206
Pb6 0.00052 -0.00084 -0.00053
Pb7 -0.00045 -0.00113 0.00123
Pb8 0.00197 -0.00019 0.00084
Pb9 0.00125 0.00553 -0.00236
Pb10 0.00205 -0.00132 -0.00249
Pb11 -0.00161 0.00027 0.00111
Pb12 0.00120 -0.00524 0.00138

O36 moved by 0.01499 -0.00002 0.00039; energy -186719.446294
Li1 0.00013 0.00030 -0.00094
Li2 -0.00018 -0.00016 -0.00002
Li3 0.00009 -0.00028 0.00364
Li4 0.00000 0.00053 0.00015
Li5 -0.00042 -0.00026 0.00036
Li6 0.00021 0.00077 0.00030
Li7 -0.00078 0.00029 0.00176
Li8 -0.00027 -0.00032 -0.00015
O1 0.00036 -0.00054 -0.00136
O2 0.00143 -0.00113 -0.00185
O3 -0.00009 -0.00049 0.00120
O4 0.00007 0.00109 0.00115
O5 -0.00020 0.00119 0.00050
O6 0.00023 -0.00032 0.00071
O7 -0.00105 0.00204 -0.00116
O8 0.00088 -0.00194 0.00257
O9 -0.00063 0.00070 0.00054
O10 -0.00085 0.00114 0.00116
O11 0.00055 0.00201 -0.00010
O12 -0.00010 -0.00042 0.00032
O13 -0.00026 -0.00070 -0.00094
O14 0.00013 -0.00049 -0.00030
O15 -0.00060 -0.00061 0.00061
O16 0.00234 0.00079 0.00440
O17 -0.00213 -0.00008 -0.00443
O18 0.07589 0.09872 0.25513
O19 -0.00050 -0.00112 0.00033
O20 -0.00083 0.00108 -0.00091
O21 0.00000 -0.00006 0.00019
O22 -0.00014 -0.00018 -0.00024
O23 0.00005 0.00054 0.00011
O24 -0.00068 0.00029 0.00016
O25 0.00428 -0.00110 -0.00108
O26 -0.00342 0.00219 0.00125
O27 0.00068 -0.00049 -0.00033
O28 0.00058 0.00088 -0.00095
O29 -0.00057 0.00035 0.00036
O30 -0.00066 -0.00079 0.00158
O31 -0.00004 -0.00059 0.00028
O32 -0.00033 0.00023 0.00011
O33 0.00110 -0.00070 -0.00018
O34 0.00189 0.00205 0.00198
O35 -0.00149 -0.00136 -0.00238
O36 -0.07919 -0.09849 -0.26000
Xe1 0.00003 -0.00009 0.00035
Xe2 0.00033 -0.00002 -0.00196
Xe3 -0.00020 0.00073 0.00021
Xe4 0.00069 0.00030 0.00024
Pb1 0.00018 -0.00155 0.00129
Pb2 -0.00149 -0.00009 -0.00087
Pb3 -0.00035 -0.00288 0.00138
Pb4 -0.00143 0.00093 -0.00044
Pb5 0.00182 0.00002 0.00043
Pb6 0.00058 -0.00079 -0.00206
Pb7 -0.00043 -0.00132 -0.00051
Pb8 0.00212 -0.00049 -0.00057
Pb9 -0.00026 -0.00027 0.00146
Pb10 0.00174 -0.00038 -0.00132
Pb11 -0.00157 0.00099 -0.00042
Pb12 0.00273 0.00029 -0.00087

O36 moved by -0.01499 0.00002 -0.00039; energy -186719.446349
Li1 0.00005 0.00040 -0.00031
Li2 -0.00018 -0.00008 0.00021
Li3 -0.00040 0.00038 -0.00253
Li4 0.00000 0.00046 0.00032
Li5 0.00003 -0.00081 0.00043
Li6 0.00024 0.00074 0.00079
Li7 -0.00070 -0.00021 0.00148
Li8 -0.00029 -0.00035 0.00011
O1 0.00024 0.00043 -0.00068
O2 0.00001 -0.00185 -0.00093
O3 -0.00007 -0.00040 0.00106
O4 0.00010 0.00074 0.00068
O5 -0.00025 0.00128 -0.00032
O6 0.00009 -0.00029 -0.00003
O7 -0.00117 0.00077 -0.00126
O8 0.00076 -0.00120 0.00202
O9 -0.00257 0.00420 0.00110
O10 -0.00047 0.00068 0.00126
O11 0.00036 0.00239 -0.00025
O12 -0.00037 -0.00010 -0.00065
O13 -0.00018 -0.00068 -0.00135
O14 0.00018 -0.00033 -0.00101
O15 -0.00073 -0.00055 -0.00006
O16 -0.00075 -0.00103 0.00084
O17 0.00104 0.00143 -0.00114
O18 -0.07065 -0.09649 -0.25623
O19 -0.00066 -0.00072 0.00109
O20 0.00013 0.00027 -0.00025
O21 -0.00002 0.00018 -0.00008
O22 -0.00006 -0.00056 -0.00087
O23 0.00011 0.00044 -0.00044
O24 -0.00050 0.00031 -0.00056
O25 -0.00160 -0.00011 0.00053
O26 -0.00068 0.00057 -0.00132
O27 0.00311 -0.00409 -0.00100
O28 0.00122 0.00026 -0.00118
O29 -0.00041 0.00093 -0.00023
O30 -0.00021 -0.00055 0.00069
O31 -0.00005 -0.00062 -0.00012
O32 -0.00036 0.00018 -0.00028
O33 0.00127 -0.00065 -0.00085
O34 -0.00008 0.00055 0.00066
O35 -0.00005 -0.00008 -0.00100
O36 0.07222 0.09751 0.26054
Xe1 0.00008 -0.00013 0.00028
Xe2 0.00037 -0.00006 -0.00151
Xe3 -0.00021 0.00074 0.00024
Xe4 0.00015 0.00043 0.00011
Pb1 0.00043 -0.00079 0.00182
Pb2 -0.00133 -0.00002 0.00001
Pb3 -0.00022 0.00019 -0.00030
Pb4 -0.00181 0.00042 -0.00037
Pb5 0.00170 -0.00037 0.00156
Pb6 0.00053 -0.00070 -0.00107
Pb7 -0.00045 -0.00133 0.00067
Pb8 0.00194 -0.00045 0.00035
Pb9 -0.00019 -0.00072 -0.00091
Pb10 0.00207 -0.00101 -0.00110
Pb11 -0.00154 0.00063 0.00069
Pb12 0.00080 -0.00020 0.00053

O36 moved by -0.00016 0.01500 0.00016; energy -186719.445926
Li1 0.00014 0.00030 -0.00103
Li2 -0.00017 -0.00016 -0.00006
Li3 -0.00013 -0.00121 0.00347
Li4 0.00000 0.00054 0.00010
Li5 -0.00047 -0.00028 0.00033
Li6 0.00021 0.00079 0.00019
Li7 -0.00071 0.00040 0.00176
Li8 -0.00027 -0.00032 -0.00022
O1 0.00043 -0.00075 -0.00130
O2 0.00155 -0.00134 -0.00262
O3 -0.00015 -0.00056 0.00130
O4 0.00006 0.00113 0.00125
O5 -0.00019 0.00118 0.00069
O6 0.00025 -0.00035 0.00088
O7 -0.00084 0.00301 -0.00095
O8 0.00087 -0.00226 0.00286
O9 -0.00002 -0.00037 0.00031
O10 -0.00083 0.00124 0.00116
O11 0.00050 0.00201 0.00005
O12 -0.00008 -0.00048 0.00049
O13 -0.00028 -0.00065 -0.00080
O14 0.00012 -0.00051 -0.00015
O15 -0.00056 -0.00061 0.00078
O16 0.00368 0.00188 0.00575
O17 -0.00331 -0.00017 -0.00543
O18 0.08844 0.13060 0.31908
O19 -0.00051 -0.00120 0.00014
O20 -0.00084 0.00105 -0.00073
O21 0.00005 -0.00015 0.00030
O22 -0.00015 -0.00014 -0.00008
O23 0.00002 0.00057 0.00023
O24 -0.00072 0.00028 0.00032
O25 0.00339 -0.00109 -0.00088
O26 -0.00369 0.00214 0.00060
O27 -0.00007 0.00095 -0.00052
O28 0.00033 0.00118 -0.00115
O29 -0.00055 0.00028 0.00050
O30 -0.00071 -0.00082 0.00168
O31 -0.00004 -0.00055 0.00041
O32 -0.00032 0.00024 0.00021
O33 0.00105 -0.00069 0.00000
O34 0.00224 0.00233 0.00221
O35 -0.00171 -0.00165 -0.00263
O36 -0.09054 -0.13179 -0.32262
Xe1 0.00008 -0.00020 0.00034
Xe2 0.00035 -0.00002 -0.00218
Xe3 -0.00020 0.00072 0.00021
Xe4 0.00022 0.00065 -0.00004
Pb1 0.00021 -0.00150 0.00112
Pb2 -0.00151 -0.00006 -0.00110
Pb3 -0.00029 -0.00304 0.00144
Pb4 -0.00139 0.00092 -0.00077
Pb5 0.00183 0.00005 0.00016
Pb6 0.00060 -0.00081 -0.00235
Pb7 -0.00042 -0.00132 -0.00072
Pb8 0.00215 -0.00046 -0.00081
Pb9 -0.00016 0.00036 0.00171
Pb10 0.00169 -0.00017 -0.00144
Pb11 -0.00157 0.00100 -0.00066
Pb12 0.00297 -0.00014 -0.00089

O36 moved by 0.00016 -0.01500 -0.00016; energy -186719.445990
Li1 0.00004 0.00040 -0.00023
Li2 -0.00019 -0.00008 0.00024
Li3 -0.00013 0.00120 -0.00213
Li4 0.00000 0.00046 0.00036
Li5 0.00008 -0.00080 0.00046
Li6 0.00024 0.00073 0.00089
Li7 -0.00078 -0.00030 0.00147
Li8 -0.00029 -0.00035 0.00017
O1 0.00018 0.00063 -0.00074
O2 -0.00009 -0.00164 -0.00025
O3 -0.00002 -0.00034 0.00097
O4 0.00010 0.00071 0.00059
O5 -0.00027 0.00130 -0.00049
O6 0.00007 -0.00027 -0.00016
O7 -0.00137 -0.00015 -0.00146
O8 0.00078 -0.00089 0.00176
O9 -0.00309 0.00516 0.00130
O10 -0.00052 0.00062 0.00128
O11 0.00041 0.00238 -0.00038
O12 -0.00040 -0.00005 -0.00079
O13 -0.00016 -0.00072 -0.00147
O14 0.00018 -0.00032 -0.00114
O15 -0.00077 -0.00054 -0.00021
O16 -0.00206 -0.00213 -0.00046
O17 0.00217 0.00142 -0.00021
O18 -0.09236 -0.12213 -0.32747
O19 -0.00065 -0.00066 0.00127
O20 0.00014 0.00029 -0.00041
O21 -0.00006 0.00024 -0.00016
O22 -0.00005 -0.00060 -0.00102
O23 0.00013 0.00042 -0.00053
O24 -0.00047 0.00032 -0.00069
O25 -0.00066 -0.00018 0.00037
O26 -0.00039 0.00064 -0.00069
O27 0.00375 -0.00536 -0.00080
O28 0.00150 0.00005 -0.00108
O29 -0.00043 0.00096 -0.00034
O30 -0.00016 -0.00052 0.00060
O31 -0.00005 -0.00065 -0.00022
O32 -0.00036 0.00017 -0.00037
O33 0.00132 -0.00065 -0.00100
O34 -0.00041 0.00029 0.00045
O35 0.00016 0.00019 -0.00076
O36 0.09266 0.12465 0.33037
Xe1 0.00003 -0.00003 0.00029
Xe2 0.00036 -0.00006 -0.00130
Xe3 -0.00021 0.00075 0.00024
Xe4 0.00062 0.00009 0.00039
Pb1 0.00040 -0.00085 0.00195
Pb2 -0.00131 -0.00004 0.00020
Pb3 -0.00029 0.00036 -0.00031
Pb4 -0.00183 0.00045 -0.00008
Pb5 0.00169 -0.00041 0.00179
Pb6 0.00051 -0.00069 -0.00082
Pb7 -0.00045 -0.00133 0.00085
Pb8 0.00191 -0.00047 0.00054
Pb9 -0.00028 -0.00131 -0.00114
Pb10 0.00209 -0.00119 -0.00100
Pb11 -0.00154 0.00061 0.00090
Pb12 0.00055 0.00013 0.00045

O36 moved by -0.00046 -0.00163 0.01490; energy -186719.441351
Li1 0.00022 0.00021 -0.00162
Li2 -0.00016 -0.00024 -0.00039
Li3 0.00115 -0.00219 0.01178
Li4 0.00000 0.00062 -0.00018
Li5 -0.00073 0.00020 0.00013
Li6 0.00016 0.00093 -0.00070
Li7 -0.00082 0.00111 0.00224
Li8 -0.00025 -0.00029 -0.00065
O1 0.00050 -0.00221 -0.00236
O2 0.00364 0.00000 -0.00447
O3 -0.00018 -0.00075 0.00164
O4 -0.00003 0.00146 0.00193
O5 -0.00014 0.00110 0.00182
O6 0.00040 -0.00053 0.00202
O7 -0.00104 0.00300 -0.00128
O8 0.00091 -0.00275 0.00313
O9 0.00254 -0.00494 -0.00033
O10 -0.00169 0.00230 0.00151
O11 0.00082 0.00154 0.00035
O12 -0.00004 -0.00087 0.00167
O13 -0.00048 -0.00038 0.00010
O14 0.00002 -0.00076 0.00092
O15 -0.00034 -0.00064 0.00188
O16 0.00620 0.00308 0.00885
O17 -0.00615 -0.00239 -0.00849
O18 0.20680 0.28469 0.75294
O19 -0.00029 -0.00175 -0.00090
O20 -0.00150 0.00180 -0.00133
O21 0.00008 -0.00082 0.00102
O22 -0.00021 0.00019 0.00084
O23 -0.00005 0.00080 0.00117
O24 -0.00096 0.00018 0.00141
O25 0.00568 -0.00333 -0.00187
O26 -0.00623 0.00359 0.00271
O27 -0.00332 0.00521 0.00077
O28 0.00020 0.00387 -0.00211
O29 -0.00097 -0.00132 0.00203
O30 -0.00092 -0.00101 0.00280
O31 0.00004 -0.00028 0.00123
O32 -0.00023 0.00029 0.00084
O33 0.00076 -0.00070 0.00110
O34 0.00493 0.00439 0.00400
O35 -0.00376 -0.00339 -0.00449
O36 -0.21148 -0.28281 -0.76624
Xe1 0.00006 -0.00021 0.00042
Xe2 0.00035 -0.00017 -0.00095
Xe3 -0.00019 0.00073 0.00016
Xe4 0.00035 0.00063 -0.00001
Pb1 -0.00022 -0.00237 -0.00027
Pb2 -0.00172 0.00002 -0.00251
Pb3 0.00018 -0.00599 0.00295
Pb4 -0.00039 0.00180 -0.00123
Pb5 0.00196 0.00029 -0.00157
Pb6 0.00068 -0.00103 -0.00390
Pb7 -0.00036 -0.00125 -0.00236
Pb8 0.00238 -0.00029 -0.00237
Pb9 0.00005 0.00130 0.00486
Pb10 0.00082 0.00090 -0.00215
Pb11 -0.00157 0.00118 -0.00243
Pb12 0.00455 -0.00177 -0.00408

O36 moved by 0.00046 0.00163 -0.01490; energy -186719.441070
Li1 -0.00002 0.00047 0.00031
Li2 -0.00020 -0.00002 0.00049
Li3 -0.00095 0.00124 -0.00875
Li4 0.00000 0.00040 0.00056
Li5 0.00042 -0.00121 0.00054
Li6 0.00028 0.00063 0.00152
Li7 -0.00071 -0.00079 0.00109
Li8 -0.00030 -0.00037 0.00047
O1 0.00013 0.00155 -0.00013
O2 -0.00172 -0.00239 0.00066
O3 -0.00001 -0.00022 0.00071
O4 0.00014 0.00040 0.00004
O5 -0.00031 0.00138 -0.00134
O6 -0.00005 -0.00016 -0.00101
O7 -0.00122 0.00005 -0.00128
O8 0.00076 -0.00066 0.00168
O9 -0.00511 0.00869 0.00179
O10 -0.00011 0.00011 0.00134
O11 0.00024 0.00264 -0.00057
O12 -0.00056 0.00028 -0.00173
O13 -0.00005 -0.00082 -0.00203
O14 0.00024 -0.00015 -0.00191
O15 -0.00092 -0.00051 -0.00097
O16 -0.00385 -0.00293 -0.00273
O17 0.00424 0.00344 0.00208
O18 -0.23760 -0.32211 -0.83250
O19 -0.00080 -0.00037 0.00190
O20 0.00064 -0.00019 -0.00010
O21 -0.00007 0.00058 -0.00058
O22 0.00002 -0.00089 -0.00178
O23 0.00019 0.00027 -0.00121
O24 -0.00029 0.00039 -0.00150
O25 -0.00180 0.00153 0.00118
O26 0.00124 -0.00029 -0.00240
O27 0.00626 -0.00870 -0.00186
O28 0.00193 -0.00098 -0.00054
O29 -0.00020 0.00164 -0.00112
O30 0.00012 -0.00028 -0.00022
O31 -0.00008 -0.00079 -0.00076
O32 -0.00040 0.00012 -0.00082
O33 0.00152 -0.00064 -0.00177
O34 -0.00233 -0.00118 -0.00084
O35 0.00161 0.00143 0.00057
O36 0.23967 0.32178 0.84457
Xe1 0.00005 -0.00003 0.00023
Xe2 0.00036 0.00009 -0.00254
Xe3 -0.00021 0.00074 0.00029
Xe4 0.00050 0.00014 0.00033
Pb1 0.00073 -0.00044 0.00279
Pb2 -0.00115 -0.00005 0.00126
Pb3 -0.00066 0.00280 -0.00112
Pb4 -0.00231 0.00001 0.00027
Pb5 0.00158 -0.00068 0.00306
Pb6 0.00045 -0.00054 0.00030
Pb7 -0.00049 -0.00137 0.00207
Pb8 0.00172 -0.00051 0.00165
Pb9 -0.00061 -0.00203 -0.00329
Pb10 0.00251 -0.00177 -0.00051
Pb11 -0.00152 0.00039 0.00215
Pb12 -0.00092 0.00087 0.00184

Xe1 moved by 0.01499 -0.00002 0.00039; energy -186719.446832
Li1 0.00009 0.00035 -0.00061
Li2 -0.00017 -0.00014 0.00010
Li3 -0.00017 0.00012 0.00043
Li4 -0.00002 0.00050 0.00025
Li5 -0.00019 -0.00054 0.00042
Li6 0.00022 0.00075 0.00056
Li7 -0.00074 0.00001 0.00160
Li8 -0.00026 -0.00033 -0.00001
O1 0.00031 0.00000 -0.00099
O2 0.00067 -0.00153 -0.00133
O3 -0.00008 -0.00044 0.00111
O4 0.00008 0.00091 0.00089
O5 -0.00020 0.00127 -0.00009
O6 0.00019 -0.00028 0.00035
O7 0.00189 0.00180 -0.00059
O8 0.00581 -0.00100 0.00214
O9 -0.00154 0.00289 -0.00027
O10 -0.00063 0.00087 0.00119
O11 0.00044 0.00222 -0.00020
O12 -0.00023 -0.00024 -0.00021
O13 -0.00019 -0.00072 -0.00120
O14 0.00016 -0.00041 -0.00068
O15 -0.00068 -0.00056 0.00012
O16 0.00080 0.00001 0.00225
O17 -0.00031 0.00087 -0.00269
O18 -0.00093 0.00100 -0.00075
O19 -0.00059 -0.00090 0.00074
O20 -0.00033 0.00066 -0.00057
O21 -0.00001 0.00008 0.00003
O22 -0.00009 -0.00038 -0.00059
O23 0.00007 0.00049 -0.00019
O24 -0.00051 0.00032 -0.00027
O25 0.00168 -0.00044 0.00006
O26 -0.00223 0.00151 -0.00004
O27 0.00231 -0.00284 -0.00081
O28 0.00089 0.00043 -0.00105
O29 -0.00047 0.00071 -0.00001
O30 -0.00043 -0.00066 0.00107
O31 -0.00007 -0.00062 0.00004
O32 -0.00037 0.00020 -0.00010
O33 0.00122 -0.00074 -0.00047
O34 0.00120 0.00152 0.00155
O35 -0.00057 -0.00141 -0.00094
O36 0.00010 -0.00034 0.00055
Xe1 -0.01472 -0.00204 -0.00128
Xe2 0.00028 0.00002 -0.00176
Xe3 0.00537 0.00170 0.00184
Xe4 0.00048 0.00005 0.00018
Pb1 0.00031 -0.00116 0.00162
Pb2 -0.00140 -0.00004 -0.00039
Pb3 -0.00030 -0.00127 0.00050
Pb4 -0.00165 0.00065 -0.00036
Pb5 0.00180 -0.00019 0.00111
Pb6 0.00039 -0.00057 -0.00159
Pb7 -0.00052 -0.00137 0.00011
Pb8 0.00202 -0.00050 -0.00007
Pb9 -0.00022 -0.00052 0.00020
Pb10 0.00193 -0.00073 -0.00117
Pb11 -0.00159 0.00085 0.00021
Pb12 0.00169 0.00010 -0.00006

Xe1 moved by -0.01499 0.00002 -0.00039; energy -186719.446830
Li1 0.00009 0.00036 -0.00062
Li2 -0.00019 -0.00010 0.00010
Li3 -0.00022 0.00009 0.00042
Li4 0.00002 0.00049 0.00023
Li5 -0.00020 -0.00055 0.00038
Li6 0.00023 0.00076 0.00057
Li7 -0.00074 0.00004 0.00162
Li8 -0.00030 -0.00034 -0.00002
O1 0.00029 -0.00002 -0.00099
O2 0.00070 -0.00153 -0.00132
O3 -0.00008 -0.00044 0.00113
O4 0.00009 0.00091 0.00091
O5 -0.00026 0.00121 0.00021
O6 0.00012 -0.00032 0.00029
O7 -0.00418 0.00091 -0.00185
O8 -0.00420 -0.00221 0.00235
O9 -0.00175 0.00219 0.00193
O10 -0.00064 0.00089 0.00119
O11 0.00045 0.00221 -0.00016
O12 -0.00023 -0.00026 -0.00016
O13 -0.00023 -0.00067 -0.00114
O14 0.00015 -0.00040 -0.00068
O15 -0.00066 -0.00059 0.00038
O16 0.00066 -0.00033 0.00283
O17 -0.00064 0.00055 -0.00275
O18 -0.00093 0.00100 -0.00076
O19 -0.00059 -0.00090 0.00074
O20 -0.00034 0.00065 -0.00055
O21 -0.00001 0.00007 0.00005
O22 -0.00010 -0.00038 -0.00055
O23 0.00009 0.00048 -0.00017
O24 -0.00066 0.00029 -0.00017
O25 0.00078 -0.00072 -0.00053
O26 -0.00165 0.00114 -0.00011
O27 0.00161 -0.00192 -0.00055
O28 0.00090 0.00051 -0.00100
O29 -0.00048 0.00068 0.00004
O30 -0.00044 -0.00068 0.00115
O31 -0.00003 -0.00060 0.00008
O32 -0.00032 0.00021 -0.00010
O33 0.00117 -0.00061 -0.00060
O34 0.00048 0.00099 0.00100
O35 -0.00087 0.00007 -0.00237
O36 0.00015 -0.00039 0.00053
Xe1 0.01487 0.00186 0.00192
Xe2 0.00042 -0.00010 -0.00170
Xe3 -0.00572 -0.00012 -0.00123
Xe4 0.00035 0.00068 0.00017
Pb1 0.00031 -0.00112 0.00155
Pb2 -0.00141 -0.00007 -0.00042
Pb3 -0.00028 -0.00130 0.00046
Pb4 -0.00165 0.00064 -0.00044
Pb5 0.00172 -0.00017 0.00095
Pb6 0.00071 -0.00091 -0.00147
Pb7 -0.00036 -0.00129 0.00012
Pb8 0.00203 -0.00045 -0.00009
Pb9 -0.00022 -0.00050 0.00019
Pb10 0.00193 -0.00073 -0.00122
Pb11 -0.00152 0.00076 0.00015
Pb12 0.00180 0.00008 -0.00006

Xe1 moved by -0.00016 0.01500 0.00016; energy -186719.446898
Li1 0.00009 0.00032 -0.00061
Li2 -0.00018 -0.00024 0.00008
Li3 -0.00017 0.00011 0.00040
Li4 0.00001 0.00055 0.00026
Li5 -0.00019 -0.00054 0.00042
Li6 0.00022 0.00069 0.00055
Li7 -0.00073 0.00001 0.00161
Li8 -0.00029 -0.00029 0.00000
O1 0.00031 -0.00001 -0.00094
O2 0.00066 -0.00153 -0.00132
O3 -0.00009 -0.00047 0.00113
O4 0.00009 0.00097 0.00094
O5 -0.00026 0.00143 -0.00070
O6 0.00028 -0.00025 0.00054
O7 -0.00028 0.00167 -0.00071
O8 0.00090 -0.00110 0.00236
O9 -0.00174 0.00238 0.00119
O10 -0.00062 0.00085 0.00116
O11 0.00043 0.00221 -0.00021
O12 -0.00023 -0.00019 -0.00029
O13 -0.00022 -0.00080 -0.00128
O14 0.00016 -0.00049 -0.00067
O15 -0.00082 -0.00078 0.00022
O16 0.00081 0.00009 0.00210
O17 -0.00021 0.00090 -0.00260
O18 -0.00090 0.00101 -0.00069
O19 -0.00059 -0.00090 0.00074
O20 -0.00032 0.00065 -0.00055
O21 0.00000 0.00006 0.00004
O22 -0.00010 -0.00037 -0.00052
O23 0.00010 0.00053 -0.00019
O24 -0.00072 0.00036 0.00000
O25 0.00202 -0.00021 0.00044
O26 -0.00236 0.00182 0.00016
O27 0.00192 -0.00227 -0.00068
O28 0.00088 0.00044 -0.00106
O29 -0.00045 0.00074 -0.00004
O30 -0.00042 -0.00063 0.00101
O31 -0.00004 -0.00064 0.00002
O32 -0.00036 0.00014 -0.00007
O33 0.00136 -0.00092 -0.00068
O34 0.00052 0.00105 0.00105
O35 -0.00093 -0.00015 -0.00220
O36 0.00015 -0.00045 0.00044
Xe1 -0.00170 -0.00577 -0.00102
Xe2 0.00042 -0.00024 -0.00165
Xe3 0.00068 0.00137 0.00169
Xe4 0.00006 0.00180 0.00011
Pb1 0.00031 -0.00124 0.00165
Pb2 -0.00136 0.00002 -0.00050
Pb3 -0.00030 -0.00128 0.00047
Pb4 -0.00169 0.00069 -0.00034
Pb5 0.00194 -0.00008 0.00120
Pb6 0.00076 0.00040 -0.00200
Pb7 -0.00050 -0.00090 0.00020
Pb8 0.00199 -0.00040 -0.00018
Pb9 -0.00022 -0.00053 0.00020
Pb10 0.00195 -0.00070 -0.00115
Pb11 -0.00173 0.00089 0.00038
Pb12 0.00169 0.00016 -0.00002

Xe1 moved by 0.00016 -0.01500 -0.00016; energy -186719.446902
Li1 0.00009 0.00038 -0.00062
Li2 -0.00018 0.00000 0.00012
Li3 -0.00022 0.00010 0.00044
Li4 -0.00001 0.00044 0.00022
Li5 -0.00020 -0.00055 0.00038
Li6 0.00023 0.00082 0.00058
Li7 -0.00075 0.00004 0.00161
Li8 -0.00027 -0.00038 -0.00002
O1 0.00029 -0.00002 -0.00103
O2 0.00071 -0.00153 -0.00134
O3 -0.00007 -0.00041 0.00111
O4 0.00008 0.00085 0.00086
O5 -0.00020 0.00105 0.00084
O6 0.00003 -0.00036 0.00010
O7 -0.00195 0.00111 -0.00169
O8 0.00073 -0.00200 0.00220
O9 -0.00155 0.00270 0.00049
O10 -0.00065 0.00091 0.00122
O11 0.00046 0.00222 -0.00015
O12 -0.00022 -0.00032 -0.00008
O13 -0.00020 -0.00059 -0.00106
O14 0.00015 -0.00032 -0.00069
O15 -0.00052 -0.00037 0.00028
O16 0.00065 -0.00041 0.00297
O17 -0.00074 0.00053 -0.00284
O18 -0.00095 0.00099 -0.00082
O19 -0.00059 -0.00091 0.00074
O20 -0.00035 0.00065 -0.00056
O21 -0.00002 0.00009 0.00004
O22 -0.00009 -0.00039 -0.00062
O23 0.00006 0.00044 -0.00017
O24 -0.00045 0.00024 -0.00044
O25 0.00043 -0.00096 -0.00094
O26 -0.00151 0.00081 -0.00033
O27 0.00200 -0.00248 -0.00068
O28 0.00091 0.00050 -0.00100
O29 -0.00050 0.00065 0.00008
O30 -0.00045 -0.00071 0.00121
O31 -0.00005 -0.00057 0.00011
O32 -0.00034 0.00027 -0.00013
O33 0.00102 -0.00042 -0.00039
O34 0.00117 0.00145 0.00150
O35 -0.00052 -0.00120 -0.00110
O36 0.00010 -0.00028 0.00064
Xe1 0.00185 0.00547 0.00165
Xe2 0.00028 0.00016 -0.00181
Xe3 -0.00108 0.00009 -0.00122
Xe4 0.00075 -0.00096 0.00024
Pb1 0.00032 -0.00104 0.00152
Pb2 -0.00145 -0.00013 -0.00031
Pb3 -0.00028 -0.00129 0.00049
Pb4 -0.00162 0.00061 -0.00046
Pb5 0.00157 -0.00028 0.00086
Pb6 0.00034 -0.00191 -0.00103
Pb7 -0.00038 -0.00173 0.00005
Pb8 0.00206 -0.00056 0.00002
Pb9 -0.00022 -0.00049 0.00019
Pb10 0.00190 -0.00076 -0.00124
Pb11 -0.00138 0.00072 -0.00003
Pb12 0.00180 0.00001 -0.00010

Xe1 moved by -0.00046 -0.00163 0.01490; energy -186719.446880
Li1 0.00009 0.00036 -0.00063
Li2 -0.00019 -0.00002 0.00010
Li3 -0.00022 0.00007 0.00037
Li4 -0.00001 0.00047 0.00024
Li5 -0.00020 -0.00055 0.00035
Li6 0.00023 0.00076 0.00063
Li7 -0.00076 0.00003 0.00160
Li8 -0.00027 -0.00035 0.00005
O1 0.00029 0.00004 -0.00104
O2 0.00068 -0.00153 -0.00130
O3 -0.00007 -0.00043 0.00112
O4 0.00009 0.00086 0.00091
O5 -0.00018 0.00109 0.00107
O6 0.00028 -0.00035 0.00041
O7 -0.00110 0.00142 -0.00132
O8 0.00090 -0.00119 0.00250
O9 -0.00249 0.00215 0.00356
O10 -0.00064 0.00089 0.00124
O11 0.00046 0.00221 -0.00016
O12 -0.00021 -0.00030 -0.00006
O13 -0.00020 -0.00061 -0.00112
O14 0.00017 -0.00049 -0.00082
O15 -0.00052 -0.00017 -0.00001
O16 0.00046 -0.00045 0.00278
O17 -0.00053 0.00061 -0.00260
O18 -0.00095 0.00095 -0.00088
O19 -0.00059 -0.00091 0.00076
O20 -0.00034 0.00064 -0.00052
O21 -0.00002 0.00008 0.00004
O22 -0.00010 -0.00039 -0.00053
O23 0.00005 0.00052 -0.00019
O24 -0.00070 0.00025 -0.00012
O25 0.00146 0.00006 0.00028
O26 -0.00188 0.00143 0.00010
O27 0.00151 -0.00164 -0.00047
O28 0.00088 0.00048 -0.00097
O29 -0.00049 0.00068 0.00004
O30 -0.00046 -0.00070 0.00122
O31 -0.00005 -0.00060 0.00004
O32 -0.00036 0.00016 -0.00017
O33 0.00104 -0.00028 -0.00061
O34 0.00133 0.00158 0.00155
O35 -0.00019 -0.00178 -0.00044
O36 0.00016 -0.00033 0.00065
Xe1 -0.00065 -0.00068 -0.00868
Xe2 0.00032 0.00005 -0.00174
Xe3 0.00110 0.00219 0.00201
Xe4 0.00047 0.00010 0.00025
Pb1 0.00033 -0.00108 0.00146
Pb2 -0.00138 0.00004 -0.00041
Pb3 -0.00030 -0.00129 0.00041
Pb4 -0.00164 0.00065 -0.00045
Pb5 0.00151 -0.00043 0.00094
Pb6 0.00022 -0.00255 -0.00074
Pb7 -0.00052 -0.00070 0.00057
Pb8 0.00200 -0.00038 -0.00010
Pb9 -0.00020 -0.00052 0.00012
Pb10 0.00192 -0.00073 -0.00123
Pb11 -0.00132 0.00059 0.00003
Pb12 0.00178 0.00005 -0.00020

Xe1 moved by 0.00046 0.00163 -0.01490; energy -186719.446870
Li1 0.00009 0.00035 -0.00060
Li2 -0.00018 -0.00021 0.00011
Li3 -0.00017 0.00014 0.00047
Li4 0.00001 0.00052 0.00024
Li5 -0.00019 -0.00054 0.00046
Li6 0.00022 0.00075 0.00050
Li7 -0.00072 0.00002 0.00162
Li8 -0.00029 -0.00032 -0.00007
O1 0.00031 -0.00007 -0.00093
O2 0.00069 -0.00153 -0.00135
O3 -0.00009 -0.00045 0.00113
O4 0.00008 0.00096 0.00090
O5 -0.00028 0.00138 -0.00091
O6 0.00004 -0.00026 0.00023
O7 -0.00110 0.00135 -0.00106
O8 0.00074 -0.00190 0.00205
O9 -0.00073 0.00295 -0.00203
O10 -0.00063 0.00087 0.00115
O11 0.00043 0.00222 -0.00020
O12 -0.00025 -0.00021 -0.00030
O13 -0.00023 -0.00078 -0.00122
O14 0.00014 -0.00032 -0.00055
O15 -0.00082 -0.00096 0.00051
O16 0.00100 0.00013 0.00229
O17 -0.00042 0.00081 -0.00284
O18 -0.00090 0.00104 -0.00063
O19 -0.00059 -0.00090 0.00072
O20 -0.00034 0.00067 -0.00059
O21 0.00000 0.00008 0.00004
O22 -0.00010 -0.00036 -0.00061
O23 0.00011 0.00045 -0.00017
O24 -0.00048 0.00036 -0.00032
O25 0.00098 -0.00123 -0.00076
O26 -0.00199 0.00121 -0.00026
O27 0.00242 -0.00314 -0.00090
O28 0.00091 0.00046 -0.00109
O29 -0.00046 0.00071 0.00000
O30 -0.00041 -0.00065 0.00100
O31 -0.00004 -0.00062 0.00008
O32 -0.00034 0.00026 -0.00003
O33 0.00134 -0.00105 -0.00046
O34 0.00033 0.00092 0.00098
O35 -0.00129 0.00048 -0.00290
O36 0.00010 -0.00039 0.00043
Xe1 0.00072 0.00046 0.00944
Xe2 0.00038 -0.00013 -0.00171
Xe3 -0.00149 -0.00069 -0.00154
Xe4 0.00036 0.00064 0.00010
Pb1 0.00030 -0.00120 0.00171
Pb2 -0.00143 -0.00014 -0.00040
Pb3 -0.00029 -0.00128 0.00054
Pb4 -0.00166 0.00064 -0.00036
Pb5 0.00200 0.00006 0.00111
Pb6 0.00087 0.00100 -0.00228
Pb7 -0.00036 -0.00192 -0.00032
Pb8 0.00205 -0.00057 -0.00006
Pb9 -0.00024 -0.00050 0.00028
Pb10 0.00194 -0.00073 -0.00116
Pb11 -0.00178 0.00101 0.00032
Pb12 0.00170 0.00012 0.00008

Xe2 moved by 0.01499 -0.00002 0.00039; energy -186719.446895
Li1 0.00009 0.00036 -0.00065
Li2 -0.00013 -0.00012 0.00001
Li3 -0.00020 0.00011 0.00042
Li4 0.00016 0.00053 0.00026
Li5 -0.00020 -0.00055 0.00040
Li6 -0.00015 0.00055 0.00081
Li7 -0.00074 0.00003 0.00162
Li8 -0.00049 -0.00030 -0.00003
O1 0.00031 -0.00003 -0.00100
O2 0.00070 -0.00153 -0.00132
O3 -0.00008 -0.00048 0.00114
O4 0.00020 0.00090 0.00094
O5 -0.00071 0.00145 0.00017
O6 0.00014 0.00009 -0.00041
O7 -0.00113 0.00199 -0.00163
O8 0.00081 -0.00146 0.00219
O9 -0.00165 0.00256 0.00084
O10 -0.00064 0.00089 0.00120
O11 0.00045 0.00221 -0.00020
O12 -0.00024 -0.00022 -0.00019
O13 -0.00037 -0.00068 -0.00123
O14 0.00024 -0.00044 -0.00077
O15 -0.00057 -0.00041 0.00069
O16 0.00078 -0.00015 0.00259
O17 -0.00049 0.00068 -0.00279
O18 -0.00089 0.00102 -0.00071
O19 -0.00059 -0.00092 0.00074
O20 -0.00035 0.00066 -0.00057
O21 -0.00001 0.00006 0.00002
O22 -0.00015 -0.00040 -0.00056
O23 0.00016 0.00071 0.00027
O24 -0.00047 -0.00003 0.00018
O25 0.00120 -0.00058 -0.00021
O26 -0.00193 0.00132 -0.00011
O27 0.00197 -0.00239 -0.00068
O28 0.00089 0.00048 -0.00101
O29 -0.00048 0.00069 0.00001
O30 -0.00042 -0.00068 0.00117
O31 0.00020 -0.00058 0.00000
O32 -0.00038 0.00015 -0.00009
O33 0.00171 -0.00096 -0.00183
O34 0.00084 0.00125 0.00127
O35 -0.00072 -0.00067 -0.00164
O36 0.00010 -0.00038 0.00055
Xe1 -0.00002 -0.00004 0.00028
Xe2 -0.00663 0.00117 0.00069
Xe3 -0.00014 0.00059 0.00023
Xe4 0.00363 -0.00047 -0.00106
Pb1 0.00031 -0.00115 0.00156
Pb2 -0.00134 -0.00003 -0.00042
Pb3 -0.00029 -0.00128 0.00046
Pb4 -0.00166 0.00068 -0.00036
Pb5 0.00183 -0.00022 0.00072
Pb6 0.00388 -0.00203 -0.00164
Pb7 -0.00020 -0.00085 0.00021
Pb8 0.00203 -0.00026 -0.00020
Pb9 -0.00023 -0.00051 0.00022
Pb10 0.00194 -0.00068 -0.00116
Pb11 -0.00162 0.00026 0.00055
Pb12 0.00175 0.00007 -0.00007

Xe2 moved by -0.01499 0.00002 -0.00039; energy -186719.446885
Li1 0.00008 0.00034 -0.00058
Li2 -0.00023 -0.00012 0.00019
Li3 -0.00019 0.00010 0.00043
Li4 -0.00016 0.00046 0.00021
Li5 -0.00019 -0.00053 0.00040
Li6 0.00060 0.00097 0.00032
Li7 -0.00074 0.00002 0.00161
Li8 -0.00007 -0.00038 0.00001
O1 0.00029 0.00000 -0.00098
O2 0.00067 -0.00153 -0.00133
O3 -0.00008 -0.00040 0.00111
O4 -0.00003 0.00092 0.00086
O5 0.00026 0.00101 -0.00005
O6 0.00018 -0.00070 0.00105
O7 -0.00109 0.00078 -0.00076
O8 0.00083 -0.00165 0.00237
O9 -0.00163 0.00253 0.00083
O10 -0.00063 0.00087 0.00118
O11 0.00044 0.00222 -0.00016
O12 -0.00022 -0.00029 -0.00018
O13 -0.00005 -0.00071 -0.00111
O14 0.00007 -0.00037 -0.00059
O15 -0.00076 -0.00074 -0.00017
O16 0.00067 -0.00018 0.00249
O17 -0.00046 0.00074 -0.00265
O18 -0.00096 0.00098 -0.00080
O19 -0.00059 -0.00089 0.00074
O20 -0.00032 0.00065 -0.00054
O21 -0.00001 0.00010 0.00006
O22 -0.00004 -0.00035 -0.00059
O23 -0.00001 0.00025 -0.00065
O24 -0.00070 0.00064 -0.00062
O25 0.00126 -0.00057 -0.00026
O26 -0.00193 0.00133 -0.00005
O27 0.00195 -0.00237 -0.00068
O28 0.00090 0.00046 -0.00104
O29 -0.00047 0.00070 0.00002
O30 -0.00045 -0.00066 0.00105
O31 -0.00030 -0.00064 0.00013
O32 -0.00032 0.00027 -0.00011
O33 0.00065 -0.00038 0.00080
O34 0.00085 0.00126 0.00128
O35 -0.00073 -0.00068 -0.00165
O36 0.00015 -0.00035 0.00052
Xe1 0.00012 -0.00018 0.00034
Xe2 0.00736 -0.00126 -0.00411
Xe3 -0.00026 0.00089 0.00023
Xe4 -0.00275 0.00115 0.00131
Pb1 0.00031 -0.00113 0.00161
Pb2 -0.00147 -0.00009 -0.00039
Pb3 -0.00029 -0.00128 0.00050
Pb4 -0.00164 0.00061 -0.00044
Pb5 0.00169 -0.00013 0.00134
Pb6 -0.00284 0.00064 -0.00140
Pb7 -0.00068 -0.00182 0.00002
Pb8 0.00202 -0.00070 0.00004
Pb9 -0.00021 -0.00051 0.00017
Pb10 0.00192 -0.00078 -0.00124
Pb11 -0.00149 0.00137 -0.00020
Pb12 0.00174 0.00010 -0.00005

Xe2 moved by -0.00016 0.01500 0.00016; energy -186719.446892
Li1 0.00009 0.00037 -0.00062
Li2 -0.00014 -0.00010 0.00003
Li3 -0.00020 0.00010 0.00043
Li4 -0.00004 0.00044 0.00021
Li5 -0.00020 -0.00054 0.00039
Li6 -0.00015 0.00107 -0.00136
Li7 -0.00074 0.00003 0.00161
Li8 -0.00022 -0.00030 0.00009
O1 0.00030 -0.00002 -0.00099
O2 0.00069 -0.00152 -0.00134
O3 -0.00009 -0.00043 0.00114
O4 0.00015 0.00086 0.00080
O5 -0.00014 0.00119 0.00007
O6 0.00043 0.00048 -0.00078
O7 -0.00022 0.00328 -0.00270
O8 0.00073 -0.00093 0.00168
O9 -0.00168 0.00259 0.00084
O10 -0.00064 0.00089 0.00121
O11 0.00044 0.00221 -0.00016
O12 -0.00024 -0.00027 -0.00016
O13 -0.00017 -0.00071 -0.00113
O14 0.00023 -0.00030 -0.00061
O15 -0.00035 -0.00046 0.00037
O16 0.00078 -0.00015 0.00260
O17 -0.00055 0.00064 -0.00288
O18 -0.00093 0.00101 -0.00075
O19 -0.00059 -0.00090 0.00074
O20 -0.00033 0.00067 -0.00058
O21 0.00000 0.00009 0.00006
O22 -0.00013 -0.00037 -0.00057
O23 0.00010 0.00051 -0.00008
O24 -0.00059 0.00046 -0.00032
O25 0.00117 -0.00055 -0.00020
O26 -0.00188 0.00131 -0.00007
O27 0.00199 -0.00243 -0.00068
O28 0.00090 0.00049 -0.00102
O29 -0.00048 0.00067 0.00004
O30 -0.00043 -0.00069 0.00112
O31 -0.00013 -0.00061 0.00013
O32 -0.00038 0.00022 -0.00006
O33 0.00060 -0.00050 0.00004
O34 0.00083 0.00124 0.00127
O35 -0.00071 -0.00067 -0.00164
O36 0.00014 -0.00035 0.00042
Xe1 0.00012 -0.00031 0.00038
Xe2 0.00157 -0.00656 0.00188
Xe3 -0.00033 0.00165 0.00020
Xe4 -0.00043 0.00092 0.00119
Pb1 0.00032 -0.00110 0.00160
Pb2 -0.00131 -0.00017 -0.00040
Pb3 -0.00030 -0.00130 0.00049
Pb4 -0.00164 0.00063 -0.00044
Pb5 0.00168 -0.00010 0.00115
Pb6 -0.00079 0.00002 -0.00167
Pb7 -0.00006 -0.00100 0.00004
Pb8 0.00198 -0.00052 -0.00012
Pb9 -0.00022 -0.00051 0.00021
Pb10 0.00192 -0.00075 -0.00124
Pb11 -0.00152 0.00103 0.00008
Pb12 0.00175 0.00009 -0.00008

Xe2 moved by 0.00016 -0.01500 -0.00016; energy -186719.446894
Li1 0.00009 0.00034 -0.00061
Li2 -0.00022 -0.00013 0.00017
Li3 -0.00019 0.00011 0.00042
Li4 0.00004 0.00055 0.00026
Li5 -0.00020 -0.00055 0.00041
Li6 0.00061 0.00046 0.00253
Li7 -0.00074 0.00002 0.00161
Li8 -0.00034 -0.00037 -0.00011
O1 0.00030 -0.00001 -0.00099
O2 0.00068 -0.00154 -0.00131
O3 -0.00008 -0.00045 0.00111
O4 0.00002 0.00096 0.00100
O5 -0.00032 0.00128 0.00006
O6 -0.00013 -0.00111 0.00145
O7 -0.00195 -0.00043 0.00023
O8 0.00089 -0.00215 0.00285
O9 -0.00161 0.00250 0.00083
O10 -0.00063 0.00087 0.00118
O11 0.00044 0.00222 -0.00020
O12 -0.00021 -0.00023 -0.00020
O13 -0.00025 -0.00068 -0.00121
O14 0.00007 -0.00051 -0.00076
O15 -0.00099 -0.00068 0.00014
O16 0.00067 -0.00018 0.00249
O17 -0.00041 0.00078 -0.00255
O18 -0.00092 0.00099 -0.00075
O19 -0.00059 -0.00091 0.00074
O20 -0.00034 0.00064 -0.00054
O21 -0.00001 0.00007 0.00002
O22 -0.00007 -0.00038 -0.00057
O23 0.00006 0.00045 -0.00030
O24 -0.00058 0.00014 -0.00012
O25 0.00129 -0.00060 -0.00026
O26 -0.00200 0.00135 -0.00008
O27 0.00192 -0.00232 -0.00068
O28 0.00089 0.00045 -0.00104
O29 -0.00047 0.00072 -0.00001
O30 -0.00045 -0.00066 0.00110
O31 0.00003 -0.00061 0.00000
O32 -0.00031 0.00020 -0.00014
O33 0.00178 -0.00084 -0.00111
O34 0.00085 0.00126 0.00128
O35 -0.00074 -0.00068 -0.00165
O36 0.00011 -0.00038 0.00066
Xe1 -0.00001 0.00009 0.00024
Xe2 -0.00087 0.00646 -0.00533
Xe3 -0.00007 -0.00025 0.00025
Xe4 0.00127 -0.00018 -0.00086
Pb1 0.00031 -0.00118 0.00157
Pb2 -0.00150 0.00006 -0.00041
Pb3 -0.00029 -0.00127 0.00047
Pb4 -0.00167 0.00066 -0.00036
Pb5 0.00183 -0.00026 0.00091
Pb6 0.00187 -0.00150 -0.00139
Pb7 -0.00083 -0.00167 0.00020
Pb8 0.00208 -0.00043 -0.00004
Pb9 -0.00022 -0.00051 0.00018
Pb10 0.00194 -0.00071 -0.00115
Pb11 -0.00158 0.00059 0.00027
Pb12 0.00174 0.00009 -0.00004

Xe2 moved by -0.00046 -0.00163 0.01490; energy -186719.446822
Li1 0.00010 0.00037 -0.00059
Li2 -0.00028 -0.00023 0.00025
Li3 -0.00018 0.00010 0.00041
Li4 -0.00002 0.00056 0.00026
Li5 -0.00019 -0.00055 0.00043
Li6 0.00112 -0.00145 0.00494
Li7 -0.00074 0.00002 0.00162
Li8 -0.00025 -0.00020 0.00011
O1 0.00031 -0.00002 -0.00101
O2 0.00067 -0.00155 -0.00132
O3 -0.00008 -0.00046 0.00109
O4 0.00001 0.00102 0.00101
O5 -0.00008 0.00108 -0.00030
O6 -0.00026 -0.00143 0.00204
O7 -0.00181 -0.00027 -0.00020
O8 0.00089 -0.00208 0.00280
O9 -0.00164 0.00255 0.00083
O10 -0.00061 0.00086 0.00115
O11 0.00043 0.00221 -0.00023
O12 -0.00023 -0.00018 -0.00033
O13 -0.00018 -0.00082 -0.00134
O14 0.00004 -0.00055 -0.00086
O15 -0.00046 -0.00069 0.00018
O16 0.00072 -0.00019 0.00253
O17 -0.00048 0.00063 -0.00279
O18 -0.00073 0.00127 -0.00005
O19 -0.00059 -0.00092 0.00072
O20 -0.00034 0.00064 -0.00055
O21 -0.00001 0.00006 0.00001
O22 -0.00005 -0.00037 -0.00061
O23 0.00016 0.00070 0.00107
O24 -0.00057 0.00019 0.00001
O25 0.00137 -0.00062 -0.00027
O26 -0.00210 0.00141 -0.00012
O27 0.00196 -0.00237 -0.00069
O28 0.00090 0.00044 -0.00108
O29 -0.00045 0.00075 -0.00006
O30 -0.00040 -0.00062 0.00100
O31 -0.00010 -0.00064 -0.00005
O32 -0.00031 0.00017 -0.00016
O33 0.00092 -0.00079 -0.00048
O34 0.00083 0.00124 0.00126
O35 -0.00071 -0.00067 -0.00164
O36 -0.00011 -0.00081 0.00125
Xe1 0.00002 -0.00001 0.00030
Xe2 0.00310 0.00442 -0.01382
Xe3 -0.00020 0.00065 0.00028
Xe4 -0.00070 0.00130 0.00146
Pb1 0.00029 -0.00123 0.00166
Pb2 -0.00151 0.00007 -0.00039
Pb3 -0.00029 -0.00123 0.00050
Pb4 -0.00169 0.00070 -0.00029
Pb5 0.00180 -0.00012 0.00171
Pb6 -0.00023 0.00007 -0.00172
Pb7 -0.00086 -0.00173 0.00032
Pb8 0.00207 -0.00043 -0.00003
Pb9 -0.00022 -0.00050 0.00017
Pb10 0.00196 -0.00069 -0.00111
Pb11 -0.00169 0.00082 0.00059
Pb12 0.00170 0.00010 0.00002

Xe2 moved by 0.00046 0.00163 -0.01490; energy -186719.446875
Li1 0.00008 0.00034 -0.00064
Li2 -0.00009 -0.00001 -0.00004
Li3 -0.00021 0.00010 0.00044
Li4 0.00002 0.00043 0.00022
Li5 -0.00020 -0.00053 0.00038
Li6 -0.00062 0.00284 -0.00356
Li7 -0.00074 0.00002 0.00160
Li8 -0.00030 -0.00046 -0.00014
O1 0.00029 0.00000 -0.00097
O2 0.00070 -0.00151 -0.00133
O3 -0.00008 -0.00042 0.00116
O4 0.00016 0.00080 0.00079
O5 -0.00038 0.00140 0.00043
O6 0.00054 0.00077 -0.00133
O7 -0.00038 0.00311 -0.00222
O8 0.00074 -0.00100 0.00173
O9 -0.00165 0.00254 0.00083
O10 -0.00066 0.00090 0.00123
O11 0.00045 0.00221 -0.00014
O12 -0.00023 -0.00032 -0.00005
O13 -0.00024 -0.00058 -0.00100
O14 0.00027 -0.00026 -0.00050
O15 -0.00088 -0.00046 0.00033
O16 0.00074 -0.00015 0.00256
O17 -0.00047 0.00079 -0.00264
O18 -0.00114 0.00072 -0.00149
O19 -0.00059 -0.00088 0.00076
O20 -0.00033 0.00067 -0.00056
O21 -0.00001 0.00009 0.00007
O22 -0.00014 -0.00038 -0.00054
O23 0.00001 0.00028 -0.00137
O24 -0.00060 0.00041 -0.00044
O25 0.00108 -0.00053 -0.00020
O26 -0.00177 0.00124 -0.00003
O27 0.00196 -0.00239 -0.00066
O28 0.00090 0.00050 -0.00098
O29 -0.00050 0.00064 0.00009
O30 -0.00047 -0.00073 0.00121
O31 0.00000 -0.00057 0.00017
O32 -0.00039 0.00025 -0.00004
O33 0.00147 -0.00056 -0.00060
O34 0.00086 0.00127 0.00129
O35 -0.00073 -0.00068 -0.00165
O36 0.00038 0.00010 -0.00026
Xe1 0.00009 -0.00021 0.00032
Xe2 -0.00247 -0.00440 0.01012
Xe3 -0.00020 0.00083 0.00018
Xe4 0.00156 -0.00058 -0.00112
Pb1 0.00033 -0.00105 0.00152
Pb2 -0.00130 -0.00019 -0.00041
Pb3 -0.00029 -0.00133 0.00046
Pb4 -0.00162 0.00059 -0.00051
Pb5 0.00172 -0.00023 0.00037
Pb6 0.00134 -0.00155 -0.00135
Pb7 -0.00002 -0.00094 -0.00009
Pb8 0.00198 -0.00052 -0.00013
Pb9 -0.00022 -0.00052 0.00023
Pb10 0.00190 -0.00077 -0.00128
Pb11 -0.00142 0.00080 -0.00022
Pb12 0.00178 0.00008 -0.00015

Xe3 moved by 0.01499 -0.00002 0.00039; energy -186719.446838
Li1 0.00006 0.00034 -0.00064
Li2 0.00004 -0.00016 0.00007
Li3 -0.00020 0.00011 0.00042
Li4 0.00004 0.00051 0.00024
Li5 -0.00020 -0.00054 0.00039
Li6 -0.00012 0.00073 0.00060
Li7 -0.00074 0.00002 0.00160
Li8 -0.00048 -0.00032 0.00000
O1 0.00030 -0.00001 -0.00097
O2 0.00070 -0.00152 -0.00132
O3 -0.00009 -0.00044 0.00111
O4 -0.00024 0.00093 0.00095
O5 -0.00028 0.00128 0.00006
O6 0.00139 0.00006 0.00219
O7 -0.00110 0.00128 -0.00128
O8 0.00084 -0.00161 0.00220
O9 -0.00165 0.00257 0.00082
O10 -0.00065 0.00089 0.00122
O11 0.00045 0.00221 -0.00017
O12 -0.00024 -0.00024 -0.00015
O13 -0.00021 -0.00070 -0.00116
O14 -0.00068 -0.00052 -0.00069
O15 -0.00072 -0.00066 0.00023
O16 0.00077 -0.00014 0.00256
O17 -0.00048 0.00067 -0.00268
O18 -0.00093 0.00100 -0.00077
O19 -0.00059 -0.00091 0.00076
O20 -0.00033 0.00064 -0.00050
O21 -0.00002 0.00002 0.00011
O22 0.00013 -0.00038 -0.00043
O23 0.00020 0.00054 -0.00016
O24 0.00019 0.00016 -0.00128
O25 0.00117 -0.00053 -0.00022
O26 -0.00188 0.00129 -0.00008
O27 0.00197 -0.00240 -0.00068
O28 0.00089 0.00051 -0.00100
O29 -0.00048 0.00066 0.00005
O30 -0.00044 -0.00067 0.00114
O31 -0.00004 -0.00060 0.00008
O32 -0.00043 0.00014 -0.00032
O33 0.00115 -0.00060 -0.00052
O34 0.00079 0.00122 0.00124
O35 -0.00068 -0.00065 -0.00157
O36 0.00013 -0.00036 0.00055
Xe1 0.00557 0.00080 0.00185
Xe2 0.00041 -0.00017 -0.00174
Xe3 -0.01358 -0.00137 -0.00203
Xe4 0.00054 0.00061 0.00006
Pb1 0.00030 -0.00116 0.00151
Pb2 -0.00132 0.00057 -0.00116
Pb3 -0.00025 -0.00131 0.00039
Pb4 -0.00164 0.00066 -0.00045
Pb5 0.00177 -0.00024 0.00098
Pb6 0.00060 -0.00075 -0.00151
Pb7 0.00631 -0.00036 0.00054
Pb8 0.00209 -0.00079 0.00040
Pb9 -0.00023 -0.00050 0.00018
Pb10 0.00192 -0.00071 -0.00124
Pb11 -0.00156 0.00080 0.00017
Pb12 0.00176 0.00008 -0.00012

Xe3 moved by -0.01499 0.00002 -0.00039; energy -186719.446844
Li1 0.00012 0.00037 -0.00059
Li2 -0.00040 -0.00008 0.00013
Li3 -0.00019 0.00010 0.00042
Li4 -0.00004 0.00049 0.00024
Li5 -0.00019 -0.00055 0.00041
Li6 0.00057 0.00077 0.00053
Li7 -0.00074 0.00003 0.00162
Li8 -0.00008 -0.00034 -0.00002
O1 0.00030 -0.00001 -0.00100
O2 0.00067 -0.00154 -0.00133
O3 -0.00007 -0.00045 0.00113
O4 0.00041 0.00089 0.00086
O5 -0.00018 0.00121 0.00007
O6 -0.00104 -0.00065 -0.00148
O7 -0.00111 0.00149 -0.00111
O8 0.00079 -0.00149 0.00236
O9 -0.00163 0.00253 0.00084
O10 -0.00062 0.00087 0.00117
O11 0.00044 0.00222 -0.00019
O12 -0.00022 -0.00027 -0.00022
O13 -0.00021 -0.00070 -0.00119
O14 0.00098 -0.00030 -0.00067
O15 -0.00062 -0.00049 0.00027
O16 0.00067 -0.00019 0.00251
O17 -0.00047 0.00075 -0.00275
O18 -0.00093 0.00100 -0.00074
O19 -0.00059 -0.00090 0.00072
O20 -0.00034 0.00066 -0.00061
O21 0.00001 0.00013 -0.00002
O22 -0.00032 -0.00037 -0.00069
O23 -0.00004 0.00044 -0.00021
O24 -0.00140 0.00046 0.00088
O25 0.00128 -0.00062 -0.00025
O26 -0.00199 0.00136 -0.00007
O27 0.00194 -0.00236 -0.00068
O28 0.00090 0.00044 -0.00105
O29 -0.00047 0.00073 -0.00002
O30 -0.00044 -0.00067 0.00108
O31 -0.00005 -0.00062 0.00005
O32 -0.00026 0.00026 0.00009
O33 0.00123 -0.00075 -0.00056
O34 0.00088 0.00128 0.00131
O35 -0.00076 -0.00070 -0.00171
O36 0.00012 -0.00037 0.00053
Xe1 -0.00551 -0.00113 -0.00140
Xe2 0.00029 0.00009 -0.00172
Xe3 0.01315 0.00276 0.00252
Xe4 0.00030 0.00014 0.00028
Pb1 0.00032 -0.00113 0.00166
Pb2 -0.00149 -0.00066 0.00033
Pb3 -0.00033 -0.00126 0.00055
Pb4 -0.00166 0.00064 -0.00036
Pb5 0.00175 -0.00013 0.00108
Pb6 0.00050 -0.00074 -0.00154
Pb7 -0.00712 -0.00215 -0.00026
Pb8 0.00196 -0.00015 -0.00058
Pb9 -0.00021 -0.00052 0.00021
Pb10 0.00193 -0.00074 -0.00116
Pb11 -0.00155 0.00081 0.00019
Pb12 0.00173 0.00010 -0.00001

Xe3 moved by -0.00016 0.01500 0.00016; energy -186719.446913
Li1 0.00009 0.00036 -0.00063
Li2 -0.00017 -0.00015 0.00008
Li3 -0.00019 0.00010 0.00042
Li4 0.00001 0.00045 0.00022
Li5 -0.00020 -0.00055 0.00040
Li6 0.00019 0.00106 0.00083
Li7 -0.00074 0.00003 0.00162
Li8 -0.00028 -0.00018 -0.00050
O1 0.00030 -0.00002 -0.00101
O2 0.00068 -0.00154 -0.00133
O3 -0.00005 -0.00039 0.00107
O4 0.00007 0.00086 0.00096
O5 -0.00025 0.00128 0.00014
O6 0.00064 -0.00001 0.00094
O7 -0.00121 0.00223 0.00002
O8 0.00073 -0.00061 0.00298
O9 -0.00164 0.00254 0.00083
O10 -0.00064 0.00088 0.00120
O11 0.00044 0.00222 -0.00018
O12 -0.00023 -0.00026 -0.00016
O13 -0.00022 -0.00069 -0.00115
O14 0.00009 -0.00047 -0.00058
O15 -0.00079 -0.00056 0.00028
O16 0.00063 -0.00020 0.00245
O17 -0.00039 0.00084 -0.00276
O18 -0.00092 0.00100 -0.00074
O19 -0.00059 -0.00091 0.00073
O20 -0.00034 0.00065 -0.00055
O21 -0.00004 0.00012 -0.00001
O22 -0.00008 -0.00045 -0.00062
O23 0.00010 0.00047 -0.00017
O24 -0.00090 0.00062 0.00034
O25 0.00123 -0.00057 -0.00024
O26 -0.00194 0.00132 -0.00008
O27 0.00195 -0.00237 -0.00069
O28 0.00090 0.00046 -0.00103
O29 -0.00047 0.00071 0.00002
O30 -0.00044 -0.00068 0.00113
O31 -0.00004 -0.00058 0.00012
O32 -0.00029 -0.00001 -0.00055
O33 0.00129 -0.00059 -0.00060
O34 0.00085 0.00127 0.00128
O35 -0.00073 -0.00068 -0.00164
O36 0.00013 -0.00038 0.00053
Xe1 0.00088 0.00053 0.00185
Xe2 0.00020 0.00095 -0.00172
Xe3 -0.00205 -0.00461 -0.00422
Xe4 0.00072 0.00057 0.00013
Pb1 0.00032 -0.00113 0.00155
Pb2 -0.00166 0.00017 -0.00023
Pb3 -0.00029 -0.00127 0.00051
Pb4 -0.00166 0.00060 -0.00040
Pb5 0.00177 -0.00018 0.00094
Pb6 0.00060 -0.00085 -0.00144
Pb7 0.00047 -0.00072 0.00028
Pb8 0.00228 -0.00029 0.00019
Pb9 -0.00022 -0.00050 0.00021
Pb10 0.00193 -0.00078 -0.00118
Pb11 -0.00156 0.00078 0.00013
Pb12 0.00174 0.00008 -0.00007

Xe3 moved by 0.00016 -0.01500 -0.00016; energy -186719.446891
Li1 0.00009 0.00035 -0.00060
Li2 -0.00019 -0.00008 0.00012
Li3 -0.00020 0.00011 0.00042
Li4 -0.00001 0.00054 0.00026
Li5 -0.00020 -0.00054 0.00041
Li6 0.00026 0.00046 0.00031
Li7 -0.00074 0.00002 0.00160
Li8 -0.00028 -0.00048 0.00048
O1 0.00030 -0.00001 -0.00097
O2 0.00068 -0.00152 -0.00133
O3 -0.00011 -0.00049 0.00118
O4 0.00010 0.00096 0.00085
O5 -0.00021 0.00120 -0.00001
O6 -0.00034 -0.00059 -0.00030
O7 -0.00099 0.00050 -0.00247
O8 0.00091 -0.00252 0.00155
O9 -0.00164 0.00255 0.00084
O10 -0.00063 0.00088 0.00118
O11 0.00045 0.00220 -0.00018
O12 -0.00023 -0.00025 -0.00021
O13 -0.00020 -0.00071 -0.00119
O14 0.00022 -0.00034 -0.00078
O15 -0.00056 -0.00060 0.00023
O16 0.00082 -0.00013 0.00263
O17 -0.00056 0.00058 -0.00267
O18 -0.00093 0.00100 -0.00077
O19 -0.00059 -0.00090 0.00075
O20 -0.00033 0.00066 -0.00056
O21 0.00002 0.00003 0.00009
O22 -0.00012 -0.00030 -0.00053
O23 0.00006 0.00050 -0.00019
O24 -0.00026 0.00000 -0.00077
O25 0.00122 -0.00058 -0.00023
O26 -0.00193 0.00133 -0.00007
O27 0.00196 -0.00238 -0.00067
O28 0.00089 0.00048 -0.00103
O29 -0.00048 0.00068 0.00002
O30 -0.00044 -0.00066 0.00108
O31 -0.00006 -0.00063 0.00001
O32 -0.00040 0.00043 0.00034
O33 0.00110 -0.00077 -0.00046
O34 0.00083 0.00124 0.00127
O35 -0.00072 -0.00067 -0.00165
O36 0.00013 -0.00035 0.00055
Xe1 -0.00077 -0.00075 -0.00124
Xe2 0.00050 -0.00095 -0.00173
Xe3 0.00162 0.00606 0.00474
Xe4 0.00012 0.00018 0.00021
Pb1 0.00031 -0.00115 0.00162
Pb2 -0.00115 -0.00029 -0.00058
Pb3 -0.00029 -0.00130 0.00045
Pb4 -0.00165 0.00069 -0.00041
Pb5 0.00175 -0.00017 0.00112
Pb6 0.00050 -0.00064 -0.00162
Pb7 -0.00134 -0.00195 -0.00002
Pb8 0.00177 -0.00066 -0.00035
Pb9 -0.00022 -0.00052 0.00019
Pb10 0.00193 -0.00068 -0.00122
Pb11 -0.00154 0.00083 0.00023
Pb12 0.00174 0.00010 -0.00005

Xe3 moved by -0.00046 -0.00163 0.01490; energy -186719.446865
Li1 0.00009 0.00037 -0.00058
Li2 -0.00017 -0.00009 0.00011
Li3 -0.00018 0.00011 0.00041
Li4 0.00000 0.00039 0.00032
Li5 -0.00019 -0.00057 0.00045
Li6 0.00019 0.00119 0.00077
Li7 -0.00074 0.00002 0.00164
Li8 -0.00033 -0.00175 0.00124
O1 0.00032 -0.00004 -0.00105
O2 0.00063 -0.00157 -0.00138
O3 -0.00012 -0.00036 0.00090
O4 0.00010 0.00076 0.00074
O5 -0.00023 0.00126 0.00007
O6 0.00086 -0.00038 0.00112
O7 -0.00119 0.00204 -0.00060
O8 0.00076 -0.00063 0.00332
O9 -0.00154 0.00236 0.00079
O10 -0.00058 0.00083 0.00109
O11 0.00045 0.00225 -0.00026
O12 -0.00021 -0.00023 -0.00028
O13 -0.00020 -0.00068 -0.00127
O14 0.00010 -0.00066 -0.00098
O15 -0.00040 -0.00023 0.00035
O16 0.00113 0.00002 0.00298
O17 -0.00084 0.00041 -0.00284
O18 -0.00091 0.00102 -0.00069
O19 -0.00059 -0.00093 0.00066
O20 -0.00032 0.00067 -0.00066
O21 0.00003 0.00019 -0.00020
O22 -0.00007 -0.00043 -0.00085
O23 0.00008 0.00050 -0.00024
O24 -0.00115 0.00024 0.00048
O25 0.00135 -0.00064 -0.00026
O26 -0.00205 0.00139 -0.00007
O27 0.00183 -0.00221 -0.00066
O28 0.00091 0.00034 -0.00112
O29 -0.00047 0.00085 -0.00014
O30 -0.00044 -0.00065 0.00098
O31 -0.00005 -0.00051 -0.00013
O32 -0.00054 0.00029 0.00387
O33 0.00091 -0.00033 -0.00042
O34 0.00101 0.00137 0.00136
O35 -0.00083 -0.00079 -0.00185
O36 0.00011 -0.00038 0.00047
Xe1 0.00125 0.00122 0.00207
Xe2 0.00036 -0.00017 -0.00168
Xe3 -0.00153 -0.00294 -0.01087
Xe4 0.00013 0.00021 0.00034
Pb1 0.00031 -0.00109 0.00185
Pb2 -0.00195 0.00048 0.00081
Pb3 -0.00033 -0.00114 0.00070
Pb4 -0.00172 0.00059 -0.00017
Pb5 0.00169 -0.00032 0.00119
Pb6 0.00056 -0.00084 -0.00188
Pb7 0.00024 -0.00031 -0.00115
Pb8 0.00251 0.00000 0.00133
Pb9 -0.00022 -0.00049 0.00025
Pb10 0.00198 -0.00077 -0.00095
Pb11 -0.00149 0.00067 0.00036
Pb12 0.00169 0.00008 0.00015

Xe3 moved by 0.00046 0.00163 -0.01490; energy -186719.446862
Li1 0.00009 0.00034 -0.00065
Li2 -0.00019 -0.00015 0.00009
Li3 -0.00021 0.00010 0.00043
Li4 0.00000 0.00060 0.00016
Li5 -0.00020 -0.00051 0.00036
Li6 0.00026 0.00033 0.00036
Li7 -0.00074 0.00002 0.00159
Li8 -0.00023 0.00103 -0.00123
O1 0.00028 0.00002 -0.00092
O2 0.00073 -0.00149 -0.00127
O3 -0.00005 -0.00052 0.00134
O4 0.00008 0.00106 0.00106
O5 -0.00023 0.00121 0.00006
O6 -0.00055 -0.00023 -0.00047
O7 -0.00102 0.00071 -0.00181
O8 0.00088 -0.00253 0.00119
O9 -0.00175 0.00273 0.00088
O10 -0.00069 0.00093 0.00129
O11 0.00044 0.00218 -0.00010
O12 -0.00024 -0.00028 -0.00009
O13 -0.00023 -0.00072 -0.00107
O14 0.00021 -0.00015 -0.00038
O15 -0.00094 -0.00092 0.00016
O16 0.00032 -0.00036 0.00210
O17 -0.00012 0.00103 -0.00261
O18 -0.00094 0.00098 -0.00082
O19 -0.00059 -0.00087 0.00082
O20 -0.00035 0.00064 -0.00045
O21 -0.00004 -0.00004 0.00027
O22 -0.00013 -0.00032 -0.00030
O23 0.00007 0.00047 -0.00013
O24 -0.00002 0.00037 -0.00091
O25 0.00111 -0.00051 -0.00021
O26 -0.00182 0.00127 -0.00008
O27 0.00208 -0.00254 -0.00070
O28 0.00088 0.00060 -0.00094
O29 -0.00048 0.00054 0.00017
O30 -0.00044 -0.00069 0.00124
O31 -0.00004 -0.00070 0.00025
O32 -0.00016 0.00014 -0.00383
O33 0.00147 -0.00101 -0.00064
O34 0.00067 0.00113 0.00119
O35 -0.00061 -0.00056 -0.00143
O36 0.00014 -0.00035 0.00061
Xe1 -0.00116 -0.00147 -0.00146
Xe2 0.00034 0.00008 -0.00177
Xe3 0.00115 0.00449 0.01108
Xe4 0.00071 0.00054 0.00000
Pb1 0.00031 -0.00119 0.00133
Pb2 -0.00088 -0.00058 -0.00157
Pb3 -0.00026 -0.00142 0.00027
Pb4 -0.00159 0.00070 -0.00062
Pb5 0.00183 -0.00004 0.00087
Pb6 0.00054 -0.00064 -0.00118
Pb7 -0.00112 -0.00234 0.00135
Pb8 0.00156 -0.00095 -0.00144
Pb9 -0.00022 -0.00053 0.00015
Pb10 0.00188 -0.00068 -0.00144
Pb11 -0.00161 0.00094 0.00000
Pb12 0.00179 0.00010 -0.00028

Xe4 moved by 0.01499 -0.00002 0.00039; energy -186719.446909
Li1 0.00009 0.00035 -0.00063
Li2 -0.00019 -0.00014 0.00009
Li3 -0.00020 0.00012 0.00041
Li4 0.00000 0.00053 0.00024
Li5 -0.00020 -0.00053 0.00040
Li6 0.00026 0.00074 0.00056
Li7 -0.00072 0.00002 0.00162
Li8 -0.00028 -0.00032 0.00000
O1 0.00031 0.00002 -0.00094
O2 0.00067 -0.00153 -0.00127
O3 -0.00008 -0.00047 0.00116
O4 0.00010 0.00095 0.00095
O5 -0.00022 0.00125 0.00005
O6 0.00020 -0.00021 0.00030
O7 -0.00114 0.00144 -0.00120
O8 0.00081 -0.00156 0.00228
O9 -0.00166 0.00258 0.00084
O10 -0.00064 0.00089 0.00122
O11 0.00044 0.00220 -0.00017
O12 -0.00023 -0.00025 -0.00017
O13 -0.00022 -0.00071 -0.00117
O14 0.00018 -0.00049 -0.00040
O15 -0.00065 -0.00059 0.00024
O16 0.00167 -0.00063 0.00215
O17 0.00048 0.00050 -0.00312
O18 -0.00094 0.00111 -0.00059
O19 -0.00060 -0.00089 0.00072
O20 -0.00034 0.00068 -0.00057
O21 -0.00002 0.00004 0.00008
O22 -0.00011 -0.00037 -0.00054
O23 0.00007 0.00050 -0.00017
O24 -0.00065 0.00036 -0.00009
O25 0.00116 -0.00049 -0.00022
O26 -0.00191 0.00165 -0.00040
O27 0.00198 -0.00241 -0.00069
O28 0.00088 0.00049 -0.00102
O29 -0.00047 0.00067 0.00003
O30 -0.00044 -0.00067 0.00112
O31 -0.00004 -0.00062 0.00006
O32 -0.00036 0.00019 -0.00009
O33 0.00122 -0.00070 -0.00058
O34 0.00090 0.00129 0.00132
O35 -0.00072 -0.00066 -0.00161
O36 0.00040 -0.00056 0.00044
Xe1 0.00012 -0.00045 0.00034
Xe2 0.00352 -0.00079 -0.00277
Xe3 -0.00008 0.00104 -0.00002
Xe4 -0.00480 0.00177 0.00170
Pb1 0.00029 -0.00117 0.00152
Pb2 -0.00147 -0.00011 -0.00046
Pb3 -0.00026 -0.00134 0.00043
Pb4 -0.00164 0.00068 -0.00044
Pb5 0.00176 -0.00017 0.00104
Pb6 0.00053 -0.00073 -0.00149
Pb7 -0.00056 -0.00169 0.00055
Pb8 0.00209 -0.00048 -0.00017
Pb9 -0.00039 -0.00054 0.00013
Pb10 0.00192 -0.00069 -0.00121
Pb11 -0.00156 0.00080 0.00018
Pb12 0.00174 0.00010 -0.00012

Xe4 moved by -0.01499 0.00002 -0.00039; energy -186719.446897
Li1 0.00009 0.00036 -0.00061
Li2 -0.00017 -0.00010 0.00011
Li3 -0.00019 0.00009 0.00044
Li4 0.00000 0.00046 0.00024
Li5 -0.00019 -0.00055 0.00041
Li6 0.00020 0.00077 0.00057
Li7 -0.00076 0.00003 0.00161
Li8 -0.00028 -0.00035 -0.00002
O1 0.00029 -0.00004 -0.00104
O2 0.00070 -0.00153 -0.00139
O3 -0.00009 -0.00041 0.00108
O4 0.00007 0.00087 0.00086
O5 -0.00024 0.00123 0.00008
O6 0.00010 -0.00040 0.00033
O7 -0.00107 0.00133 -0.00119
O8 0.00082 -0.00155 0.00227
O9 -0.00162 0.00250 0.00083
O10 -0.00063 0.00087 0.00116
O11 0.00045 0.00222 -0.00019
O12 -0.00023 -0.00025 -0.00020
O13 -0.00021 -0.00068 -0.00117
O14 0.00013 -0.00032 -0.00097
O15 -0.00069 -0.00056 0.00026
O16 -0.00020 0.00028 0.00290
O17 -0.00142 0.00088 -0.00234
O18 -0.00091 0.00089 -0.00093
O19 -0.00058 -0.00091 0.00076
O20 -0.00034 0.00062 -0.00054
O21 0.00000 0.00011 0.00000
O22 -0.00008 -0.00039 -0.00061
O23 0.00009 0.00047 -0.00019
O24 -0.00052 0.00025 -0.00035
O25 0.00130 -0.00066 -0.00025
O26 -0.00197 0.00100 0.00025
O27 0.00193 -0.00234 -0.00067
O28 0.00091 0.00045 -0.00104
O29 -0.00048 0.00072 0.00000
O30 -0.00043 -0.00068 0.00109
O31 -0.00006 -0.00060 0.00007
O32 -0.00033 0.00022 -0.00011
O33 0.00117 -0.00065 -0.00049
O34 0.00079 0.00122 0.00124
O35 -0.00073 -0.00070 -0.00168
O36 -0.00015 -0.00016 0.00063
Xe1 -0.00001 0.00023 0.00029
Xe2 -0.00286 0.00077 -0.00059
Xe3 -0.00033 0.00043 0.00048
Xe4 0.00568 -0.00104 -0.00139
Pb1 0.00033 -0.00111 0.00165
Pb2 -0.00134 0.00000 -0.00034
Pb3 -0.00033 -0.00123 0.00052
Pb4 -0.00166 0.00062 -0.00036
Pb5 0.00175 -0.00019 0.00102
Pb6 0.00057 -0.00076 -0.00157
Pb7 -0.00033 -0.00095 -0.00032
Pb8 0.00196 -0.00048 0.00002
Pb9 -0.00005 -0.00048 0.00028
Pb10 0.00194 -0.00077 -0.00118
Pb11 -0.00155 0.00082 0.00017
Pb12 0.00174 0.00008 -0.00001

Xe4 moved by -0.00016 0.01500 0.00016; energy -186719.446905
Li1 0.00009 0.00036 -0.00061
Li2 -0.00019 -0.00009 0.00010
Li3 -0.00021 0.00012 0.00041
Li4 0.00000 0.00044 0.00023
Li5 -0.00020 -0.00056 0.00041
Li6 0.00024 0.00078 0.00053
Li7 -0.00075 0.00003 0.00161
Li8 -0.00028 -0.00035 -0.00003
O1 0.00030 0.00001 -0.00103
O2 0.00063 -0.00156 -0.00129
O3 -0.00010 -0.00041 0.00108
O4 0.00010 0.00086 0.00086
O5 -0.00023 0.00122 0.00008
O6 0.00002 -0.00046 0.00023
O7 -0.00105 0.00124 -0.00116
O8 0.00082 -0.00157 0.00224
O9 -0.00157 0.00240 0.00080
O10 -0.00062 0.00086 0.00115
O11 0.00044 0.00222 -0.00018
O12 -0.00023 -0.00026 -0.00020
O13 -0.00021 -0.00067 -0.00116
O14 0.00018 -0.00027 -0.00111
O15 -0.00066 -0.00055 0.00030
O16 0.00052 0.00031 0.00331
O17 -0.00097 0.00083 -0.00287
O18 -0.00099 0.00092 -0.00106
O19 -0.00059 -0.00090 0.00071
O20 -0.00031 0.00062 -0.00051
O21 0.00002 0.00012 -0.00001
O22 -0.00010 -0.00038 -0.00059
O23 0.00008 0.00047 -0.00017
O24 -0.00047 0.00018 -0.00022
O25 0.00052 0.00009 -0.00045
O26 -0.00077 0.00301 -0.00193
O27 0.00186 -0.00228 -0.00064
O28 0.00092 0.00041 -0.00103
O29 -0.00048 0.00073 -0.00001
O30 -0.00043 -0.00069 0.00110
O31 -0.00005 -0.00059 0.00008
O32 -0.00036 0.00022 -0.00008
O33 0.00118 -0.00065 -0.00047
O34 0.00117 0.00153 0.00154
O35 -0.00094 -0.00071 -0.00172
O36 0.00005 -0.00009 0.00080
Xe1 -0.00025 0.00122 0.00018
Xe2 -0.00054 0.00051 -0.00071
Xe3 0.00002 0.00092 0.00010
Xe4 0.00182 -0.00528 0.00230
Pb1 0.00033 -0.00108 0.00165
Pb2 -0.00131 -0.00001 -0.00031
Pb3 -0.00031 -0.00124 0.00052
Pb4 -0.00166 0.00061 -0.00037
Pb5 0.00176 -0.00017 0.00099
Pb6 0.00055 -0.00080 -0.00168
Pb7 -0.00066 -0.00061 -0.00104
Pb8 0.00193 -0.00042 -0.00002
Pb9 -0.00019 -0.00064 0.00024
Pb10 0.00194 -0.00077 -0.00118
Pb11 -0.00155 0.00081 0.00014
Pb12 0.00178 0.00003 0.00005

Xe4 moved by 0.00016 -0.01500 -0.00016; energy -186719.446894
Li1 0.00009 0.00035 -0.00062
Li2 -0.00017 -0.00015 0.00010
Li3 -0.00018 0.00009 0.00043
Li4 0.00000 0.00055 0.00025
Li5 -0.00019 -0.00053 0.00040
Li6 0.00022 0.00073 0.00059
Li7 -0.00073 0.00001 0.00162
Li8 -0.00028 -0.00032 0.00001
O1 0.00030 -0.00003 -0.00094
O2 0.00073 -0.00150 -0.00136
O3 -0.00006 -0.00047 0.00117
O4 0.00007 0.00096 0.00094
O5 -0.00023 0.00126 0.00005
O6 0.00029 -0.00015 0.00041
O7 -0.00116 0.00154 -0.00123
O8 0.00082 -0.00154 0.00231
O9 -0.00171 0.00269 0.00087
O10 -0.00065 0.00090 0.00124
O11 0.00045 0.00220 -0.00018
O12 -0.00022 -0.00024 -0.00017
O13 -0.00021 -0.00072 -0.00118
O14 0.00013 -0.00054 -0.00025
O15 -0.00068 -0.00060 0.00021
O16 0.00095 -0.00065 0.00176
O17 0.00002 0.00059 -0.00257
O18 -0.00086 0.00108 -0.00044
O19 -0.00059 -0.00090 0.00077
O20 -0.00036 0.00068 -0.00060
O21 -0.00003 0.00004 0.00009
O22 -0.00010 -0.00037 -0.00055
O23 0.00008 0.00050 -0.00020
O24 -0.00070 0.00042 -0.00022
O25 0.00193 -0.00122 -0.00003
O26 -0.00308 -0.00028 0.00170
O27 0.00206 -0.00247 -0.00071
O28 0.00088 0.00053 -0.00103
O29 -0.00048 0.00066 0.00004
O30 -0.00044 -0.00066 0.00112
O31 -0.00004 -0.00062 0.00005
O32 -0.00033 0.00019 -0.00011
O33 0.00121 -0.00069 -0.00060
O34 0.00051 0.00097 0.00101
O35 -0.00051 -0.00065 -0.00158
O36 0.00020 -0.00064 0.00026
Xe1 0.00038 -0.00154 0.00045
Xe2 0.00123 -0.00059 -0.00273
Xe3 -0.00044 0.00054 0.00036
Xe4 -0.00101 0.00605 -0.00189
Pb1 0.00030 -0.00120 0.00152
Pb2 -0.00151 -0.00010 -0.00049
Pb3 -0.00027 -0.00133 0.00044
Pb4 -0.00164 0.00068 -0.00043
Pb5 0.00176 -0.00018 0.00106
Pb6 0.00055 -0.00068 -0.00138
Pb7 -0.00021 -0.00203 0.00129
Pb8 0.00213 -0.00054 -0.00014
Pb9 -0.00025 -0.00038 0.00017
Pb10 0.00192 -0.00069 -0.00122
Pb11 -0.00155 0.00080 0.00021
Pb12 0.00170 0.00015 -0.00018

Xe4 moved by -0.00046 -0.00163 0.01490; energy -186719.446858
Li1 0.00008 0.00036 -0.00063
Li2 -0.00015 -0.00017 0.00006
Li3 -0.00018 0.00010 0.00039
Li4 -0.00001 0.00065 0.00024
Li5 -0.00019 -0.00056 0.00038
Li6 0.00020 0.00073 0.00062
Li7 -0.00073 0.00004 0.00160
Li8 -0.00028 -0.00031 0.00001
O1 0.00012 0.00047 -0.00080
O2 0.00029 -0.00168 -0.00105
O3 -0.00003 -0.00055 0.00130
O4 0.00000 0.00113 0.00112
O5 -0.00024 0.00125 0.00001
O6 0.00050 0.00014 0.00055
O7 -0.00111 0.00140 -0.00118
O8 0.00082 -0.00156 0.00229
O9 -0.00160 0.00247 0.00082
O10 -0.00059 0.00078 0.00115
O11 0.00036 0.00223 -0.00013
O12 -0.00022 -0.00024 -0.00018
O13 -0.00020 -0.00076 -0.00116
O14 0.00009 -0.00076 0.00076
O15 -0.00068 -0.00063 0.00019
O16 0.00026 0.00026 0.00311
O17 -0.00067 0.00084 -0.00262
O18 -0.00088 0.00117 -0.00038
O19 -0.00057 -0.00080 0.00078
O20 -0.00003 0.00021 0.00015
O21 -0.00006 0.00000 0.00020
O22 -0.00006 -0.00034 -0.00043
O23 0.00010 0.00051 -0.00018
O24 -0.00086 0.00073 -0.00034
O25 0.00167 -0.00100 -0.00009
O26 -0.00275 -0.00017 0.00136
O27 0.00192 -0.00231 -0.00067
O28 0.00090 0.00022 -0.00112
O29 -0.00042 0.00078 -0.00002
O30 -0.00043 -0.00073 0.00116
O31 -0.00005 -0.00063 0.00007
O32 -0.00031 0.00021 -0.00008
O33 0.00119 -0.00073 -0.00059
O34 0.00100 0.00141 0.00142
O35 -0.00081 -0.00077 -0.00158
O36 0.00019 -0.00060 0.00032
Xe1 0.00009 -0.00031 0.00039
Xe2 -0.00088 0.00093 -0.00043
Xe3 -0.00035 0.00066 0.00041
Xe4 0.00223 0.00316 -0.01097
Pb1 0.00048 -0.00105 0.00144
Pb2 -0.00173 -0.00027 -0.00077
Pb3 -0.00045 -0.00126 0.00044
Pb4 -0.00172 0.00069 -0.00067
Pb5 0.00177 -0.00019 0.00102
Pb6 0.00055 -0.00074 -0.00144
Pb7 0.00024 -0.00352 0.00235
Pb8 0.00235 -0.00077 -0.00036
Pb9 -0.00026 -0.00044 0.00278
Pb10 0.00199 -0.00068 -0.00134
Pb11 -0.00156 0.00083 0.00014
Pb12 0.00170 0.00015 0.00002

Xe4 moved by 0.00046 0.00163 -0.01490; energy -186719.446854
Li1 0.00010 0.00035 -0.00060
Li2 -0.00021 -0.00007 0.00014
Li3 -0.00021 0.00011 0.00045
Li4 0.00001 0.00035 0.00024
Li5 -0.00020 -0.00053 0.00042
Li6 0.00025 0.00078 0.00051
Li7 -0.00075 0.00000 0.00162
Li8 -0.00028 -0.00036 -0.00004
O1 0.00049 -0.00051 -0.00118
O2 0.00109 -0.00137 -0.00160
O3 -0.00013 -0.00034 0.00095
O4 0.00017 0.00070 0.00069
O5 -0.00022 0.00123 0.00011
O6 -0.00018 -0.00073 0.00009
O7 -0.00110 0.00138 -0.00121
O8 0.00081 -0.00155 0.00226
O9 -0.00169 0.00262 0.00085
O10 -0.00068 0.00098 0.00124
O11 0.00053 0.00219 -0.00023
O12 -0.00023 -0.00027 -0.00019
O13 -0.00022 -0.00064 -0.00118
O14 0.00022 -0.00007 -0.00207
O15 -0.00066 -0.00052 0.00031
O16 0.00120 -0.00061 0.00196
O17 -0.00027 0.00058 -0.00280
O18 -0.00098 0.00083 -0.00114
O19 -0.00062 -0.00101 0.00070
O20 -0.00065 0.00112 -0.00128
O21 0.00004 0.00014 -0.00012
O22 -0.00014 -0.00041 -0.00072
O23 0.00006 0.00046 -0.00019
O24 -0.00032 -0.00011 -0.00011
O25 0.00077 -0.00012 -0.00039
O26 -0.00109 0.00288 -0.00156
O27 0.00200 -0.00245 -0.00069
O28 0.00089 0.00073 -0.00094
O29 -0.00054 0.00061 0.00006
O30 -0.00044 -0.00062 0.00106
O31 -0.00004 -0.00059 0.00005
O32 -0.00038 0.00020 -0.00011
O33 0.00120 -0.00062 -0.00049
O34 0.00068 0.00109 0.00113
O35 -0.00063 -0.00058 -0.00171
O36 0.00006 -0.00012 0.00076
Xe1 0.00002 0.00010 0.00023
Xe2 0.00156 -0.00099 -0.00301
Xe3 -0.00006 0.00081 0.00005
Xe4 -0.00144 -0.00242 0.01138
Pb1 0.00014 -0.00124 0.00173
Pb2 -0.00109 0.00015 -0.00004
Pb3 -0.00012 -0.00131 0.00051
Pb4 -0.00158 0.00061 -0.00013
Pb5 0.00175 -0.00016 0.00104
Pb6 0.00055 -0.00074 -0.00161
Pb7 -0.00108 0.00077 -0.00200
Pb8 0.00171 -0.00019 0.00019
Pb9 -0.00018 -0.00058 -0.00252
Pb10 0.00187 -0.00078 -0.00106
Pb11 -0.00155 0.00079 0.00022
Pb12 0.00179 0.00002 -0.00015

Pb1 moved by 0.01499 -0.00002 0.00039; energy -186719.445082
Li1 0.01953 0.00023 0.00105
Li2 -0.00345 -0.00031 -0.00086
Li3 0.00301 0.00413 0.01299
Li4 0.00006 0.00044 0.00048
Li5 0.00701 0.01410 0.01040
Li6 -0.00015 0.00069 0.00068
Li7 -0.00055 -0.00009 0.00122
Li8 -0.00035 -0.00027 0.00023
O1 0.00202 0.00036 -0.00142
O2 0.01699 -0.00894 0.00280
O3 -0.00046 0.00049 0.00209
O4 0.01455 0.00024 -0.00069
O5 0.00906 0.00062 0.00104
O6 0.00005 0.00074 -0.00051
O7 -0.00115 0.00153 -0.00129
O8 0.00086 -0.00169 0.00242
O9 -0.00057 0.00091 0.00059
O10 0.01769 0.00558 0.00887
O11 -0.00013 -0.00082 -0.00089
O12 0.05939 0.02603 -0.01317
O13 0.01164 -0.00208 -0.00206
O14 -0.00060 0.00008 -0.00072
O15 -0.00156 0.00051 -0.00197
O16 0.00123 0.00017 0.00326
O17 -0.00115 0.00049 -0.00332
O18 -0.00114 0.00096 -0.00076
O19 -0.00602 -0.00377 0.00216
O20 0.03754 0.02701 -0.01190
O21 0.00040 0.00028 -0.00302
O22 -0.01119 -0.00024 -0.00353
O23 -0.01709 0.00004 -0.00190
O24 0.00000 -0.00040 0.00126
O25 0.00229 -0.00116 -0.00041
O26 -0.00276 0.00165 0.00009
O27 0.00073 -0.00080 -0.00016
O28 -0.01556 0.00151 -0.00229
O29 -0.00028 0.00590 0.00028
O30 0.05682 -0.02526 0.01080
O31 -0.00878 -0.00100 -0.00147
O32 -0.00066 0.00009 -0.00060
O33 0.00090 -0.00209 0.00094
O34 0.00213 0.00237 0.00227
O35 -0.00175 -0.00154 -0.00256
O36 0.00001 -0.00046 0.00002
Xe1 0.00005 -0.00011 0.00032
Xe2 0.00035 -0.00004 -0.00175
Xe3 -0.00021 0.00074 0.00024
Xe4 0.00039 0.00038 0.00034
Pb1 -0.24854 -0.02567 0.01638
Pb2 0.00039 -0.00388 -0.00390
Pb3 0.05910 -0.00550 0.00344
Pb4 -0.00424 0.00039 0.00025
Pb5 0.00699 0.02083 -0.02346
Pb6 0.00113 -0.00037 -0.00172
Pb7 0.00016 -0.00147 0.00002
Pb8 0.00009 0.00210 0.00654
Pb9 -0.01962 0.00567 -0.00807
Pb10 0.00407 -0.00051 0.00033
Pb11 -0.00128 -0.01779 0.02848
Pb12 0.01263 -0.02098 -0.02802

Pb1 moved by -0.01499 0.00002 -0.00039; energy -186719.445061
Li1 -0.01937 0.00061 -0.00245
Li2 0.00308 0.00005 0.00114
Li3 -0.00352 -0.00389 -0.01201
Li4 -0.00006 0.00057 -0.00001
Li5 -0.00743 -0.01493 -0.00949
Li6 0.00061 0.00081 0.00043
Li7 -0.00093 0.00013 0.00201
Li8 -0.00021 -0.00040 -0.00026
O1 -0.00142 -0.00036 -0.00054
O2 -0.01514 0.00507 -0.00459
O3 0.00033 -0.00139 0.00018
O4 -0.01449 0.00210 0.00321
O5 -0.00952 0.00185 -0.00090
O6 0.00031 -0.00132 0.00113
O7 -0.00106 0.00125 -0.00110
O8 0.00078 -0.00142 0.00214
O9 -0.00270 0.00416 0.00108
O10 -0.01924 -0.00424 -0.00709
O11 0.00102 0.00524 0.00051
O12 -0.05633 -0.02331 0.01063
O13 -0.01207 0.00065 -0.00026
O14 0.00091 -0.00094 -0.00070
O15 0.00022 -0.00166 0.00247
O16 0.00020 -0.00050 0.00181
O17 0.00021 0.00094 -0.00210
O18 -0.00071 0.00103 -0.00076
O19 0.00485 0.00193 -0.00068
O20 -0.04031 -0.02823 0.01256
O21 -0.00044 -0.00015 0.00313
O22 0.01101 -0.00029 0.00254
O23 0.01729 0.00085 0.00154
O24 -0.00121 0.00103 -0.00174
O25 0.00019 0.00000 -0.00005
O26 -0.00114 0.00102 -0.00025
O27 0.00317 -0.00394 -0.00120
O28 0.01727 -0.00062 -0.00001
O29 -0.00067 -0.00454 -0.00024
O30 -0.06143 0.02737 -0.01030
O31 0.00869 -0.00018 0.00160
O32 -0.00003 0.00036 0.00044
O33 0.00149 0.00074 -0.00202
O34 -0.00045 0.00013 0.00027
O35 0.00031 0.00019 -0.00073
O36 0.00024 -0.00026 0.00107
Xe1 0.00005 -0.00011 0.00030
Xe2 0.00035 -0.00004 -0.00171
Xe3 -0.00019 0.00073 0.00022
Xe4 0.00044 0.00036 0.00000
Pb1 0.25123 0.01946 -0.01238
Pb2 -0.00349 0.00376 0.00304
Pb3 -0.05964 0.00233 -0.00216
Pb4 0.00093 0.00091 -0.00104
Pb5 -0.00343 -0.02104 0.02539
Pb6 -0.00003 -0.00110 -0.00135
Pb7 -0.00104 -0.00119 0.00024
Pb8 0.00425 -0.00306 -0.00675
Pb9 0.01925 -0.00671 0.00846
Pb10 -0.00021 -0.00095 -0.00272
Pb11 -0.00186 0.01958 -0.02829
Pb12 -0.00888 0.02151 0.02819

Pb1 moved by -0.00016 0.01500 0.00016; energy -186719.444539
Li1 0.00025 -0.01054 -0.00081
Li2 -0.00059 -0.01008 0.00133
Li3 0.00431 -0.00976 0.00225
Li4 -0.00008 0.00476 -0.00015
Li5 0.01726 0.01290 0.01190
Li6 0.00038 -0.00399 -0.00049
Li7 -0.00026 0.00340 0.00042
Li8 -0.00025 0.00300 -0.00032
O1 0.00085 -0.00838 -0.00246
O2 -0.00147 0.02264 -0.01204
O3 0.00164 -0.01201 0.00290
O4 -0.00469 0.05460 0.05951
O5 0.00032 0.00126 0.01023
O6 0.00238 0.00395 -0.00634
O7 -0.00108 0.00147 -0.00124
O8 0.00080 -0.00166 0.00229
O9 -0.00174 0.00109 0.00034
O10 0.01740 0.05961 0.05295
O11 -0.00076 -0.00778 -0.00132
O12 0.03435 0.03575 -0.01355
O13 -0.00081 -0.01514 -0.00309
O14 0.00042 -0.00580 -0.00570
O15 -0.00068 -0.00344 0.00163
O16 0.00206 0.00048 0.00437
O17 -0.00206 0.00022 -0.00434
O18 -0.00012 0.00142 0.00097
O19 -0.00127 -0.01503 0.00083
O20 0.02527 0.03999 -0.01663
O21 -0.00151 -0.01144 0.00210
O22 -0.00039 0.00241 -0.00570
O23 -0.00099 0.00292 0.00874
O24 -0.00233 0.00416 -0.00785
O25 -0.00082 0.00099 -0.00171
O26 0.00075 -0.00019 0.00020
O27 0.00190 -0.00142 -0.00018
O28 -0.00275 0.02250 -0.00385
O29 0.00082 -0.00828 -0.00204
O30 -0.03523 0.03508 -0.01273
O31 0.00022 -0.01142 -0.00275
O32 0.00003 -0.00256 -0.00085
O33 0.00111 -0.00379 0.00093
O34 0.00274 0.00248 0.00261
O35 -0.00211 -0.00183 -0.00287
O36 -0.00022 -0.00067 -0.00041
Xe1 0.00003 -0.00021 0.00036
Xe2 0.00034 0.00000 -0.00181
Xe3 -0.00022 0.00074 0.00028
Xe4 0.00038 0.00043 0.00027
Pb1 -0.01726 -0.31935 -0.06770
Pb2 -0.01688 0.01517 0.01387
Pb3 -0.00426 -0.00531 0.00196
Pb4 -0.00188 0.02337 0.00559
Pb5 0.00743 0.01889 -0.01794
Pb6 0.00062 0.00102 -0.00544
Pb7 -0.00081 -0.00043 0.00416
Pb8 0.01762 0.01726 0.01704
Pb9 0.00384 0.01705 -0.02346
Pb10 0.00202 0.01905 0.00516
Pb11 -0.00701 0.02312 -0.02182
Pb12 -0.03703 0.01732 0.03226

Pb1 moved by 0.00016 -0.01500 -0.00016; energy -186719.444567
Li1 -0.00008 0.01123 -0.00042
Li2 0.00022 0.00985 -0.00105
Li3 -0.00474 0.00993 -0.00147
Li4 0.00008 -0.00376 0.00060
Li5 -0.01726 -0.01380 -0.01092
Li6 0.00007 0.00550 0.00162
Li7 -0.00121 -0.00335 0.00284
Li8 -0.00031 -0.00367 0.00029
O1 -0.00025 0.00838 0.00045
O2 0.00362 -0.02650 0.01060
O3 -0.00187 0.01116 -0.00061
O4 0.00513 -0.05498 -0.06182
O5 -0.00079 0.00123 -0.01007
O6 -0.00206 -0.00454 0.00697
O7 -0.00113 0.00130 -0.00116
O8 0.00084 -0.00145 0.00226
O9 -0.00157 0.00405 0.00135
O10 -0.01830 -0.05556 -0.04656
O11 0.00161 0.01213 0.00096
O12 -0.03275 -0.03527 0.01220
O13 0.00039 0.01370 0.00085
O14 -0.00011 0.00493 0.00432
O15 -0.00066 0.00230 -0.00110
O16 -0.00066 -0.00083 0.00064
O17 0.00116 0.00122 -0.00102
O18 -0.00175 0.00055 -0.00255
O19 0.00010 0.01310 0.00062
O20 -0.02816 -0.04006 0.01697
O21 0.00156 0.01162 -0.00197
O22 0.00021 -0.00317 0.00456
O23 0.00117 -0.00197 -0.00913
O24 0.00115 -0.00354 0.00739
O25 0.00324 -0.00212 0.00126
O26 -0.00458 0.00283 -0.00039
O27 0.00203 -0.00338 -0.00120
O28 0.00456 -0.02141 0.00181
O29 -0.00175 0.00960 0.00209
O30 0.03189 -0.03506 0.01402
O31 -0.00032 0.01028 0.00291
O32 -0.00072 0.00297 0.00067
O33 0.00128 0.00245 -0.00197
O34 -0.00107 0.00002 -0.00007
O35 0.00068 0.00049 -0.00041
O36 0.00049 -0.00004 0.00155
Xe1 0.00008 -0.00001 0.00026
Xe2 0.00036 -0.00008 -0.00164
Xe3 -0.00018 0.00073 0.00017
Xe4 0.00045 0.00031 0.00008
Pb1 0.01923 0.31674 0.06987
Pb2 0.01410 -0.01528 -0.01487
Pb3 0.00373 0.00275 -0.00093
Pb4 -0.00142 -0.02204 -0.00638
Pb5 -0.00376 -0.01926 0.01986
Pb6 0.00048 -0.00250 0.00235
Pb7 -0.00007 -0.00222 -0.00394
Pb8 -0.01362 -0.01823 -0.01745
Pb9 -0.00438 -0.01821 0.02426
Pb10 0.00183 -0.02049 -0.00755
Pb11 0.00370 -0.02146 0.02197
Pb12 0.04013 -0.01712 -0.03209

Pb1 moved by -0.00046 -0.00163 0.01490; energy -186719.444470
Li1 -0.00116 0.00332 -0.00288
Li2 -0.00090 0.00177 0.01684
Li3 0.01335 0.00405 0.01662
Li4 -0.00002 0.00102 -0.00046
Li5 0.00588 0.00470 -0.01240
Li6 0.00050 0.00098 0.00181
Li7 -0.00151 -0.00110 -0.00050
Li8 -0.00027 -0.00105 0.00029
O1 -0.00050 0.00767 0.00590
O2 0.00508 -0.01845 0.03537
O3 0.00313 -0.00721 0.01283
O4 -0.00537 0.04180 0.07741
O5 -0.00126 0.00972 -0.00929
O6 0.00271 -0.00123 -0.00662
O7 -0.00122 0.00201 -0.00166
O8 0.00095 -0.00216 0.00286
O9 0.00030 -0.00132 -0.00009
O10 0.01922 0.04870 0.08946
O11 0.00029 0.00202 0.00849
O12 -0.02824 -0.01871 0.02678
O13 -0.00168 0.00864 0.00492
O14 0.00044 -0.00560 -0.00573
O15 -0.00012 0.00043 -0.00033
O16 0.00390 0.00147 0.00661
O17 -0.00398 -0.00068 -0.00652
O18 -0.00093 0.00140 0.00017
O19 -0.00110 0.01509 0.00697
O20 -0.02435 -0.02801 0.02971
O21 -0.00359 -0.00771 0.01224
O22 -0.00018 -0.00286 0.01722
O23 0.00208 0.00212 -0.00239
O24 -0.00241 -0.00055 -0.00833
O25 0.00140 -0.00072 -0.00067
O26 -0.00166 0.00138 -0.00044
O27 -0.00062 0.00078 0.00006
O28 -0.00522 -0.01581 0.00373
O29 -0.00062 -0.00060 0.00858
O30 0.01440 -0.01324 0.03227
O31 0.00091 0.00607 0.00461
O32 -0.00007 0.00099 0.00249
O33 0.00087 0.00054 -0.00165
O34 0.00430 0.00386 0.00370
O35 -0.00345 -0.00274 -0.00416
O36 -0.00004 -0.00071 -0.00084
Xe1 0.00009 -0.00004 0.00019
Xe2 0.00032 -0.00003 -0.00165
Xe3 -0.00028 0.00070 0.00047
Xe4 0.00036 0.00043 0.00002
Pb1 0.03260 -0.02931 -0.33647
Pb2 -0.02490 0.01808 0.00161
Pb3 0.00536 -0.00355 -0.02673
Pb4 -0.00142 -0.00118 -0.02129
Pb5 -0.00576 -0.02050 0.01345
Pb6 0.00038 -0.00284 0.00441
Pb7 -0.00081 0.00032 0.00711
Pb8 0.02555 0.01980 0.00308
Pb9 -0.00521 -0.02414 0.01895
Pb10 0.00255 -0.00596 -0.02248
Pb11 0.00530 -0.01688 0.00615
Pb12 -0.02335 0.02505 -0.00994

Pb1 moved by 0.00046 0.00163 -0.01490; energy -186719.444423
Li1 0.00133 -0.00258 0.00168
Li2 0.00055 -0.00210 -0.01704
Li3 -0.01335 -0.00373 -0.01536
Li4 0.00002 -0.00002 0.00094
Li5 -0.00633 -0.00584 0.01308
Li6 -0.00005 0.00054 -0.00069
Li7 0.00004 0.00115 0.00375
Li8 -0.00029 0.00038 -0.00031
O1 0.00107 -0.00761 -0.00781
O2 -0.00236 0.01381 -0.03637
O3 -0.00331 0.00634 -0.01056
O4 0.00588 -0.04445 -0.07980
O5 0.00079 -0.00742 0.00954
O6 -0.00242 0.00069 0.00727
O7 -0.00099 0.00074 -0.00072
O8 0.00068 -0.00092 0.00167
O9 -0.00361 0.00645 0.00177
O10 -0.01994 -0.04273 -0.08297
O11 0.00058 0.00239 -0.00882
O12 0.02912 0.01917 -0.02728
O13 0.00125 -0.01002 -0.00727
O14 -0.00012 0.00474 0.00429
O15 -0.00124 -0.00160 0.00083
O16 -0.00251 -0.00183 -0.00161
O17 0.00311 0.00213 0.00117
O18 -0.00095 0.00058 -0.00176
O19 -0.00010 -0.01692 -0.00547
O20 0.02220 0.02793 -0.03040
O21 0.00360 0.00785 -0.01212
O22 -0.00002 0.00215 -0.01833
O23 -0.00189 -0.00120 0.00197
O24 0.00125 0.00124 0.00790
O25 0.00100 -0.00040 0.00021
O26 -0.00215 0.00124 0.00027
O27 0.00457 -0.00558 -0.00143
O28 0.00689 0.01676 -0.00573
O29 -0.00036 0.00194 -0.00847
O30 -0.01568 0.01224 -0.02988
O31 -0.00100 -0.00723 -0.00448
O32 -0.00063 -0.00056 -0.00268
O33 0.00154 -0.00190 0.00057
O34 -0.00264 -0.00137 -0.00117
O35 0.00202 0.00141 0.00089
O36 0.00032 0.00000 0.00198
Xe1 0.00002 -0.00018 0.00043
Xe2 0.00038 -0.00005 -0.00181
Xe3 -0.00012 0.00078 -0.00002
Xe4 0.00047 0.00031 0.00033
Pb1 -0.03368 0.02933 0.33759
Pb2 0.02212 -0.01835 -0.00249
Pb3 -0.00581 0.00093 0.02758
Pb4 -0.00188 0.00247 0.02043
Pb5 0.00944 0.02026 -0.01129
Pb6 0.00072 0.00139 -0.00751
Pb7 -0.00006 -0.00300 -0.00689
Pb8 -0.02154 -0.02092 -0.00330
Pb9 0.00467 0.02265 -0.01831
Pb10 0.00130 0.00449 0.02004
Pb11 -0.00858 0.01867 -0.00573
Pb12 0.02669 -0.02465 0.00959

Pb2 moved by 0.01499 -0.00002 0.00039; energy -186719.444302
Li1 0.00016 0.00842 0.00002
Li2 0.00433 -0.01198 0.00800
Li3 -0.00060 -0.00003 0.00024
Li4 0.00140 0.00994 0.00098
Li5 -0.00044 -0.00053 -0.00049
Li6 0.00192 0.00958 -0.00625
Li7 -0.00082 -0.00023 0.00144
Li8 0.00010 -0.00877 -0.00258
O1 0.00026 -0.00050 -0.00254
O2 0.00459 -0.00280 0.00106
O3 0.01856 0.00338 -0.00234
O4 0.02679 -0.00845 -0.00116
O5 -0.00048 0.00356 -0.00124
O6 0.02256 -0.00523 0.00990
O7 -0.00111 0.00141 -0.00119
O8 0.00082 -0.00155 0.00228
O9 -0.00137 0.00223 0.00077
O10 -0.00093 -0.00015 0.00097
O11 -0.00002 0.00203 0.00061
O12 0.00580 0.00369 -0.00084
O13 -0.00053 -0.00016 0.00121
O14 0.03757 0.03144 0.01914
O15 0.00201 -0.00086 0.00085
O16 0.00097 -0.00005 0.00282
O17 -0.00076 0.00060 -0.00301
O18 -0.00082 0.00107 -0.00030
O19 -0.00028 0.00175 0.00059
O20 -0.01078 -0.00225 0.00077
O21 -0.01293 0.00140 -0.00232
O22 0.03497 0.01847 0.00969
O23 0.00036 -0.00220 0.00023
O24 -0.01768 -0.00015 0.00145
O25 0.00180 -0.00095 -0.00016
O26 -0.00254 0.00170 -0.00010
O27 0.00164 -0.00210 -0.00065
O28 0.00117 -0.00206 -0.00344
O29 -0.00086 0.00156 0.00029
O30 -0.00552 0.00211 0.00179
O31 0.00011 0.00266 -0.00185
O32 0.08057 -0.05715 -0.04325
O33 -0.00198 -0.00097 0.00004
O34 0.00098 0.00141 0.00135
O35 -0.00083 -0.00079 -0.00175
O36 0.00005 -0.00048 0.00019
Xe1 0.00006 -0.00007 0.00034
Xe2 0.00042 0.00006 -0.00182
Xe3 -0.00013 0.00050 -0.00030
Xe4 0.00036 0.00048 -0.00015
Pb1 0.00279 -0.01590 -0.02348
Pb2 -0.35034 0.03914 -0.03348
Pb3 -0.00298 -0.00094 0.03098
Pb4 -0.00059 0.00057 -0.00449
Pb5 -0.00051 -0.00285 0.00218
Pb6 0.00063 -0.00051 -0.00103
Pb7 0.00603 -0.01637 0.03017
Pb8 0.15236 0.00736 0.00413
Pb9 -0.00008 -0.00028 0.00014
Pb10 0.00034 -0.00830 0.00632
Pb11 0.00056 -0.00133 0.00083
Pb12 0.00288 0.00040 -0.00170

Pb2 moved by -0.01499 0.00002 -0.00039; energy -186719.444357
Li1 0.00002 -0.00769 -0.00124
Li2 -0.00463 0.01193 -0.00786
Li3 0.00020 0.00024 0.00061
Li4 -0.00138 -0.00901 -0.00051
Li5 0.00004 -0.00054 0.00130
Li6 -0.00156 -0.00799 0.00732
Li7 -0.00067 0.00028 0.00176
Li8 -0.00064 0.00806 0.00254
O1 0.00032 0.00048 0.00061
O2 -0.00325 -0.00025 -0.00371
O3 -0.01856 -0.00376 0.00397
O4 -0.02923 0.01229 0.00417
O5 0.00001 -0.00110 0.00137
O6 -0.02219 0.00413 -0.00887
O7 -0.00110 0.00136 -0.00120
O8 0.00081 -0.00156 0.00228
O9 -0.00192 0.00288 0.00090
O10 -0.00034 0.00191 0.00143
O11 0.00090 0.00232 -0.00091
O12 -0.00628 -0.00423 0.00047
O13 0.00008 -0.00127 -0.00358
O14 -0.04078 -0.03452 -0.02322
O15 -0.00335 -0.00027 -0.00035
O16 0.00047 -0.00028 0.00226
O17 -0.00017 0.00083 -0.00240
O18 -0.00104 0.00092 -0.00120
O19 -0.00086 -0.00354 0.00094
O20 0.01015 0.00355 -0.00189
O21 0.01299 -0.00118 0.00234
O22 -0.03288 -0.01737 -0.00874
O23 -0.00018 0.00316 -0.00058
O24 0.01645 0.00078 -0.00183
O25 0.00061 -0.00017 -0.00031
O26 -0.00128 0.00092 -0.00005
O27 0.00228 -0.00267 -0.00071
O28 0.00064 0.00302 0.00139
O29 -0.00010 -0.00014 -0.00027
O30 0.00465 -0.00344 0.00042
O31 -0.00018 -0.00388 0.00194
O32 -0.07540 0.05310 0.03964
O33 0.00436 -0.00038 -0.00112
O34 0.00070 0.00109 0.00120
O35 -0.00060 -0.00055 -0.00152
O36 0.00021 -0.00025 0.00091
Xe1 0.00005 -0.00015 0.00028
Xe2 0.00028 -0.00014 -0.00163
Xe3 -0.00028 0.00098 0.00076
Xe4 0.00047 0.00026 0.00050
Pb1 -0.00219 0.01378 0.02686
Pb2 0.34475 -0.03681 0.03573
Pb3 0.00232 -0.00165 -0.02995
Pb4 -0.00247 0.00076 0.00370
Pb5 0.00403 0.00250 -0.00013
Pb6 0.00047 -0.00097 -0.00205
Pb7 -0.00669 0.01383 -0.03026
Pb8 -0.14788 -0.00836 -0.00421
Pb9 -0.00035 -0.00075 0.00028
Pb10 0.00323 0.00682 -0.00865
Pb11 -0.00367 0.00296 -0.00047
Pb12 0.00061 -0.00023 0.00158

Pb2 moved by -0.00016 0.01500 0.00016; energy -186719.444945
Li1 0.00387 0.00803 0.00270
Li2 -0.01442 0.01395 -0.00697
Li3 -0.00044 0.00045 0.00092
Li4 0.00798 0.01125 0.00556
Li5 -0.00021 0.00219 0.00121
Li6 0.01001 0.00911 -0.00607
Li7 -0.00144 -0.00002 -0.00068
Li8 -0.00443 0.00643 0.00394
O1 -0.00247 0.00393 0.00710
O2 -0.00067 0.00121 -0.00577
O3 0.00544 0.04669 -0.04783
O4 -0.01398 0.02613 0.00844
O5 0.00109 -0.00598 0.00120
O6 0.00598 0.07171 -0.04356
O7 -0.00112 0.00135 -0.00119
O8 0.00082 -0.00156 0.00232
O9 -0.00111 0.00169 0.00069
O10 -0.00014 -0.00026 0.00051
O11 0.00072 -0.00430 0.00493
O12 -0.00125 -0.01072 -0.00143
O13 -0.00316 -0.01093 -0.00360
O14 0.01843 0.03813 0.00569
O15 -0.00202 -0.00876 -0.00326
O16 0.00098 0.00005 0.00303
O17 -0.00075 0.00058 -0.00301
O18 -0.00095 0.00098 -0.00076
O19 0.00228 0.00796 0.00608
O20 0.00052 0.00402 -0.00929
O21 -0.00014 0.00382 0.00412
O22 0.01717 0.03448 0.01360
O23 -0.00245 -0.00912 -0.00088
O24 0.00326 0.01081 -0.00068
O25 0.00050 -0.00013 -0.00032
O26 -0.00117 0.00089 -0.00003
O27 0.00129 -0.00174 -0.00046
O28 0.00102 -0.00246 -0.00350
O29 -0.00015 -0.00156 0.00129
O30 0.00135 -0.00780 0.00114
O31 0.00306 -0.01149 -0.00265
O32 -0.04559 0.05516 0.03066
O33 0.00176 -0.00504 -0.00260
O34 0.00147 0.00170 0.00169
O35 -0.00114 -0.00104 -0.00211
O36 0.00009 -0.00037 0.00058
Xe1 0.00006 -0.00004 0.00041
Xe2 0.00038 -0.00015 -0.00160
Xe3 0.00039 0.00097 0.00083
Xe4 0.00037 0.00041 -0.00003
Pb1 -0.00415 0.01412 0.02182
Pb2 0.03796 -0.26650 0.06005
Pb3 -0.00324 -0.01131 0.01966
Pb4 0.01559 0.01692 -0.01482
Pb5 0.00127 0.01802 -0.00053
Pb6 0.00124 0.00267 -0.00027
Pb7 -0.01891 -0.02337 -0.00230
Pb8 -0.00434 -0.05556 -0.02663
Pb9 0.00108 -0.00748 0.00097
Pb10 -0.01880 0.01439 -0.01975
Pb11 -0.00072 0.01313 0.00087
Pb12 0.00196 0.00436 0.00060

Pb2 moved by 0.00016 -0.01500 -0.00016; energy -186719.444952
Li1 -0.00358 -0.00726 -0.00384
Li2 0.01375 -0.01401 0.00700
Li3 0.00005 -0.00025 -0.00007
Li4 -0.00818 -0.01038 -0.00519
Li5 -0.00018 -0.00327 -0.00038
Li6 -0.00942 -0.00756 0.00705
Li7 -0.00005 0.00007 0.00389
Li8 0.00399 -0.00714 -0.00404
O1 0.00307 -0.00395 -0.00903
O2 0.00202 -0.00426 0.00312
O3 -0.00583 -0.04976 0.05395
O4 0.01285 -0.02356 -0.00606
O5 -0.00151 0.00842 -0.00105
O6 -0.00599 -0.06964 0.04023
O7 -0.00109 0.00142 -0.00120
O8 0.00081 -0.00155 0.00224
O9 -0.00218 0.00342 0.00099
O10 -0.00112 0.00202 0.00184
O11 0.00018 0.00865 -0.00527
O12 0.00083 0.01014 0.00095
O13 0.00281 0.00955 0.00119
O14 -0.01887 -0.03897 -0.00760
O15 0.00071 0.00773 0.00384
O16 0.00047 -0.00038 0.00205
O17 -0.00018 0.00084 -0.00239
O18 -0.00090 0.00101 -0.00074
O19 -0.00346 -0.00978 -0.00457
O20 -0.00118 -0.00271 0.00819
O21 0.00016 -0.00373 -0.00401
O22 -0.01642 -0.03491 -0.01394
O23 0.00254 0.01000 0.00051
O24 -0.00441 -0.01011 0.00022
O25 0.00191 -0.00098 -0.00015
O26 -0.00265 0.00173 -0.00012
O27 0.00264 -0.00305 -0.00089
O28 0.00077 0.00343 0.00144
O29 -0.00080 0.00294 -0.00128
O30 -0.00224 0.00651 0.00102
O31 -0.00323 0.01030 0.00270
O32 0.04718 -0.05527 -0.03195
O33 0.00062 0.00365 0.00155
O34 0.00021 0.00080 0.00086
O35 -0.00029 -0.00030 -0.00116
O36 0.00017 -0.00035 0.00053
Xe1 0.00005 -0.00019 0.00021
Xe2 0.00033 0.00008 -0.00185
Xe3 -0.00079 0.00050 -0.00037
Xe4 0.00046 0.00033 0.00038
Pb1 0.00462 -0.01645 -0.01848
Pb2 -0.04118 0.26551 -0.06063
Pb3 0.00265 0.00870 -0.01875
Pb4 -0.01892 -0.01558 0.01420
Pb5 0.00223 -0.01836 0.00261
Pb6 -0.00017 -0.00416 -0.00285
Pb7 0.01812 0.02060 0.00263
Pb8 0.00825 0.05455 0.02641
Pb9 -0.00152 0.00646 -0.00056
Pb10 0.02274 -0.01584 0.01761
Pb11 -0.00235 -0.01152 -0.00048
Pb12 0.00151 -0.00418 -0.00069

Pb2 moved by -0.00046 -0.00163 0.01490; energy -186719.444461
Li1 -0.00013 0.00419 -0.00342
Li2 0.00909 -0.00931 -0.00949
Li3 0.00021 0.00074 0.00073
Li4 -0.00013 0.00729 -0.00564
Li5 -0.00025 -0.00235 -0.00033
Li6 -0.00874 -0.01139 -0.00106
Li7 -0.00080 -0.00049 0.00408
Li8 -0.00051 0.00562 -0.00236
O1 0.00339 -0.00176 -0.00691
O2 0.00103 -0.00566 -0.00443
O3 -0.00802 -0.06025 0.08799
O4 -0.00912 0.01149 0.02649
O5 -0.00207 0.00578 0.00719
O6 -0.00346 -0.05938 0.07107
O7 -0.00123 0.00203 -0.00170
O8 0.00095 -0.00218 0.00282
O9 -0.00087 0.00140 0.00060
O10 0.00028 0.00001 0.00139
O11 0.00044 0.01038 -0.00530
O12 -0.00098 -0.00282 0.00391
O13 0.00333 0.00766 0.00901
O14 0.01418 0.01166 0.03530
O15 -0.00011 -0.00514 0.00503
O16 0.00256 0.00061 0.00465
O17 -0.00244 -0.00006 -0.00491
O18 -0.00049 0.00157 0.00122
O19 -0.00356 -0.00345 -0.00480
O20 -0.00218 -0.00091 -0.00170
O21 0.00177 -0.00362 0.01362
O22 0.01256 0.01690 0.03853
O23 0.00152 0.00583 0.00699
O24 -0.00581 0.00663 0.01175
O25 0.00458 -0.00260 -0.00025
O26 -0.00532 0.00336 -0.00017
O27 0.00110 -0.00120 -0.00065
O28 0.00072 -0.00373 -0.00214
O29 -0.00140 0.00094 0.00082
O30 0.00018 -0.00321 0.00421
O31 -0.00340 0.00642 0.01005
O32 -0.03072 0.02508 0.03949
O33 0.00019 -0.00516 0.00458
O34 0.00186 0.00206 0.00199
O35 -0.00165 -0.00136 -0.00247
O36 -0.00025 -0.00098 -0.00138
Xe1 0.00007 -0.00021 0.00029
Xe2 0.00033 -0.00003 -0.00173
Xe3 -0.00104 0.00087 0.00136
Xe4 0.00037 0.00045 -0.00015
Pb1 -0.00287 0.01193 0.00364
Pb2 -0.02029 0.09100 -0.32379
Pb3 0.00911 0.01271 0.02081
Pb4 -0.02548 -0.01802 0.00715
Pb5 0.00174 -0.00536 -0.01326
Pb6 0.00109 -0.00088 -0.00315
Pb7 0.03565 -0.00260 0.04115
Pb8 0.00604 -0.01940 -0.06328
Pb9 -0.00173 0.00124 0.00403
Pb10 0.03013 -0.02064 0.00422
Pb11 -0.00121 -0.00196 -0.01296
Pb12 0.00179 0.00025 0.00115

Pb2 moved by 0.00046 0.00163 -0.01490; energy -186719.444471
Li1 0.00031 -0.00351 0.00217
Li2 -0.00948 0.00909 0.00979
Li3 -0.00060 -0.00052 0.00014
Li4 0.00015 -0.00624 0.00615
Li5 -0.00015 0.00127 0.00113
Li6 0.00928 0.01302 0.00224
Li7 -0.00068 0.00052 -0.00085
Li8 -0.00004 -0.00628 0.00237
O1 -0.00278 0.00176 0.00496
O2 0.00035 0.00253 0.00173
O3 0.00743 0.05352 -0.07985
O4 0.00908 -0.00947 -0.02485
O5 0.00163 -0.00333 -0.00708
O6 0.00324 0.06444 -0.07558
O7 -0.00098 0.00072 -0.00067
O8 0.00068 -0.00090 0.00172
O9 -0.00244 0.00372 0.00108
O10 -0.00156 0.00174 0.00101
O11 0.00046 -0.00599 0.00499
O12 0.00053 0.00234 -0.00427
O13 -0.00373 -0.00905 -0.01136
O14 -0.01489 -0.01298 -0.03710
O15 -0.00123 0.00400 -0.00456
O16 -0.00115 -0.00095 0.00040
O17 0.00154 0.00150 -0.00046
O18 -0.00137 0.00042 -0.00276
O19 0.00235 0.00165 0.00627
O20 0.00150 0.00218 0.00066
O21 -0.00172 0.00368 -0.01343
O22 -0.01172 -0.01690 -0.03913
O23 -0.00138 -0.00488 -0.00739
O24 0.00473 -0.00594 -0.01244
O25 -0.00219 0.00150 -0.00021
O26 0.00153 -0.00075 0.00001
O27 0.00284 -0.00359 -0.00071
O28 0.00107 0.00467 0.00010
O29 0.00044 0.00043 -0.00076
O30 -0.00106 0.00190 -0.00198
O31 0.00328 -0.00762 -0.00992
O32 0.03062 -0.02515 -0.03933
O33 0.00219 0.00380 -0.00568
O34 -0.00020 0.00044 0.00055
O35 0.00022 0.00003 -0.00080
O36 0.00052 0.00027 0.00252
Xe1 0.00004 -0.00001 0.00034
Xe2 0.00037 -0.00005 -0.00172
Xe3 0.00064 0.00060 -0.00091
Xe4 0.00046 0.00028 0.00050
Pb1 0.00340 -0.01415 -0.00059
Pb2 0.01843 -0.09085 0.32207
Pb3 -0.00941 -0.01504 -0.01963
Pb4 0.02206 0.01911 -0.00784
Pb5 0.00177 0.00498 0.01535
Pb6 0.00001 -0.00060 0.00010
Pb7 -0.03731 0.00004 -0.04155
Pb8 -0.00211 0.01844 0.06316
Pb9 0.00127 -0.00224 -0.00360
Pb10 -0.02607 0.01891 -0.00650
Pb11 -0.00189 0.00356 0.01333
Pb12 0.00170 -0.00008 -0.00130

Pb3 moved by 0.01499 -0.00002 0.00039; energy -186719.444354
Li1 -0.00567 0.00170 -0.00265
Li2 -0.00027 -0.00003 0.00013
Li3 0.00311 -0.01280 -0.00674
Li4 0.00027 0.00048 0.00021
Li5 -0.00067 -0.00126 -0.00039
Li6 0.00057 0.00087 0.00030
Li7 -0.00161 0.00287 0.00156
Li8 -0.00039 -0.00039 -0.00015
O1 -0.00311 -0.00156 0.00013
O2 0.08809 -0.00778 -0.02759
O3 0.00099 -0.00701 -0.00344
O4 -0.00703 0.00233 0.00198
O5 -0.00116 0.00119 0.00028
O6 0.00101 -0.00061 0.00247
O7 -0.00103 0.00114 -0.00102
O8 0.00075 -0.00131 0.00204
O9 -0.00275 0.00409 0.00114
O10 -0.00739 0.00335 -0.00032
O11 0.00146 0.00271 0.00031
O12 0.00095 0.00595 -0.00480
O13 -0.00258 -0.00084 -0.00108
O14 -0.00064 -0.00027 -0.00060
O15 -0.00051 -0.00077 0.00071
O16 -0.00002 -0.00065 0.00164
O17 0.00045 0.00105 -0.00191
O18 -0.00030 0.00102 -0.00065
O19 0.01253 -0.01695 0.00503
O20 0.12694 0.01246 0.00083
O21 -0.00177 0.00481 0.00317
O22 0.01815 0.00070 -0.00525
O23 0.00190 0.00037 0.00027
O24 -0.00018 0.00023 -0.00094
O25 -0.00079 0.00060 -0.00033
O26 0.00006 0.00033 -0.00001
O27 0.00324 -0.00382 -0.00114
O28 0.01838 -0.00344 -0.00300
O29 -0.00101 0.00050 -0.00069
O30 0.00012 -0.00887 0.00552
O31 0.00167 -0.00093 0.00017
O32 0.00020 0.00069 0.00030
O33 0.00116 -0.00038 -0.00050
O34 -0.00076 0.00008 0.00014
O35 0.00055 0.00042 -0.00051
O36 0.00009 -0.00033 0.00107
Xe1 0.00005 -0.00012 0.00031
Xe2 0.00035 -0.00004 -0.00172
Xe3 -0.00016 0.00074 0.00020
Xe4 0.00046 0.00035 0.00001
Pb1 0.05956 -0.00414 0.00779
Pb2 -0.00341 -0.00260 0.00905
Pb3 -0.34583 0.02918 0.01716
Pb4 0.00402 0.00304 0.00112
Pb5 0.00124 -0.00192 0.00350
Pb6 0.00050 -0.00077 -0.00196
Pb7 -0.00121 -0.00150 -0.00041
Pb8 0.00292 0.00033 -0.01063
Pb9 0.04341 -0.00802 0.01401
Pb10 -0.00568 -0.00533 -0.00418
Pb11 -0.00135 0.00284 -0.00366
Pb12 0.00216 0.00805 0.00380

Pb3 moved by -0.01499 0.00002 -0.00039; energy -186719.444377
Li1 0.00581 -0.00111 0.00153
Li2 -0.00009 -0.00020 0.00005
Li3 -0.00349 0.01323 0.00778
Li4 -0.00027 0.00051 0.00026
Li5 0.00031 0.00019 0.00122
Li6 -0.00012 0.00063 0.00084
Li7 0.00020 -0.00284 0.00169
Li8 -0.00017 -0.00027 0.00012
O1 0.00373 0.00174 -0.00204
O2 -0.09694 0.00599 0.02800
O3 -0.00131 0.00618 0.00574
O4 0.00720 -0.00051 -0.00008
O5 0.00070 0.00128 -0.00013
O6 -0.00072 0.00001 -0.00183
O7 -0.00118 0.00163 -0.00136
O8 0.00088 -0.00179 0.00252
O9 -0.00059 0.00107 0.00055
O10 0.00618 -0.00167 0.00271
O11 -0.00066 0.00169 -0.00068
O12 -0.00145 -0.00650 0.00446
O13 0.00215 -0.00058 -0.00127
O14 0.00095 -0.00054 -0.00074
O15 -0.00082 -0.00038 -0.00020
O16 0.00140 0.00030 0.00336
O17 -0.00131 0.00041 -0.00343
O18 -0.00159 0.00094 -0.00096
O19 -0.01399 0.01575 -0.00380
O20 -0.11448 -0.00948 -0.00133
O21 0.00184 -0.00457 -0.00303
O22 -0.01840 -0.00152 0.00455
O23 -0.00173 0.00062 -0.00062
O24 -0.00097 0.00039 0.00051
O25 0.00311 -0.00167 -0.00015
O26 -0.00379 0.00224 -0.00015
O27 0.00073 -0.00100 -0.00022
O28 -0.01655 0.00378 0.00081
O29 0.00011 0.00086 0.00073
O30 -0.00094 0.00740 -0.00325
O31 -0.00176 -0.00029 -0.00002
O32 -0.00088 -0.00033 -0.00052
O33 0.00122 -0.00096 -0.00056
O34 0.00241 0.00240 0.00238
O35 -0.00196 -0.00173 -0.00274
O36 0.00019 -0.00036 0.00011
Xe1 0.00006 -0.00010 0.00032
Xe2 0.00035 -0.00004 -0.00173
Xe3 -0.00024 0.00074 0.00026
Xe4 0.00037 0.00039 0.00034
Pb1 -0.05901 0.00260 -0.00500
Pb2 0.00081 0.00251 -0.00990
Pb3 0.34268 -0.03531 -0.02060
Pb4 -0.00731 -0.00187 -0.00199
Pb5 0.00228 0.00158 -0.00150
Pb6 0.00060 -0.00071 -0.00113
Pb7 0.00034 -0.00114 0.00062
Pb8 0.00093 -0.00128 0.01033
Pb9 -0.04372 0.00665 -0.01305
Pb10 0.00947 0.00409 0.00199
Pb11 -0.00176 -0.00120 0.00396
Pb12 0.00115 -0.00784 -0.00386

Pb3 moved by -0.00016 0.01500 0.00016; energy -186719.444677
Li1 0.00188 0.00813 -0.02018
Li2 -0.00023 -0.00104 -0.00008
Li3 -0.01315 0.00403 0.00490
Li4 0.00005 0.00170 0.00170
Li5 -0.00411 0.00654 -0.00144
Li6 0.00023 -0.00026 0.00145
Li7 0.00474 0.00921 -0.00655
Li8 -0.00030 0.00040 0.00108
O1 -0.00426 0.00186 0.00533
O2 -0.01580 0.01216 -0.00030
O3 -0.01002 -0.00563 -0.01112
O4 -0.00046 0.00661 0.00277
O5 0.00013 0.00061 0.00114
O6 0.00005 0.00065 -0.00055
O7 -0.00125 0.00184 -0.00153
O8 0.00096 -0.00203 0.00277
O9 0.00295 -0.00464 -0.00005
O10 0.00519 -0.00003 0.00211
O11 -0.00595 -0.00903 0.00103
O12 0.00351 -0.00586 0.00585
O13 -0.00084 -0.00829 -0.00571
O14 -0.00038 0.00125 -0.00513
O15 -0.00105 -0.00150 -0.00143
O16 0.00628 0.00285 0.01023
O17 -0.00685 -0.00168 -0.00951
O18 0.00045 0.00225 0.00492
O19 -0.01132 0.11452 -0.04326
O20 0.01503 0.01558 -0.00330
O21 0.00850 -0.00104 -0.00844
O22 0.00053 0.01724 -0.00483
O23 -0.00015 0.00013 0.00098
O24 -0.00039 0.00124 -0.00115
O25 0.00277 -0.00205 0.00005
O26 -0.00380 0.00271 -0.00025
O27 -0.00329 0.00372 -0.00027
O28 -0.01461 0.08296 0.02377
O29 0.00455 -0.00777 0.00061
O30 -0.00547 -0.00660 0.00746
O31 0.00045 -0.00529 -0.00245
O32 0.00044 0.00198 -0.00186
O33 0.00168 -0.00158 -0.00252
O34 0.00827 0.00711 0.00664
O35 -0.00634 -0.00585 -0.00683
O36 -0.00126 -0.00200 -0.00399
Xe1 0.00007 -0.00011 0.00031
Xe2 0.00035 -0.00005 -0.00167
Xe3 -0.00023 0.00075 0.00038
Xe4 0.00036 0.00041 0.00020
Pb1 -0.00420 -0.00537 -0.00151
Pb2 -0.00101 -0.00985 0.01259
Pb3 0.03483 -0.30076 0.01226
Pb4 0.00166 0.01130 -0.00178
Pb5 0.00229 0.00643 0.00000
Pb6 0.00040 0.00020 -0.00008
Pb7 -0.00050 -0.00225 0.00297
Pb8 0.00112 -0.00885 0.00921
Pb9 -0.00867 -0.01450 -0.00537
Pb10 -0.00418 0.05026 0.02764
Pb11 -0.00169 0.00809 -0.00091
Pb12 0.02205 0.02921 0.00381

Pb3 moved by 0.00016 -0.01500 -0.00016; energy -186719.444692
Li1 -0.00165 -0.00739 0.01853
Li2 -0.00013 0.00077 0.00027
Li3 0.01249 -0.00379 -0.00382
Li4 -0.00005 -0.00070 -0.00125
Li5 0.00363 -0.00749 0.00225
Li6 0.00022 0.00174 -0.00032
Li7 -0.00626 -0.00931 0.00995
Li8 -0.00026 -0.00106 -0.00113
O1 0.00496 -0.00195 -0.00742
O2 0.01794 -0.01535 -0.00242
O3 0.00998 0.00476 0.01359
O4 0.00064 -0.00480 -0.00102
O5 -0.00058 0.00187 -0.00094
O6 0.00025 -0.00124 0.00118
O7 -0.00096 0.00092 -0.00085
O8 0.00067 -0.00108 0.00179
O9 -0.00629 0.00980 0.00172
O10 -0.00633 0.00191 0.00031
O11 0.00684 0.01344 -0.00139
O12 -0.00383 0.00529 -0.00604
O13 0.00043 0.00689 0.00339
O14 0.00070 -0.00210 0.00383
O15 -0.00028 0.00034 0.00197
O16 -0.00511 -0.00330 -0.00556
O17 0.00622 0.00323 0.00446
O18 -0.00233 -0.00027 -0.00655
O19 0.01158 -0.12713 0.04915
O20 -0.01666 -0.01450 0.00221
O21 -0.00858 0.00118 0.00864
O22 -0.00077 -0.01809 0.00416
O23 0.00030 0.00086 -0.00130
O24 -0.00077 -0.00062 0.00070
O25 -0.00030 0.00089 -0.00051
O26 -0.00007 -0.00007 0.00010
O27 0.00727 -0.00857 -0.00108
O28 0.01558 -0.07314 -0.02268
O29 -0.00550 0.00905 -0.00049
O30 0.00444 0.00521 -0.00513
O31 -0.00055 0.00408 0.00261
O32 -0.00115 -0.00163 0.00167
O33 0.00070 0.00023 0.00149
O34 -0.00674 -0.00467 -0.00421
O35 0.00501 0.00461 0.00367
O36 0.00155 0.00130 0.00520
Xe1 0.00004 -0.00011 0.00032
Xe2 0.00035 -0.00003 -0.00178
Xe3 -0.00017 0.00072 0.00008
Xe4 0.00047 0.00032 0.00015
Pb1 0.00471 0.00260 0.00484
Pb2 -0.00173 0.00998 -0.01341
Pb3 -0.03619 0.30097 -0.01945
Pb4 -0.00502 -0.01005 0.00105
Pb5 0.00126 -0.00675 0.00193
Pb6 0.00070 -0.00168 -0.00305
Pb7 -0.00037 -0.00038 -0.00279
Pb8 0.00284 0.00810 -0.00937
Pb9 0.00827 0.01376 0.00575
Pb10 0.00819 -0.05261 -0.03039
Pb11 -0.00143 -0.00645 0.00116
Pb12 -0.01818 -0.02856 -0.00392

Pb3 moved by -0.00046 -0.00163 0.01490; energy -186719.445341
Li1 -0.00121 -0.02026 0.00797
Li2 -0.00006 -0.00182 -0.00040
Li3 -0.00839 0.00869 0.00234
Li4 0.00010 0.00175 0.00001
Li5 -0.00160 0.00029 -0.00329
Li6 0.00004 -0.00244 0.00454
Li7 -0.00339 -0.00467 0.00198
Li8 -0.00031 0.00221 0.00030
O1 0.00195 0.00424 0.00466
O2 -0.02768 -0.00396 0.02465
O3 -0.00289 -0.01766 0.01414
O4 -0.00256 0.00498 0.00804
O5 -0.00025 0.00296 0.00045
O6 -0.00479 0.00124 -0.00686
O7 -0.00117 0.00169 -0.00143
O8 0.00088 -0.00185 0.00257
O9 -0.00099 0.00126 0.00058
O10 0.00063 -0.00133 0.00469
O11 0.00522 0.00451 0.00572
O12 -0.00415 0.00440 0.00449
O13 -0.00089 -0.00079 0.00125
O14 0.00029 -0.00122 0.00092
O15 -0.00124 -0.00140 0.00006
O16 0.00088 0.00009 0.00266
O17 -0.00065 0.00057 -0.00280
O18 -0.00252 -0.00009 -0.00312
O19 0.00324 -0.04693 0.04658
O20 0.00485 -0.00453 0.01481
O21 0.00046 -0.01261 0.01229
O22 -0.00797 -0.02005 0.07520
O23 0.00013 0.00571 -0.00036
O24 0.00425 0.00133 -0.00624
O25 0.00205 -0.00116 -0.00028
O26 -0.00248 0.00167 -0.00005
O27 0.00119 -0.00127 -0.00045
O28 -0.00390 0.00503 0.02057
O29 -0.00343 0.00135 0.00476
O30 0.00162 0.00337 0.00854
O31 0.00018 -0.00095 0.00244
O32 0.00089 -0.00875 -0.00579
O33 0.00184 -0.00151 -0.00082
O34 0.00154 0.00175 0.00192
O35 -0.00129 -0.00115 -0.00224
O36 0.00110 0.00071 0.00327
Xe1 0.00008 -0.00012 0.00025
Xe2 0.00033 -0.00003 -0.00171
Xe3 -0.00028 0.00076 0.00043
Xe4 0.00038 0.00040 0.00015
Pb1 0.00234 0.00102 -0.02497
Pb2 0.02825 0.02020 0.02093
Pb3 0.03097 0.04927 -0.20698
Pb4 -0.00017 0.00667 -0.01666
Pb5 0.00284 -0.00316 -0.00055
Pb6 0.00043 -0.00073 0.00024
Pb7 -0.00029 0.00113 0.00406
Pb8 -0.02855 0.01829 0.01308
Pb9 0.00642 -0.00364 0.00409
Pb10 0.00132 0.00186 -0.03175
Pb11 -0.00260 -0.00119 -0.00331
Pb12 0.00906 0.00586 -0.00554

Pb3 moved by 0.00046 0.00163 -0.01490; energy -186719.445272
Li1 0.00143 0.02135 -0.00942
Li2 -0.00030 0.00159 0.00059
Li3 0.00790 -0.00844 -0.00152
Li4 -0.00010 -0.00076 0.00046
Li5 0.00118 -0.00136 0.00411
Li6 0.00041 0.00395 -0.00343
Li7 0.00189 0.00468 0.00125
Li8 -0.00025 -0.00289 -0.00033
O1 -0.00132 -0.00431 -0.00664
O2 0.02904 0.00097 -0.02767
O3 0.00279 0.01690 -0.01198
O4 0.00279 -0.00317 -0.00631
O5 -0.00021 -0.00049 -0.00031
O6 0.00511 -0.00183 0.00751
O7 -0.00104 0.00107 -0.00095
O8 0.00075 -0.00125 0.00198
O9 -0.00232 0.00387 0.00110
O10 -0.00195 0.00324 -0.00225
O11 -0.00435 -0.00011 -0.00609
O12 0.00377 -0.00498 -0.00488
O13 0.00047 -0.00061 -0.00359
O14 0.00002 0.00041 -0.00227
O15 -0.00010 0.00026 0.00045
O16 0.00052 -0.00044 0.00236
O17 -0.00024 0.00087 -0.00255
O18 0.00058 0.00202 0.00141
O19 -0.00423 0.04373 -0.04534
O20 -0.00645 0.00581 -0.01621
O21 -0.00049 0.01280 -0.01225
O22 0.00882 0.01979 -0.08519
O23 0.00002 -0.00477 0.00001
O24 -0.00542 -0.00071 0.00579
O25 0.00031 0.00007 -0.00020
O26 -0.00129 0.00092 -0.00009
O27 0.00276 -0.00354 -0.00091
O28 0.00578 -0.00441 -0.02292
O29 0.00250 -0.00001 -0.00470
O30 -0.00255 -0.00472 -0.00640
O31 -0.00028 -0.00026 -0.00231
O32 -0.00160 0.00913 0.00560
O33 0.00054 0.00017 -0.00024
O34 0.00011 0.00073 0.00061
O35 -0.00013 -0.00017 -0.00101
O36 -0.00078 -0.00136 -0.00195
Xe1 0.00003 -0.00010 0.00038
Xe2 0.00037 -0.00005 -0.00174
Xe3 -0.00012 0.00071 0.00003
Xe4 0.00045 0.00034 0.00020
Pb1 -0.00181 -0.00358 0.02855
Pb2 -0.03134 -0.02052 -0.02221
Pb3 -0.03187 -0.05063 0.21904
Pb4 -0.00314 -0.00537 0.01595
Pb5 0.00068 0.00284 0.00257
Pb6 0.00068 -0.00075 -0.00333
Pb7 -0.00059 -0.00378 -0.00387
Pb8 0.03285 -0.01936 -0.01354
Pb9 -0.00681 0.00281 -0.00393
Pb10 0.00253 -0.00332 0.02944
Pb11 -0.00051 0.00282 0.00366
Pb12 -0.00553 -0.00578 0.00534

Pb4 moved by 0.01499 -0.00002 0.00039; energy -186719.444583
Li1 0.00029 0.00041 -0.00064
Li2 -0.00019 -0.00030 0.00009
Li3 -0.00038 0.00032 0.00240
Li4 -0.00250 0.00092 0.00008
Li5 0.00060 -0.01050 0.00182
Li6 0.00024 0.00071 0.00020
Li7 0.00648 0.00630 0.02143
Li8 -0.00016 0.00002 -0.00041
O1 0.01374 -0.00118 0.00340
O2 0.00102 -0.00256 -0.00279
O3 0.03429 0.01470 -0.00642
O4 0.00919 0.00097 0.00146
O5 -0.00067 0.00178 0.00078
O6 -0.00005 0.00103 -0.00062
O7 -0.00100 0.00108 -0.00102
O8 0.00072 -0.00124 0.00198
O9 -0.00557 0.00881 0.00221
O10 0.00107 0.00250 0.00081
O11 0.03502 -0.02587 0.02103
O12 0.00037 0.00211 0.00167
O13 0.01637 0.00137 0.00104
O14 0.00805 -0.00067 0.00048
O15 -0.00077 -0.00008 -0.00026
O16 -0.00112 -0.00117 0.00015
O17 0.00164 0.00149 -0.00043
O18 -0.00133 0.00088 -0.00175
O19 -0.01113 -0.00478 -0.00148
O20 -0.00117 0.00225 0.00056
O21 0.02119 -0.00663 0.00288
O22 -0.00988 -0.00217 -0.00043
O23 -0.00054 0.00084 -0.00004
O24 -0.00117 -0.00089 0.00173
O25 -0.00321 0.00212 -0.00076
O26 0.00300 -0.00148 -0.00006
O27 0.00639 -0.00825 -0.00231
O28 -0.00003 0.00240 -0.00167
O29 0.06065 0.03169 -0.01398
O30 0.00038 -0.00328 -0.00249
O31 -0.01024 0.00090 0.00197
O32 -0.01428 -0.00005 -0.00028
O33 0.00106 -0.00153 0.00200
O34 0.00011 0.00051 0.00068
O35 -0.00033 -0.00016 -0.00149
O36 0.00030 -0.00015 0.00152
Xe1 0.00005 -0.00014 0.00032
Xe2 0.00034 -0.00002 -0.00175
Xe3 -0.00019 0.00073 0.00018
Xe4 0.00042 0.00036 0.00009
Pb1 -0.00223 -0.00125 0.00121
Pb2 0.00002 0.01711 -0.02227
Pb3 0.00536 0.00216 0.00210
Pb4 -0.31176 -0.03334 -0.01569
Pb5 0.00193 -0.00371 -0.00533
Pb6 0.00136 -0.00098 -0.00263
Pb7 0.00007 -0.00123 -0.00084
Pb8 0.00402 -0.01729 0.01869
Pb9 -0.00249 -0.00314 -0.00301
Pb10 0.14160 0.00386 -0.00247
Pb11 -0.00203 0.00367 0.00887
Pb12 0.00706 0.02007 -0.01047

Pb4 moved by -0.01499 0.00002 -0.00039; energy -186719.444635
Li1 -0.00011 0.00030 -0.00060
Li2 -0.00017 0.00008 0.00010
Li3 -0.00002 -0.00011 -0.00153
Li4 0.00250 0.00004 0.00045
Li5 -0.00102 0.00932 -0.00101
Li6 0.00021 0.00079 0.00092
Li7 -0.00797 -0.00618 -0.01787
Li8 -0.00040 -0.00069 0.00035
O1 -0.01322 0.00065 -0.00638
O2 0.00039 -0.00049 0.00011
O3 -0.03220 -0.01341 0.00718
O4 -0.00904 0.00081 0.00035
O5 0.00021 0.00066 -0.00069
O6 0.00037 -0.00164 0.00128
O7 -0.00121 0.00169 -0.00137
O8 0.00091 -0.00186 0.00258
O9 0.00222 -0.00359 -0.00054
O10 -0.00235 -0.00074 0.00157
O11 -0.02978 0.02775 -0.01909
O12 -0.00080 -0.00263 -0.00201
O13 -0.01682 -0.00237 -0.00275
O14 -0.00777 -0.00015 -0.00180
O15 -0.00053 -0.00105 0.00075
O16 0.00253 0.00082 0.00488
O17 -0.00254 -0.00005 -0.00492
O18 -0.00054 0.00110 0.00019
O19 0.00993 0.00280 0.00292
O20 0.00045 -0.00097 -0.00171
O21 -0.02322 0.00842 -0.00417
O22 0.00970 0.00143 -0.00068
O23 0.00070 0.00016 -0.00030
O24 0.00000 0.00149 -0.00216
O25 0.00561 -0.00323 0.00029
O26 -0.00681 0.00409 -0.00009
O27 -0.00240 0.00337 0.00094
O28 0.00188 -0.00143 -0.00036
O29 -0.06758 -0.03427 0.01586
O30 -0.00128 0.00195 0.00475
O31 0.01012 -0.00201 -0.00174
O32 0.01360 0.00043 0.00007
O33 0.00128 0.00021 -0.00308
O34 0.00154 0.00197 0.00185
O35 -0.00108 -0.00116 -0.00177
O36 -0.00003 -0.00055 -0.00036
Xe1 0.00006 -0.00008 0.00031
Xe2 0.00036 -0.00006 -0.00169
Xe3 -0.00021 0.00074 0.00028
Xe4 0.00041 0.00038 0.00026
Pb1 0.00287 -0.00100 0.00200
Pb2 -0.00281 -0.01709 0.02131
Pb3 -0.00597 -0.00454 -0.00113
Pb4 0.30982 0.03725 0.01428
Pb5 0.00135 0.00335 0.00735
Pb6 -0.00025 -0.00051 -0.00043
Pb7 -0.00094 -0.00141 0.00104
Pb8 -0.00001 0.01651 -0.01904
Pb9 0.00218 0.00194 0.00340
Pb10 -0.13763 -0.00500 -0.00026
Pb11 -0.00082 -0.00211 -0.00861
Pb12 -0.00367 -0.02011 0.01043

Pb4 moved by -0.00016 0.01500 0.00016; energy -186719.445264
Li1 0.00008 0.00394 -0.00049
Li2 -0.00017 0.00357 -0.00011
Li3 -0.00086 0.00233 0.00114
Li4 0.00000 -0.00824 0.00159
Li5 -0.00729 0.01103 -0.00408
Li6 0.00024 0.00336 0.00040
Li7 0.00565 -0.00966 0.00430
Li8 -0.00018 -0.00503 -0.00073
O1 0.00257 0.03897 0.06059
O2 -0.00145 -0.00928 -0.00171
O3 0.02095 0.03698 -0.01752
O4 0.00019 -0.00915 0.00006
O5 0.00002 -0.00414 -0.00487
O6 0.00060 -0.00311 0.00180
O7 -0.00105 0.00117 -0.00106
O8 0.00077 -0.00132 0.00210
O9 -0.00154 0.00293 0.00054
O10 -0.00240 -0.00819 0.00474
O11 -0.01540 0.04065 -0.01238
O12 0.00042 -0.01189 0.00154
O13 -0.00281 0.03428 0.03899
O14 0.00049 -0.00028 0.00615
O15 0.00133 0.00201 -0.00570
O16 -0.00081 -0.00093 0.00013
O17 0.00108 0.00127 -0.00102
O18 -0.00134 0.00082 -0.00179
O19 -0.00134 0.00487 -0.00413
O20 0.00156 -0.00624 -0.00163
O21 -0.01179 0.02743 -0.01247
O22 -0.00033 -0.00798 -0.00242
O23 -0.00017 -0.00133 -0.00042
O24 -0.00108 -0.00240 0.00122
O25 -0.00081 0.00059 -0.00033
O26 0.00022 0.00010 -0.00016
O27 0.00190 -0.00272 -0.00062
O28 0.00124 -0.00449 -0.00071
O29 0.03582 0.03646 -0.01012
O30 -0.00165 -0.01084 0.00396
O31 0.00102 0.00742 -0.00188
O32 -0.00077 0.00088 0.00706
O33 -0.00092 0.00245 -0.00712
O34 0.00008 0.00010 0.00043
O35 -0.00006 0.00030 -0.00055
O36 0.00036 -0.00014 0.00143
Xe1 0.00006 -0.00007 0.00032
Xe2 0.00039 -0.00005 -0.00167
Xe3 -0.00019 0.00069 0.00017
Xe4 0.00044 0.00034 0.00021
Pb1 0.00010 0.02161 0.00199
Pb2 -0.00103 0.01604 -0.01705
Pb3 0.00196 0.00931 0.00757
Pb4 -0.03179 -0.22314 -0.07843
Pb5 -0.01517 0.01425 0.01384
Pb6 0.00042 0.00005 0.00198
Pb7 -0.00037 -0.00008 -0.00310
Pb8 0.00234 0.01532 -0.01541
Pb9 -0.00749 0.02108 0.01748
Pb10 -0.00054 -0.06529 0.02617
Pb11 0.01804 0.01625 0.01555
Pb12 0.01047 0.01715 -0.01393

Pb4 moved by 0.00016 -0.01500 -0.00016; energy -186719.445252
Li1 0.00010 -0.00323 -0.00075
Li2 -0.00019 -0.00379 0.00029
Li3 0.00049 -0.00212 -0.00026
Li4 0.00000 0.00923 -0.00108
Li5 0.00708 -0.01227 0.00495
Li6 0.00021 -0.00185 0.00073
Li7 -0.00721 0.00964 -0.00113
Li8 -0.00038 0.00436 0.00069
O1 -0.00193 -0.03880 -0.06010
O2 0.00278 0.00616 -0.00101
O3 -0.01947 -0.03687 0.01872
O4 -0.00002 0.01092 0.00181
O5 -0.00047 0.00655 0.00499
O6 -0.00029 0.00250 -0.00114
O7 -0.00116 0.00160 -0.00133
O8 0.00086 -0.00179 0.00246
O9 -0.00175 0.00216 0.00112
O10 0.00118 0.01009 -0.00242
O11 0.01721 -0.03646 0.01252
O12 -0.00093 0.01140 -0.00183
O13 0.00247 -0.03699 -0.04432
O14 -0.00018 -0.00052 -0.00748
O15 -0.00266 -0.00314 0.00618
O16 0.00221 0.00058 0.00491
O17 -0.00199 0.00017 -0.00436
O18 -0.00053 0.00116 0.00022
O19 0.00015 -0.00663 0.00562
O20 -0.00218 0.00751 0.00047
O21 0.01070 -0.02668 0.01175
O22 0.00014 0.00727 0.00131
O23 0.00033 0.00230 0.00008
O24 -0.00009 0.00301 -0.00164
O25 0.00322 -0.00171 -0.00014
O26 -0.00405 0.00252 0.00001
O27 0.00201 -0.00204 -0.00074
O28 0.00058 0.00545 -0.00135
O29 -0.03844 -0.03551 0.01067
O30 0.00083 0.00950 -0.00167
O31 -0.00112 -0.00864 0.00201
O32 0.00008 -0.00047 -0.00727
O33 0.00329 -0.00378 0.00603
O34 0.00160 0.00240 0.00211
O35 -0.00137 -0.00163 -0.00275
O36 -0.00010 -0.00057 -0.00031
Xe1 0.00005 -0.00015 0.00031
Xe2 0.00032 -0.00003 -0.00178
Xe3 -0.00022 0.00078 0.00028
Xe4 0.00039 0.00040 0.00014
Pb1 0.00052 -0.02391 0.00113
Pb2 -0.00163 -0.01614 0.01609
Pb3 -0.00251 -0.01184 -0.00663
Pb4 0.02869 0.22477 0.07916
Pb5 0.01866 -0.01456 -0.01196
Pb6 0.00069 -0.00152 -0.00504
Pb7 -0.00051 -0.00258 0.00331
Pb8 0.00158 -0.01625 0.01508
Pb9 0.00701 -0.02206 -0.01674
Pb10 0.00432 0.06370 -0.02854
Pb11 -0.02114 -0.01462 -0.01541
Pb12 -0.00720 -0.01699 0.01388

Pb4 moved by -0.00046 -0.00163 0.01490; energy -186719.444416
Li1 -0.00013 0.00020 -0.00261
Li2 -0.00018 0.00085 -0.00046
Li3 0.00057 0.00058 -0.00021
Li4 -0.00018 0.00122 0.01311
Li5 0.00052 -0.00538 -0.00463
Li6 0.00029 0.00059 0.00107
Li7 0.01728 0.00455 0.01423
Li8 -0.00020 -0.00014 0.00074
O1 0.01203 0.04541 0.13213
O2 -0.00265 -0.00719 0.00753
O3 -0.01622 -0.02447 0.03215
O4 -0.00063 0.00689 0.00567
O5 0.00024 -0.00361 -0.00471
O6 0.00031 0.00020 -0.00015
O7 -0.00115 0.00166 -0.00138
O8 0.00086 -0.00180 0.00246
O9 -0.00344 0.00563 0.00119
O10 -0.00102 0.00560 0.00751
O11 0.01276 -0.01469 0.03356
O12 -0.00069 -0.00816 0.00990
O13 -0.00479 0.03051 0.07196
O14 -0.00004 0.00597 -0.00681
O15 0.00084 -0.00112 -0.00569
O16 0.00077 -0.00042 0.00159
O17 -0.00036 0.00069 -0.00260
O18 -0.00073 0.00147 0.00013
O19 -0.00275 -0.00470 0.01266
O20 0.00155 -0.00371 0.01028
O21 0.00945 -0.01784 0.02610
O22 -0.00011 0.00581 0.00799
O23 -0.00016 0.00034 0.00157
O24 -0.00076 0.00075 -0.00060
O25 0.00326 -0.00192 -0.00008
O26 -0.00386 0.00258 -0.00030
O27 0.00425 -0.00523 -0.00101
O28 0.00033 0.00175 0.00333
O29 -0.02368 -0.01702 0.02312
O30 -0.00196 -0.00629 0.01475
O31 0.00144 -0.00165 0.00946
O32 -0.00015 0.00243 -0.00245
O33 -0.00030 -0.00112 -0.00791
O34 -0.00135 -0.00041 -0.00002
O35 0.00054 0.00079 0.00051
O36 0.00009 -0.00072 -0.00034
Xe1 0.00009 -0.00005 0.00027
Xe2 0.00038 -0.00008 -0.00162
Xe3 -0.00026 0.00074 0.00046
Xe4 0.00038 0.00041 -0.00010
Pb1 0.00159 0.00256 -0.01865
Pb2 -0.00564 -0.01685 0.00789
Pb3 0.00126 -0.00378 -0.01679
Pb4 0.00499 -0.05033 -0.34468
Pb5 -0.01660 0.01632 0.00632
Pb6 0.00010 0.00070 0.00408
Pb7 -0.00051 -0.00281 0.00480
Pb8 0.00544 -0.01598 0.00653
Pb9 -0.01187 0.03298 0.00434
Pb10 0.00155 0.03163 -0.05508
Pb11 0.02006 0.01957 0.00251
Pb12 -0.00087 -0.01395 -0.00316

Pb4 moved by 0.00046 0.00163 -0.01490; energy -186719.444444
Li1 0.00031 0.00050 0.00138
Li2 -0.00018 -0.00108 0.00066
Li3 -0.00095 -0.00036 0.00108
Li4 0.00017 -0.00028 -0.01296
Li5 -0.00092 0.00433 0.00539
Li6 0.00016 0.00092 0.00006
Li7 -0.01836 -0.00439 -0.01080
Li8 -0.00036 -0.00052 -0.00078
O1 -0.01100 -0.03979 -0.12483
O2 0.00397 0.00408 -0.01014
O3 0.01719 0.02458 -0.03017
O4 0.00081 -0.00509 -0.00387
O5 -0.00070 0.00606 0.00481
O6 -0.00002 -0.00082 0.00078
O7 -0.00106 0.00111 -0.00100
O8 0.00077 -0.00130 0.00208
O9 0.00010 -0.00045 0.00049
O10 -0.00025 -0.00381 -0.00509
O11 -0.01116 0.01877 -0.03371
O12 0.00022 0.00767 -0.01026
O13 0.00453 -0.03580 -0.07892
O14 0.00035 -0.00692 0.00555
O15 -0.00220 0.00002 0.00622
O16 0.00063 0.00006 0.00343
O17 -0.00054 0.00075 -0.00279
O18 -0.00114 0.00050 -0.00171
O19 0.00154 0.00293 -0.01109
O20 -0.00220 0.00500 -0.01135
O21 -0.01037 0.01873 -0.02643
O22 -0.00008 -0.00650 -0.00911
O23 0.00032 0.00063 -0.00194
O24 -0.00040 -0.00015 0.00016
O25 -0.00086 0.00081 -0.00038
O26 0.00005 0.00002 0.00013
O27 -0.00028 0.00039 -0.00037
O28 0.00149 -0.00077 -0.00539
O29 0.02249 0.01816 -0.02334
O30 0.00109 0.00495 -0.01253
O31 -0.00157 0.00040 -0.00939
O32 -0.00055 -0.00204 0.00220
O33 0.00270 -0.00018 0.00688
O34 0.00292 0.00284 0.00251
O35 -0.00187 -0.00207 -0.00374
O36 0.00018 0.00002 0.00149
Xe1 0.00002 -0.00017 0.00035
Xe2 0.00032 0.00000 -0.00183
Xe3 -0.00015 0.00073 -0.00001
Xe4 0.00045 0.00033 0.00044
Pb1 -0.00096 -0.00485 0.02179
Pb2 0.00300 0.01687 -0.00867
Pb3 -0.00184 0.00117 0.01768
Pb4 -0.00971 0.04855 0.33997
Pb5 0.02024 -0.01685 -0.00434
Pb6 0.00100 -0.00221 -0.00716
Pb7 -0.00037 0.00018 -0.00460
Pb8 -0.00155 0.01512 -0.00666
Pb9 0.01136 -0.03365 -0.00380
Pb10 0.00227 -0.03312 0.05280
Pb11 -0.02332 -0.01817 -0.00221
Pb12 0.00427 0.01413 0.00294

Pb5 moved by 0.01499 -0.00002 0.00039; energy -186719.444412
Li1 0.00310 -0.01431 0.01246
Li2 0.00165 0.01009 0.00125
Li3 -0.00001 0.00005 0.00042
Li4 0.00499 -0.01215 0.00687
Li5 -0.00309 -0.00138 -0.00053
Li6 0.00054 -0.00676 -0.00389
Li7 -0.00059 0.00009 0.00177
Li8 0.00280 0.01182 -0.00966
O1 0.00043 -0.00144 -0.00329
O2 0.00078 -0.00166 -0.00136
O3 0.00817 0.00035 0.00081
O4 -0.00036 -0.00053 0.00260
O5 0.03590 0.03216 0.01883
O6 0.00376 -0.00043 0.00118
O7 -0.00113 0.00144 -0.00124
O8 0.00083 -0.00163 0.00236
O9 -0.00167 0.00250 0.00080
O10 -0.00103 -0.00030 -0.00029
O11 0.00962 0.00285 -0.00172
O12 0.01662 0.00326 -0.00314
O13 0.02756 -0.01228 -0.00383
O14 -0.00010 0.00163 -0.00088
O15 0.02077 -0.00654 0.01126
O16 0.00080 -0.00015 0.00260
O17 -0.00055 0.00068 -0.00280
O18 -0.00097 0.00097 -0.00092
O19 -0.00074 0.00032 0.00143
O20 -0.00054 0.00094 -0.00099
O21 -0.00929 0.00005 -0.00073
O22 0.00070 0.00216 -0.00261
O23 0.06228 -0.04846 -0.02139
O24 -0.00447 0.00020 0.00096
O25 0.00139 -0.00063 -0.00030
O26 -0.00203 0.00136 0.00000
O27 0.00199 -0.00236 -0.00068
O28 0.00168 0.00024 0.00017
O29 -0.01230 0.00070 -0.00093
O30 -0.01260 0.00078 -0.00322
O31 0.03624 0.01968 0.00610
O32 -0.00021 -0.00261 0.00095
O33 -0.01591 0.00048 0.00251
O34 0.00087 0.00122 0.00127
O35 -0.00073 -0.00065 -0.00165
O36 0.00017 -0.00032 0.00068
Xe1 0.00010 0.00008 0.00009
Xe2 0.00041 -0.00011 -0.00167
Xe3 -0.00019 0.00074 0.00016
Xe4 0.00042 0.00037 0.00018
Pb1 0.00519 0.00406 -0.00499
Pb2 -0.00364 -0.00061 -0.00092
Pb3 -0.00079 -0.00081 0.00157
Pb4 -0.00103 -0.01566 -0.02050
Pb5 -0.33855 0.02574 -0.04092
Pb6 0.01006 -0.01474 0.02813
Pb7 -0.00042 -0.00099 0.00001
Pb8 0.00414 -0.00055 -0.00066
Pb9 -0.00030 -0.00035 0.00044
Pb10 0.00251 0.01610 0.02310
Pb11 0.14538 0.00499 0.00361
Pb12 0.00137 0.00027 0.00100

Pb5 moved by -0.01499 0.00002 -0.00039; energy -186719.444370
Li1 -0.00299 0.01482 -0.01358
Li2 -0.00199 -0.01040 -0.00105
Li3 -0.00039 0.00016 0.00043
Li4 -0.00493 0.01333 -0.00645
Li5 0.00268 0.00029 0.00126
Li6 -0.00007 0.00821 0.00499
Li7 -0.00089 -0.00004 0.00146
Li8 -0.00345 -0.01234 0.00956
O1 0.00017 0.00141 0.00133
O2 0.00059 -0.00143 -0.00127
O3 -0.00835 -0.00125 0.00141
O4 0.00050 0.00232 -0.00084
O5 -0.04026 -0.03205 -0.02127
O6 -0.00344 -0.00016 -0.00055
O7 -0.00108 0.00133 -0.00114
O8 0.00080 -0.00148 0.00220
O9 -0.00164 0.00263 0.00088
O10 -0.00029 0.00209 0.00270
O11 -0.00874 0.00158 0.00135
O12 -0.01700 -0.00335 0.00220
O13 -0.03030 0.01292 0.00281
O14 0.00040 -0.00246 -0.00048
O15 -0.02202 0.00495 -0.01029
O16 0.00064 -0.00019 0.00247
O17 -0.00037 0.00075 -0.00260
O18 -0.00088 0.00103 -0.00060
O19 -0.00044 -0.00215 0.00005
O20 -0.00012 0.00039 -0.00014
O21 0.00930 0.00012 0.00079
O22 -0.00088 -0.00291 0.00145
O23 -0.05690 0.04523 0.01935
O24 0.00330 0.00041 -0.00141
O25 0.00101 -0.00048 -0.00017
O26 -0.00177 0.00125 -0.00015
O27 0.00196 -0.00245 -0.00068
O28 0.00015 0.00071 -0.00222
O29 0.01136 0.00064 0.00097
O30 0.01166 -0.00206 0.00538
O31 -0.03361 -0.01821 -0.00445
O32 -0.00048 0.00300 -0.00115
O33 0.01824 -0.00183 -0.00353
O34 0.00079 0.00127 0.00127
O35 -0.00069 -0.00068 -0.00162
O36 0.00009 -0.00040 0.00043
Xe1 0.00001 -0.00031 0.00054
Xe2 0.00029 0.00003 -0.00177
Xe3 -0.00021 0.00073 0.00030
Xe4 0.00041 0.00037 0.00017
Pb1 -0.00428 -0.00635 0.00818
Pb2 0.00081 0.00051 0.00011
Pb3 0.00017 -0.00172 -0.00058
Pb4 -0.00230 0.01709 0.01987
Pb5 0.33966 -0.02469 0.04439
Pb6 -0.00878 0.01337 -0.03160
Pb7 -0.00046 -0.00168 0.00020
Pb8 -0.00008 -0.00039 0.00052
Pb9 -0.00013 -0.00066 -0.00003
Pb10 0.00137 -0.01743 -0.02537
Pb11 -0.14824 -0.00330 -0.00295
Pb12 0.00212 -0.00011 -0.00104

Pb5 moved by -0.00016 0.01500 0.00016; energy -186719.444725
Li1 -0.01500 0.01345 -0.01288
Li2 0.00821 0.01131 0.00560
Li3 -0.00044 0.00044 -0.00077
Li4 -0.01387 0.01549 -0.00732
Li5 -0.00094 -0.00776 -0.00352
Li6 -0.00277 0.00745 0.00487
Li7 -0.00054 0.00087 0.00310
Li8 0.01268 0.01232 -0.00867
O1 0.00099 -0.00296 -0.00309
O2 0.00152 -0.00521 0.00217
O3 -0.00030 -0.00984 0.00097
O4 -0.00341 -0.01104 -0.00230
O5 0.01692 0.03900 0.00310
O6 -0.00116 -0.01048 -0.00343
O7 -0.00110 0.00141 -0.00120
O8 0.00081 -0.00155 0.00225
O9 -0.00203 0.00340 0.00111
O10 -0.00607 0.00476 0.01040
O11 0.00049 0.00279 -0.00703
O12 -0.00453 0.05144 -0.04864
O13 -0.01842 0.03083 0.00860
O14 0.00103 -0.00794 0.00072
O15 0.00285 0.07103 -0.04927
O16 0.00030 -0.00045 0.00189
O17 0.00004 0.00091 -0.00217
O18 -0.00103 0.00081 -0.00135
O19 -0.00077 -0.00503 -0.00063
O20 -0.00051 -0.00097 0.00049
O21 -0.00019 -0.00776 0.00109
O22 0.00133 -0.00784 0.00025
O23 -0.03408 0.05707 0.01787
O24 -0.00040 -0.00455 -0.00170
O25 0.00224 -0.00124 0.00021
O26 -0.00316 0.00206 -0.00024
O27 0.00248 -0.00294 -0.00095
O28 0.00338 0.00030 0.00340
O29 0.00080 0.00397 -0.00806
O30 -0.00245 0.00712 0.00684
O31 0.02373 0.04495 0.01423
O32 -0.00133 -0.00722 0.00009
O33 0.00212 0.00882 0.00301
O34 -0.00009 0.00073 0.00068
O35 -0.00007 -0.00019 -0.00101
O36 0.00031 -0.00014 0.00105
Xe1 0.00006 -0.00001 0.00008
Xe2 0.00030 0.00004 -0.00166
Xe3 -0.00025 0.00073 0.00009
Xe4 0.00042 0.00037 0.00016
Pb1 0.02141 0.01809 -0.01585
Pb2 -0.00394 0.01813 -0.00382
Pb3 -0.00195 0.00531 -0.00186
Pb4 -0.00577 0.01514 0.01809
Pb5 0.02682 -0.29617 0.08541
Pb6 -0.01459 -0.02128 -0.00126
Pb7 0.00091 0.00231 0.00162
Pb8 0.00482 0.01215 -0.00137
Pb9 0.00001 0.00303 -0.00023
Pb10 0.00590 0.01680 0.01754
Pb11 -0.00553 -0.06420 -0.02522
Pb12 0.00380 -0.00811 -0.00161

Pb5 moved by 0.00016 -0.01500 -0.00016; energy -186719.444736
Li1 0.01548 -0.01286 0.01189
Li2 -0.00879 -0.01168 -0.00550
Li3 0.00004 -0.00022 0.00163
Li4 0.01355 -0.01429 0.00763
Li5 0.00054 0.00670 0.00428
Li6 0.00333 -0.00597 -0.00380
Li7 -0.00094 -0.00082 0.00014
Li8 -0.01298 -0.01287 0.00845
O1 -0.00038 0.00292 0.00109
O2 -0.00016 0.00211 -0.00481
O3 0.00013 0.00890 0.00118
O4 0.00364 0.01286 0.00402
O5 -0.01811 -0.03662 -0.00345
O6 0.00152 0.01004 0.00417
O7 -0.00112 0.00136 -0.00118
O8 0.00082 -0.00156 0.00231
O9 -0.00128 0.00174 0.00057
O10 0.00477 -0.00296 -0.00797
O11 0.00039 0.00166 0.00664
O12 0.00367 -0.05435 0.05223
O13 0.01650 -0.03129 -0.01014
O14 -0.00067 0.00709 -0.00207
O15 -0.00460 -0.06980 0.04586
O16 0.00114 0.00011 0.00317
O17 -0.00096 0.00052 -0.00322
O18 -0.00083 0.00117 -0.00018
O19 -0.00042 0.00320 0.00209
O20 -0.00016 0.00227 -0.00163
O21 0.00018 0.00798 -0.00105
O22 -0.00156 0.00713 -0.00146
O23 0.03680 -0.05722 -0.01893
O24 -0.00077 0.00513 0.00127
O25 0.00015 0.00013 -0.00068
O26 -0.00064 0.00056 0.00009
O27 0.00147 -0.00187 -0.00042
O28 -0.00157 0.00064 -0.00546
O29 -0.00176 -0.00260 0.00810
O30 0.00156 -0.00850 -0.00459
O31 -0.02181 -0.04488 -0.01309
O32 0.00057 0.00757 -0.00030
O33 0.00026 -0.01008 -0.00406
O34 0.00175 0.00176 0.00186
O35 -0.00135 -0.00114 -0.00225
O36 -0.00004 -0.00058 0.00008
Xe1 0.00005 -0.00022 0.00055
Xe2 0.00040 -0.00012 -0.00179
Xe3 -0.00015 0.00074 0.00037
Xe4 0.00041 0.00037 0.00019
Pb1 -0.02079 -0.02037 0.01923
Pb2 0.00112 -0.01824 0.00306
Pb3 0.00135 -0.00783 0.00291
Pb4 0.00234 -0.01384 -0.01873
Pb5 -0.02513 0.29483 -0.08420
Pb6 0.01580 0.01969 -0.00171
Pb7 -0.00183 -0.00498 -0.00146
Pb8 -0.00075 -0.01310 0.00125
Pb9 -0.00045 -0.00404 0.00065
Pb10 -0.00190 -0.01823 -0.01977
Pb11 0.00246 0.06568 0.02552
Pb12 -0.00029 0.00828 0.00151

Pb5 moved by -0.00046 -0.00163 0.01490; energy -186719.444580
Li1 0.01384 -0.01041 -0.00413
Li2 -0.00083 0.00591 -0.00606
Li3 0.00067 -0.00046 0.00133
Li4 0.00916 -0.00885 -0.01011
Li5 0.00037 -0.00263 0.01687
Li6 -0.00080 0.00632 -0.00025
Li7 -0.00078 0.00075 0.00233
Li8 -0.01137 -0.01382 -0.00646
O1 0.00111 -0.00103 -0.00145
O2 -0.00044 0.00106 -0.00426
O3 -0.00040 -0.00400 0.00524
O4 0.00422 0.01176 0.01225
O5 0.01293 0.01062 0.03611
O6 0.00002 -0.00522 0.00527
O7 -0.00120 0.00177 -0.00142
O8 0.00091 -0.00192 0.00264
O9 -0.00057 0.00064 0.00048
O10 0.00622 -0.00142 -0.00757
O11 -0.00046 -0.00590 -0.00486
O12 0.00330 -0.05702 0.09031
O13 -0.00943 0.01309 0.02751
O14 -0.00198 0.00405 0.00665
O15 -0.00363 -0.06279 0.08122
O16 0.00290 0.00085 0.00518
O17 -0.00285 -0.00023 -0.00531
O18 -0.00033 0.00173 0.00182
O19 -0.00098 -0.00159 0.00097
O20 -0.00079 0.00025 0.00051
O21 0.00081 -0.00224 0.00233
O22 -0.00279 0.00256 0.00601
O23 -0.01183 0.01025 0.02793
O24 -0.00065 -0.00402 0.00415
O25 0.00426 -0.00235 -0.00055
O26 -0.00489 0.00307 -0.00003
O27 0.00068 -0.00063 -0.00042
O28 -0.00185 -0.00008 -0.00458
O29 -0.00010 0.00153 -0.00154
O30 0.00500 -0.00212 0.01163
O31 0.00803 0.01472 0.02572
O32 0.00090 0.00312 0.00570
O33 -0.00578 0.00460 0.01504
O34 0.00254 0.00255 0.00246
O35 -0.00215 -0.00179 -0.00294
O36 -0.00039 -0.00117 -0.00189
Xe1 0.00013 0.00004 0.00028
Xe2 0.00003 0.00006 -0.00106
Xe3 -0.00025 0.00065 0.00039
Xe4 0.00043 0.00033 0.00016
Pb1 -0.02683 -0.02273 0.01331
Pb2 0.00047 -0.00343 -0.01445
Pb3 0.00244 -0.00295 -0.00089
Pb4 -0.00777 0.01235 0.00472
Pb5 -0.02309 0.11842 -0.30615
Pb6 0.03820 -0.00051 0.03354
Pb7 0.00013 -0.00111 -0.00167
Pb8 0.00038 -0.00169 -0.01322
Pb9 -0.00134 -0.00091 0.00126
Pb10 0.00737 0.00886 -0.00065
Pb11 0.00009 -0.01782 -0.05304
Pb12 -0.00098 0.00090 0.00350

Pb5 moved by 0.00046 0.00163 -0.01490; energy -186719.444543
Li1 -0.01354 0.01100 0.00280
Li2 0.00049 -0.00609 0.00628
Li3 -0.00107 0.00066 -0.00046
Li4 -0.00919 0.00987 0.01069
Li5 -0.00078 0.00148 -0.01567
Li6 0.00126 -0.00482 0.00143
Li7 -0.00070 -0.00068 0.00092
Li8 0.01090 0.01326 0.00655
O1 -0.00049 0.00098 -0.00053
O2 0.00182 -0.00413 0.00163
O3 0.00024 0.00313 -0.00297
O4 -0.00401 -0.00991 -0.01045
O5 -0.01409 -0.00845 -0.03610
O6 0.00029 0.00462 -0.00466
O7 -0.00101 0.00098 -0.00095
O8 0.00072 -0.00117 0.00190
O9 -0.00275 0.00450 0.00121
O10 -0.00744 0.00325 0.00994
O11 0.00133 0.01013 0.00443
O12 -0.00439 0.05056 -0.08460
O13 0.00863 -0.01413 -0.02993
O14 0.00231 -0.00489 -0.00804
O15 0.00150 0.06764 -0.08667
O16 -0.00150 -0.00120 -0.00015
O17 0.00196 0.00167 -0.00004
O18 -0.00153 0.00025 -0.00337
O19 -0.00021 -0.00024 0.00052
O20 0.00011 0.00106 -0.00161
O21 -0.00082 0.00244 -0.00224
O22 0.00257 -0.00328 -0.00713
O23 0.01172 -0.00916 -0.02800
O24 -0.00052 0.00461 -0.00461
O25 -0.00189 0.00125 0.00008
O26 0.00111 -0.00046 -0.00012
O27 0.00327 -0.00418 -0.00094
O28 0.00362 0.00109 0.00249
O29 -0.00087 -0.00020 0.00166
O30 -0.00585 0.00071 -0.00929
O31 -0.00805 -0.01579 -0.02573
O32 -0.00161 -0.00272 -0.00593
O33 0.00824 -0.00589 -0.01638
O34 -0.00087 -0.00005 0.00008
O35 0.00072 0.00046 -0.00033
O36 0.00066 0.00046 0.00304
Xe1 -0.00002 -0.00027 0.00035
Xe2 0.00067 -0.00014 -0.00239
Xe3 -0.00016 0.00083 0.00007
Xe4 0.00040 0.00041 0.00019
Pb1 0.02726 0.02015 -0.00998
Pb2 -0.00327 0.00329 0.01365
Pb3 -0.00302 0.00036 0.00185
Pb4 0.00432 -0.01095 -0.00562
Pb5 0.03008 -0.11887 0.30841
Pb6 -0.03784 -0.00089 -0.03716
Pb7 -0.00101 -0.00154 0.00190
Pb8 0.00366 0.00071 0.01308
Pb9 0.00089 -0.00011 -0.00085
Pb10 -0.00339 -0.01026 -0.00190
Pb11 -0.00335 0.01941 0.05335
Pb12 0.00449 -0.00071 -0.00361

Pb6 moved by 0.01499 -0.00002 0.00039; energy -186719.446012
Li1 -0.00010 0.00039 -0.00065
Li2 -0.00033 -0.00050 0.00022
Li3 -0.00021 0.00010 0.00038
Li4 -0.01175 0.00177 0.00155
Li5 -0.00020 -0.00051 0.00034
Li6 0.00096 0.00106 0.00062
Li7 -0.00074 -0.00001 0.00155
Li8 0.01031 -0.00065 0.00011
O1 0.00019 0.00004 -0.00090
O2 0.00072 -0.00155 -0.00124
O3 -0.00019 -0.00027 0.00108
O4 0.00008 0.00097 0.00084
O5 0.02517 -0.00067 0.00144
O6 0.00009 0.00067 -0.00045
O7 -0.00121 0.00142 -0.00124
O8 0.00083 -0.00157 0.00226
O9 -0.00161 0.00250 0.00082
O10 -0.00082 0.00093 0.00129
O11 0.00055 0.00226 0.00033
O12 -0.00079 -0.00152 0.00176
O13 0.00923 -0.00111 -0.00149
O14 0.00266 -0.00029 -0.00077
O15 0.04720 0.02958 0.02441
O16 0.00071 -0.00017 0.00253
O17 -0.00046 0.00072 -0.00270
O18 -0.00094 0.00098 -0.00082
O19 -0.00056 -0.00084 0.00081
O20 -0.00031 0.00075 -0.00058
O21 -0.00010 0.00016 0.00041
O22 -0.00001 -0.00033 -0.00053
O23 -0.01020 -0.00006 -0.00015
O24 -0.00051 -0.00037 0.00043
O25 0.00123 -0.00057 -0.00024
O26 -0.00194 0.00133 -0.00007
O27 0.00192 -0.00234 -0.00067
O28 0.00100 0.00053 -0.00097
O29 -0.00029 0.00071 -0.00031
O30 -0.00044 0.00023 -0.00080
O31 -0.01061 -0.00085 -0.00057
O32 -0.00253 0.00039 -0.00018
O33 0.04913 -0.03444 -0.02685
O34 0.00085 0.00126 0.00128
O35 -0.00073 -0.00068 -0.00164
O36 0.00014 -0.00034 0.00060
Xe1 -0.00010 0.00008 0.00002
Xe2 0.00376 -0.00137 -0.00258
Xe3 -0.00015 0.00079 0.00023
Xe4 0.00040 0.00037 0.00018
Pb1 0.00089 -0.00116 0.00158
Pb2 -0.00133 0.00068 0.00019
Pb3 -0.00035 -0.00139 0.00039
Pb4 -0.00087 0.00061 -0.00069
Pb5 0.01089 -0.01573 0.03901
Pb6 -0.12456 0.00658 -0.00593
Pb7 -0.00121 -0.00148 0.00022
Pb8 0.00205 -0.00177 -0.00059
Pb9 -0.00019 -0.00054 0.00015
Pb10 0.00140 -0.00087 -0.00164
Pb11 0.00220 0.01598 -0.03193
Pb12 0.00176 0.00012 -0.00001

Pb6 moved by -0.01499 0.00002 -0.00039; energy -186719.446001
Li1 0.00027 0.00031 -0.00057
Li2 -0.00003 0.00031 -0.00003
Li3 -0.00018 0.00011 0.00046
Li4 0.01172 -0.00087 -0.00116
Li5 -0.00019 -0.00058 0.00046
Li6 -0.00051 0.00042 0.00052
Li7 -0.00074 0.00006 0.00168
Li8 -0.01087 0.00004 -0.00003
O1 0.00040 -0.00007 -0.00108
O2 0.00065 -0.00151 -0.00141
O3 0.00003 -0.00061 0.00116
O4 0.00009 0.00083 0.00096
O5 -0.02562 0.00352 -0.00150
O6 0.00023 -0.00128 0.00108
O7 -0.00100 0.00135 -0.00115
O8 0.00081 -0.00154 0.00229
O9 -0.00168 0.00260 0.00085
O10 -0.00045 0.00083 0.00110
O11 0.00034 0.00217 -0.00069
O12 0.00036 0.00099 -0.00208
O13 -0.00963 -0.00024 -0.00087
O14 -0.00234 -0.00054 -0.00060
O15 -0.04561 -0.02862 -0.02136
O16 0.00074 -0.00016 0.00255
O17 -0.00049 0.00070 -0.00273
O18 -0.00091 0.00102 -0.00069
O19 -0.00062 -0.00096 0.00067
O20 -0.00037 0.00055 -0.00053
O21 0.00008 0.00000 -0.00034
O22 -0.00019 -0.00042 -0.00062
O23 0.01035 0.00104 -0.00034
O24 -0.00068 0.00096 -0.00087
O25 0.00122 -0.00057 -0.00023
O26 -0.00192 0.00132 -0.00009
O27 0.00199 -0.00242 -0.00069
O28 0.00079 0.00041 -0.00108
O29 -0.00067 0.00068 0.00034
O30 -0.00045 -0.00158 0.00305
O31 0.01050 -0.00038 0.00069
O32 0.00184 0.00001 -0.00004
O33 -0.04891 0.03517 0.02829
O34 0.00083 0.00124 0.00127
O35 -0.00072 -0.00067 -0.00164
O36 0.00012 -0.00038 0.00047
Xe1 0.00021 -0.00031 0.00061
Xe2 -0.00300 0.00121 -0.00092
Xe3 -0.00025 0.00069 0.00022
Xe4 0.00043 0.00037 0.00017
Pb1 -0.00026 -0.00110 0.00157
Pb2 -0.00149 -0.00078 -0.00098
Pb3 -0.00023 -0.00117 0.00057
Pb4 -0.00244 0.00068 -0.00011
Pb5 -0.00753 0.01519 -0.03651
Pb6 0.12482 -0.01223 -0.00258
Pb7 0.00033 -0.00114 0.00002
Pb8 0.00200 0.00083 0.00045
Pb9 -0.00025 -0.00048 0.00024
Pb10 0.00246 -0.00058 -0.00073
Pb11 -0.00510 -0.01448 0.03252
Pb12 0.00173 0.00005 -0.00012

Pb6 moved by -0.00016 0.01500 0.00016; energy -186719.446132
Li1 -0.00003 0.00050 -0.00031
Li2 -0.00043 0.00504 -0.00256
Li3 -0.00015 0.00010 0.00036
Li4 0.00131 0.01259 0.01991
Li5 -0.00024 -0.00120 0.00022
Li6 0.00064 0.00177 -0.00080
Li7 -0.00072 0.00012 0.00182
Li8 -0.00119 0.00258 0.00184
O1 0.00044 -0.00049 -0.00146
O2 0.00072 -0.00186 -0.00118
O3 0.00024 -0.00103 0.00060
O4 0.00023 -0.00100 0.00100
O5 -0.00098 0.04277 -0.02411
O6 0.00044 -0.00404 0.00123
O7 -0.00105 0.00126 -0.00097
O8 0.00078 -0.00136 0.00209
O9 -0.00175 0.00273 0.00091
O10 -0.00082 0.00116 0.00178
O11 0.00066 0.00235 -0.00103
O12 0.00056 -0.00142 0.00364
O13 -0.00089 0.00221 -0.00454
O14 0.00005 -0.00602 -0.00207
O15 0.02409 0.03623 0.02033
O16 0.00078 -0.00016 0.00258
O17 -0.00051 0.00069 -0.00275
O18 -0.00086 0.00106 -0.00048
O19 -0.00063 -0.00141 0.00046
O20 -0.00044 0.00030 -0.00044
O21 -0.00030 -0.00036 -0.00063
O22 -0.00004 -0.00100 -0.00079
O23 -0.00080 0.00632 0.00083
O24 -0.00086 -0.00371 0.00087
O25 0.00169 -0.00083 -0.00016
O26 -0.00242 0.00160 -0.00011
O27 0.00209 -0.00253 -0.00073
O28 0.00100 0.00033 -0.00056
O29 -0.00066 0.00135 -0.00091
O30 -0.00140 -0.00127 0.00450
O31 0.00128 -0.00236 -0.00532
O32 -0.00032 -0.00229 -0.00096
O33 -0.03206 0.04447 0.03013
O34 0.00070 0.00118 0.00119
O35 -0.00060 -0.00061 -0.00154
O36 0.00009 -0.00043 0.00030
Xe1 0.00027 0.00107 -0.00135
Xe2 -0.00104 0.00071 -0.00086
Xe3 -0.00021 0.00063 0.00012
Xe4 0.00043 0.00030 0.00017
Pb1 0.00072 0.00062 -0.00026
Pb2 -0.00116 0.00336 -0.00016
Pb3 -0.00033 -0.00031 0.00064
Pb4 -0.00195 0.00144 0.00120
Pb5 -0.01207 -0.02054 -0.00156
Pb6 0.01241 -0.10656 -0.04254
Pb7 -0.00046 0.00355 0.00031
Pb8 0.00187 0.00316 0.00012
Pb9 -0.00029 -0.00004 0.00034
Pb10 0.00221 0.00101 0.00169
Pb11 0.01020 -0.02072 0.00059
Pb12 0.00179 -0.00104 -0.00057

Pb6 moved by 0.00016 -0.01500 -0.00016; energy -186719.446152
Li1 0.00021 0.00021 -0.00092
Li2 0.00007 -0.00532 0.00286
Li3 -0.00025 0.00011 0.00050
Li4 -0.00129 -0.01151 -0.01904
Li5 -0.00016 0.00012 0.00058
Li6 -0.00019 -0.00026 0.00195
Li7 -0.00077 -0.00008 0.00140
Li8 0.00062 -0.00329 -0.00185
O1 0.00017 0.00047 -0.00051
O2 0.00064 -0.00121 -0.00147
O3 -0.00041 0.00017 0.00163
O4 -0.00006 0.00279 0.00077
O5 0.00055 -0.04134 0.02613
O6 -0.00015 0.00347 -0.00063
O7 -0.00116 0.00151 -0.00142
O8 0.00086 -0.00175 0.00248
O9 -0.00154 0.00237 0.00076
O10 -0.00046 0.00060 0.00061
O11 0.00022 0.00209 0.00069
O12 -0.00102 0.00089 -0.00400
O13 0.00047 -0.00357 0.00221
O14 0.00025 0.00516 0.00065
O15 -0.02451 -0.03736 -0.01903
O16 0.00066 -0.00018 0.00250
O17 -0.00042 0.00074 -0.00266
O18 -0.00099 0.00093 -0.00102
O19 -0.00055 -0.00040 0.00102
O20 -0.00023 0.00101 -0.00068
O21 0.00029 0.00054 0.00069
O22 -0.00015 0.00024 -0.00038
O23 0.00097 -0.00542 -0.00123
O24 -0.00029 0.00437 -0.00136
O25 0.00072 -0.00029 -0.00031
O26 -0.00140 0.00102 -0.00005
O27 0.00184 -0.00225 -0.00062
O28 0.00080 0.00061 -0.00150
O29 -0.00030 0.00003 0.00096
O30 0.00054 -0.00010 -0.00227
O31 -0.00138 0.00118 0.00552
O32 -0.00037 0.00273 0.00075
O33 0.03306 -0.04556 -0.02984
O34 0.00097 0.00132 0.00136
O35 -0.00083 -0.00073 -0.00174
O36 0.00017 -0.00029 0.00081
Xe1 -0.00016 -0.00126 0.00192
Xe2 0.00176 -0.00078 -0.00259
Xe3 -0.00020 0.00084 0.00034
Xe4 0.00040 0.00043 0.00018
Pb1 -0.00010 -0.00287 0.00345
Pb2 -0.00163 -0.00348 -0.00058
Pb3 -0.00026 -0.00224 0.00035
Pb4 -0.00136 -0.00017 -0.00201
Pb5 0.01554 0.02034 0.00349
Pb6 -0.01090 0.10558 0.03522
Pb7 -0.00041 -0.00622 -0.00010
Pb8 0.00215 -0.00413 -0.00021
Pb9 -0.00015 -0.00098 0.00006
Pb10 0.00165 -0.00251 -0.00409
Pb11 -0.01328 0.02245 -0.00034
Pb12 0.00171 0.00122 0.00045

Pb6 moved by -0.00046 -0.00163 0.01490; energy -186719.445003
Li1 0.00012 -0.00078 0.00059
Li2 0.00007 -0.00595 -0.00011
Li3 0.00025 -0.00008 0.00049
Li4 0.00125 0.01785 0.01102
Li5 0.00003 -0.00077 0.00180
Li6 0.00011 -0.00034 -0.00301
Li7 -0.00082 0.00022 0.00221
Li8 -0.00099 0.00253 0.00014
O1 0.00066 -0.00065 -0.00190
O2 -0.00001 -0.00177 -0.00219
O3 -0.00050 -0.00167 0.00070
O4 0.00024 0.00327 0.00118
O5 -0.00176 -0.03668 0.06810
O6 0.00010 0.00123 0.00451
O7 -0.00128 0.00187 -0.00156
O8 0.00092 -0.00199 0.00273
O9 -0.00013 0.00012 0.00036
O10 0.00033 -0.00002 -0.00154
O11 -0.00020 0.00190 -0.00191
O12 0.00016 0.00311 -0.00619
O13 -0.00050 -0.00562 -0.00924
O14 0.00001 -0.00359 0.00172
O15 0.02868 0.01481 0.05283
O16 0.00274 0.00076 0.00492
O17 -0.00266 -0.00016 -0.00507
O18 -0.00037 0.00165 0.00152
O19 -0.00061 -0.00145 -0.00016
O20 -0.00020 0.00140 -0.00201
O21 0.00042 -0.00039 -0.00087
O22 -0.00012 -0.00001 -0.00130
O23 0.00161 0.00263 -0.00080
O24 -0.00083 0.00201 0.00394
O25 0.00548 -0.00310 -0.00037
O26 -0.00629 0.00381 -0.00006
O27 0.00028 -0.00003 -0.00032
O28 0.00102 -0.00088 -0.00309
O29 0.00066 0.00250 -0.00294
O30 0.00000 0.00118 -0.00462
O31 0.00042 -0.00306 -0.00193
O32 -0.00032 -0.00142 0.00037
O33 -0.03882 0.02721 0.06593
O34 0.00239 0.00242 0.00232
O35 -0.00207 -0.00169 -0.00284
O36 -0.00030 -0.00109 -0.00159
Xe1 -0.00004 -0.00073 0.00121
Xe2 0.00027 -0.00021 -0.00200
Xe3 -0.00018 0.00084 -0.00010
Xe4 0.00045 0.00023 0.00025
Pb1 -0.00009 -0.00527 0.00731
Pb2 -0.00089 0.00085 -0.00193
Pb3 -0.00074 0.00007 0.00240
Pb4 -0.00288 0.00400 0.00542
Pb5 0.03214 0.00265 0.03672
Pb6 0.00869 -0.02494 -0.26290
Pb7 -0.00026 -0.00137 -0.00686
Pb8 0.00158 0.00037 -0.00121
Pb9 -0.00031 -0.00041 0.00160
Pb10 0.00274 0.00087 0.00189
Pb11 -0.02988 0.00326 0.04153
Pb12 0.00022 0.00048 0.00476

Pb6 moved by 0.00046 0.00163 -0.01490; energy -186719.445084
Li1 0.00006 0.00149 -0.00183
Li2 -0.00043 0.00566 0.00031
Li3 -0.00064 0.00029 0.00036
Li4 -0.00123 -0.01654 -0.01052
Li5 -0.00042 -0.00031 -0.00099
Li6 0.00034 0.00186 0.00414
Li7 -0.00066 -0.00017 0.00102
Li8 0.00042 -0.00319 -0.00017
O1 -0.00007 0.00063 -0.00008
O2 0.00139 -0.00128 -0.00047
O3 0.00033 0.00078 0.00155
O4 -0.00007 -0.00144 0.00062
O5 0.00137 0.03561 -0.06320
O6 0.00021 -0.00183 -0.00386
O7 -0.00092 0.00087 -0.00081
O8 0.00071 -0.00109 0.00180
O9 -0.00317 0.00500 0.00131
O10 -0.00161 0.00179 0.00393
O11 0.00109 0.00252 0.00155
O12 -0.00062 -0.00363 0.00585
O13 0.00009 0.00424 0.00682
O14 0.00030 0.00278 -0.00306
O15 -0.02865 -0.01508 -0.05168
O16 -0.00132 -0.00111 0.00012
O17 0.00174 0.00159 -0.00033
O18 -0.00149 0.00034 -0.00307
O19 -0.00057 -0.00035 0.00164
O20 -0.00048 -0.00010 0.00090
O21 -0.00043 0.00053 0.00096
O22 -0.00008 -0.00074 0.00018
O23 -0.00144 -0.00170 0.00045
O24 -0.00034 -0.00140 -0.00437
O25 -0.00307 0.00197 -0.00010
O26 0.00247 -0.00119 -0.00010
O27 0.00365 -0.00476 -0.00104
O28 0.00076 0.00184 0.00104
O29 -0.00161 -0.00113 0.00298
O30 -0.00087 -0.00254 0.00688
O31 -0.00051 0.00187 0.00210
O32 -0.00037 0.00184 -0.00056
O33 0.03907 -0.02691 -0.06565
O34 -0.00072 0.00007 0.00022
O35 0.00063 0.00035 -0.00043
O36 0.00057 0.00038 0.00270
Xe1 0.00015 0.00052 -0.00060
Xe2 0.00042 0.00015 -0.00145
Xe3 -0.00023 0.00063 0.00056
Xe4 0.00038 0.00052 0.00010
Pb1 0.00070 0.00299 -0.00416
Pb2 -0.00192 -0.00097 0.00110
Pb3 0.00016 -0.00265 -0.00146
Pb4 -0.00041 -0.00266 -0.00619
Pb5 -0.02788 -0.00311 -0.03406
Pb6 -0.00692 0.02436 0.25154
Pb7 -0.00062 -0.00128 0.00709
Pb8 0.00247 -0.00133 0.00103
Pb9 -0.00013 -0.00062 -0.00121
Pb10 0.00110 -0.00232 -0.00431
Pb11 0.02605 -0.00176 -0.04037
Pb12 0.00327 -0.00032 -0.00491

Pb7 moved by 0.01499 -0.00002 0.00039; energy -186719.446081
Li1 0.00076 0.00044 -0.00049
Li2 -0.01272 -0.00043 -0.00036
Li3 -0.00020 0.00008 0.00041
Li4 -0.00009 0.00030 0.00031
Li5 -0.00019 -0.00053 0.00042
Li6 0.01158 0.00065 0.00093
Li7 -0.00074 0.00001 0.00160
Li8 -0.00012 -0.00020 -0.00009
O1 0.00022 0.00001 -0.00096
O2 0.00063 -0.00156 -0.00103
O3 -0.00011 -0.00164 0.00301
O4 0.01157 0.00101 0.00167
O5 0.00233 0.00142 0.00012
O6 0.04063 0.02768 0.02207
O7 -0.00113 0.00142 -0.00124
O8 0.00083 -0.00163 0.00235
O9 -0.00163 0.00252 0.00083
O10 -0.00066 0.00087 0.00116
O11 0.00046 0.00208 -0.00011
O12 -0.00012 -0.00044 -0.00048
O13 -0.00019 -0.00068 -0.00119
O14 0.02397 0.00008 -0.00023
O15 -0.00062 0.00016 -0.00032
O16 0.00076 -0.00016 0.00258
O17 -0.00052 0.00070 -0.00274
O18 -0.00092 0.00100 -0.00076
O19 -0.00047 -0.00086 0.00072
O20 -0.00047 0.00077 -0.00114
O21 -0.00005 0.00151 -0.00197
O22 -0.00619 -0.00055 -0.00147
O23 -0.00289 0.00030 -0.00054
O24 0.03922 -0.02515 -0.01743
O25 0.00126 -0.00060 -0.00023
O26 -0.00196 0.00135 -0.00008
O27 0.00194 -0.00236 -0.00067
O28 0.00094 0.00041 -0.00106
O29 -0.00044 0.00093 -0.00012
O30 -0.00045 -0.00054 0.00110
O31 0.00008 -0.00068 0.00005
O32 -0.01425 -0.00013 -0.00067
O33 0.00121 -0.00143 0.00010
O34 0.00087 0.00127 0.00130
O35 -0.00075 -0.00070 -0.00167
O36 0.00012 -0.00037 0.00055
Xe1 -0.00002 -0.00017 0.00023
Xe2 0.00061 0.00035 -0.00209
Xe3 0.00647 0.00165 0.00115
Xe4 0.00030 0.00010 0.00087
Pb1 0.00091 -0.00140 0.00138
Pb2 0.00470 -0.01899 0.03567
Pb3 -0.00109 -0.00130 0.00071
Pb4 -0.00117 0.00065 -0.00034
Pb5 0.00176 0.00122 0.00172
Pb6 -0.00021 -0.00076 -0.00155
Pb7 -0.11423 -0.00404 -0.00784
Pb8 0.00880 0.01731 -0.03322
Pb9 -0.00011 -0.00058 0.00026
Pb10 0.00143 -0.00075 -0.00119
Pb11 -0.00136 0.00022 -0.00010
Pb12 0.00173 0.00010 0.00004

Pb7 moved by -0.01499 0.00002 -0.00039; energy -186719.446093
Li1 -0.00058 0.00027 -0.00075
Li2 0.01237 0.00008 0.00045
Li3 -0.00020 0.00013 0.00045
Li4 0.00009 0.00074 0.00016
Li5 -0.00020 -0.00055 0.00038
Li6 -0.01114 0.00093 0.00032
Li7 -0.00074 0.00004 0.00162
Li8 -0.00044 -0.00049 0.00009
O1 0.00038 -0.00004 -0.00101
O2 0.00074 -0.00150 -0.00161
O3 -0.00002 0.00073 -0.00072
O4 -0.01140 0.00086 0.00013
O5 -0.00280 0.00104 -0.00001
O6 -0.03802 -0.02644 -0.01909
O7 -0.00109 0.00134 -0.00114
O8 0.00080 -0.00147 0.00221
O9 -0.00168 0.00260 0.00085
O10 -0.00062 0.00089 0.00124
O11 0.00043 0.00234 -0.00024
O12 -0.00033 -0.00005 0.00010
O13 -0.00023 -0.00073 -0.00116
O14 -0.02366 -0.00051 -0.00133
O15 -0.00071 -0.00132 0.00081
O16 0.00068 -0.00018 0.00250
O17 -0.00041 0.00073 -0.00265
O18 -0.00093 0.00100 -0.00075
O19 -0.00071 -0.00095 0.00078
O20 -0.00021 0.00054 0.00003
O21 0.00000 -0.00139 0.00209
O22 0.00600 -0.00022 0.00034
O23 0.00305 0.00066 0.00016
O24 -0.04290 0.02756 0.01926
O25 0.00114 -0.00052 -0.00023
O26 -0.00185 0.00126 -0.00007
O27 0.00200 -0.00244 -0.00069
O28 0.00086 0.00054 -0.00099
O29 -0.00051 0.00044 0.00017
O30 -0.00043 -0.00080 0.00111
O31 -0.00018 -0.00053 0.00006
O32 0.01356 0.00055 0.00034
O33 0.00116 0.00007 -0.00120
O34 0.00080 0.00122 0.00125
O35 -0.00068 -0.00064 -0.00160
O36 0.00014 -0.00035 0.00056
Xe1 0.00013 -0.00005 0.00040
Xe2 0.00010 -0.00043 -0.00135
Xe3 -0.00693 -0.00029 -0.00078
Xe4 0.00054 0.00063 -0.00051
Pb1 -0.00029 -0.00089 0.00180
Pb2 -0.00772 0.01873 -0.03616
Pb3 0.00050 -0.00127 0.00027
Pb4 -0.00213 0.00067 -0.00048
Pb5 0.00176 -0.00157 0.00036
Pb6 0.00131 -0.00070 -0.00150
Pb7 0.11364 -0.00225 0.00315
Pb8 -0.00456 -0.01839 0.03338
Pb9 -0.00033 -0.00043 0.00013
Pb10 0.00243 -0.00069 -0.00119
Pb11 -0.00174 0.00141 0.00047
Pb12 0.00176 0.00008 -0.00016

Pb7 moved by -0.00016 0.01500 0.00016; energy -186719.446178
Li1 0.00010 0.00099 -0.00004
Li2 -0.00095 0.01249 0.02146
Li3 -0.00023 0.00015 0.00047
Li4 0.00005 0.00575 -0.00240
Li5 -0.00020 -0.00028 0.00055
Li6 0.00008 0.00352 0.00179
Li7 -0.00079 0.00003 0.00150
Li8 -0.00019 0.00018 -0.00107
O1 0.00021 0.00032 -0.00047
O2 0.00054 -0.00136 -0.00184
O3 0.00154 -0.00211 0.00482
O4 -0.00042 0.00408 -0.00239
O5 0.00003 -0.00466 -0.00169
O6 0.02300 0.03548 0.02057
O7 -0.00118 0.00161 -0.00144
O8 0.00087 -0.00186 0.00256
O9 -0.00136 0.00210 0.00073
O10 -0.00050 0.00060 0.00081
O11 0.00047 0.00179 0.00003
O12 0.00003 -0.00060 -0.00101
O13 -0.00021 -0.00245 -0.00121
O14 0.00148 0.04445 -0.02881
O15 -0.00050 -0.00456 0.00097
O16 0.00096 -0.00004 0.00287
O17 -0.00074 0.00062 -0.00301
O18 -0.00093 0.00100 -0.00077
O19 -0.00056 0.00010 0.00125
O20 -0.00041 0.00100 -0.00137
O21 -0.00165 -0.00161 0.00347
O22 -0.00017 0.00010 -0.00518
O23 0.00018 -0.00217 -0.00139
O24 -0.02471 0.03468 0.01798
O25 0.00132 -0.00065 -0.00029
O26 -0.00202 0.00138 -0.00005
O27 0.00163 -0.00197 -0.00059
O28 0.00092 0.00000 -0.00152
O29 -0.00044 0.00008 0.00023
O30 -0.00053 -0.00103 0.00026
O31 -0.00009 -0.00149 -0.00037
O32 0.00037 0.00770 0.00185
O33 0.00104 -0.00469 0.00012
O34 0.00116 0.00149 0.00150
O35 -0.00099 -0.00086 -0.00189
O36 0.00012 -0.00037 0.00057
Xe1 0.00000 0.00029 0.00096
Xe2 0.00085 0.00030 -0.00207
Xe3 0.00060 0.00135 0.00132
Xe4 0.00010 0.00109 -0.00192
Pb1 0.00012 -0.00024 0.00343
Pb2 -0.01620 -0.02189 -0.00462
Pb3 -0.00053 -0.00221 0.00286
Pb4 -0.00154 0.00189 -0.00171
Pb5 0.00211 0.00345 0.00167
Pb6 0.00039 0.00413 -0.00113
Pb7 0.00036 -0.10015 -0.02384
Pb8 0.01579 -0.02098 -0.00256
Pb9 -0.00013 -0.00117 0.00030
Pb10 0.00190 0.00032 -0.00165
Pb11 -0.00188 0.00414 0.00090
Pb12 0.00174 0.00075 0.00038

Pb7 moved by 0.00016 -0.01500 -0.00016; energy -186719.446214
Li1 0.00008 -0.00030 -0.00119
Li2 0.00058 -0.01265 -0.02084
Li3 -0.00016 0.00006 0.00037
Li4 -0.00006 -0.00480 0.00297
Li5 -0.00019 -0.00080 0.00026
Li6 0.00037 -0.00204 -0.00064
Li7 -0.00069 0.00002 0.00173
Li8 -0.00037 -0.00084 0.00106
O1 0.00040 -0.00035 -0.00151
O2 0.00083 -0.00170 -0.00081
O3 -0.00170 0.00120 -0.00256
O4 0.00060 -0.00223 0.00421
O5 -0.00048 0.00709 0.00175
O6 -0.02176 -0.03599 -0.01903
O7 -0.00103 0.00116 -0.00095
O8 0.00076 -0.00124 0.00200
O9 -0.00193 0.00300 0.00094
O10 -0.00077 0.00116 0.00157
O11 0.00042 0.00263 -0.00039
O12 -0.00048 0.00012 0.00062
O13 -0.00021 0.00103 -0.00117
O14 -0.00123 -0.04650 0.02960
O15 -0.00086 0.00346 -0.00051
O16 0.00049 -0.00030 0.00222
O17 -0.00021 0.00080 -0.00242
O18 -0.00092 0.00100 -0.00073
O19 -0.00062 -0.00191 0.00023
O20 -0.00026 0.00031 0.00026
O21 0.00163 0.00174 -0.00338
O22 -0.00002 -0.00085 0.00411
O23 -0.00002 0.00318 0.00101
O24 0.02257 -0.03400 -0.01757
O25 0.00113 -0.00050 -0.00018
O26 -0.00185 0.00127 -0.00010
O27 0.00228 -0.00279 -0.00077
O28 0.00087 0.00095 -0.00054
O29 -0.00051 0.00131 -0.00021
O30 -0.00035 -0.00030 0.00194
O31 -0.00001 0.00026 0.00047
O32 -0.00107 -0.00736 -0.00210
O33 0.00137 0.00338 -0.00123
O34 0.00052 0.00102 0.00105
O35 -0.00046 -0.00049 -0.00140
O36 0.00013 -0.00036 0.00050
Xe1 0.00011 -0.00053 -0.00036
Xe2 -0.00014 -0.00037 -0.00139
Xe3 -0.00100 0.00015 -0.00086
Xe4 0.00072 -0.00035 0.00223
Pb1 0.00050 -0.00208 -0.00025
Pb2 0.01335 0.02195 0.00369
Pb3 -0.00005 -0.00036 -0.00194
Pb4 -0.00176 -0.00057 0.00092
Pb5 0.00144 -0.00383 0.00046
Pb6 0.00071 -0.00563 -0.00194
Pb7 -0.00115 0.09827 0.01998
Pb8 -0.01171 0.02019 0.00229
Pb9 -0.00031 0.00015 0.00010
Pb10 0.00196 -0.00174 -0.00073
Pb11 -0.00126 -0.00254 -0.00047
Pb12 0.00175 -0.00058 -0.00049

Pb7 moved by -0.00046 -0.00163 0.01490; energy -186719.445061
Li1 0.00013 0.00100 0.00007
Li2 -0.00074 0.01914 0.01225
Li3 0.00018 0.00012 0.00045
Li4 0.00001 -0.00551 0.00016
Li5 -0.00012 -0.00097 0.00108
Li6 0.00024 0.00382 -0.00139
Li7 -0.00083 -0.00002 0.00239
Li8 -0.00023 -0.00173 -0.00247
O1 0.00078 -0.00083 -0.00299
O2 -0.00026 -0.00216 -0.00311
O3 -0.00125 0.00285 -0.00424
O4 0.00109 -0.00452 -0.00777
O5 -0.00025 -0.00230 0.00228
O6 0.02803 0.01639 0.05508
O7 -0.00131 0.00215 -0.00181
O8 0.00099 -0.00235 0.00300
O9 -0.00020 0.00026 0.00038
O10 0.00013 0.00014 -0.00015
O11 0.00033 0.00312 -0.00135
O12 -0.00078 -0.00127 -0.00111
O13 0.00015 0.00112 -0.00113
O14 -0.00194 -0.04206 0.06914
O15 -0.00045 0.00089 0.00436
O16 0.00329 0.00099 0.00562
O17 -0.00325 -0.00038 -0.00580
O18 -0.00030 0.00169 0.00167
O19 -0.00060 -0.00158 -0.00124
O20 0.00038 0.00131 -0.00347
O21 0.00136 0.00375 -0.00545
O22 0.00021 -0.00182 -0.00409
O23 0.00004 -0.00119 0.00010
O24 -0.03193 0.01615 0.05314
O25 0.00522 -0.00300 -0.00029
O26 -0.00604 0.00379 -0.00014
O27 0.00035 -0.00018 -0.00031
O28 0.00117 -0.00182 -0.00260
O29 -0.00026 0.00371 -0.00237
O30 0.00017 -0.00136 -0.00042
O31 -0.00029 0.00051 0.00062
O32 -0.00099 0.00204 -0.00030
O33 0.00086 0.00121 0.00377
O34 0.00252 0.00253 0.00245
O35 -0.00211 -0.00182 -0.00295
O36 -0.00039 -0.00112 -0.00173
Xe1 0.00004 -0.00008 0.00069
Xe2 0.00037 -0.00017 -0.00148
Xe3 -0.00007 0.00081 -0.00112
Xe4 0.00083 -0.00086 0.00241
Pb1 0.00001 0.00274 0.00883
Pb2 0.02939 0.00032 0.04130
Pb3 -0.00085 0.00163 0.00445
Pb4 -0.00272 -0.00273 0.00405
Pb5 0.00167 0.00092 -0.00070
Pb6 0.00088 -0.00099 -0.00852
Pb7 0.00431 -0.00886 -0.25526
Pb8 -0.02856 -0.00019 0.03847
Pb9 -0.00041 -0.00027 0.00266
Pb10 0.00270 -0.00431 0.00226
Pb11 -0.00146 0.00125 -0.00075
Pb12 0.00073 0.00008 0.00327

Pb7 moved by 0.00046 0.00163 -0.01490; energy -186719.445089
Li1 0.00005 -0.00030 -0.00132
Li2 0.00038 -0.01903 -0.01202
Li3 -0.00059 0.00009 0.00042
Li4 -0.00001 0.00645 0.00032
Li5 -0.00027 -0.00011 -0.00028
Li6 0.00021 -0.00232 0.00253
Li7 -0.00066 0.00007 0.00084
Li8 -0.00033 0.00107 0.00245
O1 -0.00018 0.00081 0.00103
O2 0.00162 -0.00089 0.00046
O3 0.00108 -0.00376 0.00651
O4 -0.00091 0.00636 0.00950
O5 -0.00021 0.00478 -0.00212
O6 -0.02614 -0.01591 -0.05343
O7 -0.00090 0.00061 -0.00056
O8 0.00064 -0.00074 0.00155
O9 -0.00311 0.00488 0.00131
O10 -0.00141 0.00163 0.00256
O11 0.00055 0.00129 0.00101
O12 0.00031 0.00075 0.00076
O13 -0.00057 -0.00251 -0.00120
O14 0.00214 0.03745 -0.06578
O15 -0.00089 -0.00203 -0.00385
O16 -0.00190 -0.00134 -0.00061
O17 0.00238 0.00183 0.00047
O18 -0.00157 0.00029 -0.00321
O19 -0.00058 -0.00022 0.00274
O20 -0.00105 -0.00001 0.00237
O21 -0.00137 -0.00363 0.00556
O22 -0.00041 0.00106 0.00303
O23 0.00012 0.00218 -0.00045
O24 0.02907 -0.01446 -0.05260
O25 -0.00286 0.00190 -0.00018
O26 0.00227 -0.00120 -0.00001
O27 0.00360 -0.00462 -0.00105
O28 0.00062 0.00279 0.00056
O29 -0.00069 -0.00236 0.00244
O30 -0.00104 0.00001 0.00266
O31 0.00020 -0.00172 -0.00048
O32 0.00029 -0.00169 0.00010
O33 0.00153 -0.00255 -0.00484
O34 -0.00087 -0.00004 0.00009
O35 0.00069 0.00050 -0.00031
O36 0.00066 0.00041 0.00288
Xe1 0.00006 -0.00014 -0.00006
Xe2 0.00032 0.00008 -0.00197
Xe3 -0.00032 0.00068 0.00161
Xe4 -0.00001 0.00164 -0.00212
Pb1 0.00061 -0.00499 -0.00564
Pb2 -0.03143 -0.00053 -0.04141
Pb3 0.00027 -0.00421 -0.00353
Pb4 -0.00058 0.00404 -0.00488
Pb5 0.00185 -0.00129 0.00273
Pb6 0.00022 -0.00050 0.00546
Pb7 -0.00498 0.00773 0.24733
Pb8 0.03186 -0.00086 -0.03800
Pb9 -0.00003 -0.00075 -0.00226
Pb10 0.00115 0.00287 -0.00467
Pb11 -0.00165 0.00036 0.00108
Pb12 0.00277 0.00009 -0.00343

Pb8 moved by 0.01499 -0.00002 0.00039; energy -186719.444522
Li1 0.00045 -0.00779 -0.00117
Li2 0.00470 0.01200 -0.00779
Li3 0.00020 0.00019 0.00051
Li4 0.00195 -0.00820 -0.00040
Li5 0.00000 -0.00034 0.00140
Li6 0.00123 -0.00769 0.00728
Li7 -0.00066 0.00018 0.00151
Li8 -0.00032 0.00816 0.00248
O1 0.00015 0.00052 0.00040
O2 -0.00399 0.00007 -0.00336
O3 -0.01317 -0.00377 0.00394
O4 0.04085 0.02142 0.01026
O5 -0.00014 -0.00112 0.00144
O6 -0.01581 0.00007 -0.00203
O7 -0.00111 0.00138 -0.00121
O8 0.00081 -0.00158 0.00230
O9 -0.00176 0.00260 0.00086
O10 -0.00032 0.00179 0.00138
O11 -0.00015 0.00103 0.00001
O12 -0.00700 -0.00494 0.00048
O13 -0.00040 -0.00128 -0.00337
O14 0.02754 -0.02635 -0.01321
O15 -0.00344 -0.00052 -0.00045
O16 0.00061 -0.00022 0.00243
O17 -0.00032 0.00078 -0.00256
O18 -0.00102 0.00093 -0.00115
O19 0.00032 -0.00366 0.00106
O20 0.00923 0.00296 -0.00280
O21 0.01918 -0.00879 0.01043
O22 0.00902 -0.00587 0.00733
O23 -0.00043 0.00316 -0.00052
O24 0.02219 0.00385 -0.00724
O25 0.00086 -0.00032 -0.00029
O26 -0.00155 0.00107 -0.00004
O27 0.00210 -0.00242 -0.00064
O28 0.00089 0.00303 0.00156
O29 -0.00128 0.00202 -0.00144
O30 0.00400 -0.00287 0.00070
O31 0.00030 -0.00368 0.00218
O32 0.07166 0.05266 0.04521
O33 0.00412 -0.00044 -0.00079
O34 0.00080 0.00117 0.00127
O35 -0.00068 -0.00061 -0.00159
O36 0.00020 -0.00026 0.00086
Xe1 0.00005 -0.00015 0.00029
Xe2 0.00035 -0.00009 -0.00168
Xe3 -0.00013 0.00099 0.00078
Xe4 0.00047 0.00027 0.00048
Pb1 -0.00223 0.01467 0.02708
Pb2 0.14840 -0.00542 0.00611
Pb3 0.00121 -0.00155 -0.02998
Pb4 0.00065 0.00061 0.00338
Pb5 0.00390 0.00260 -0.00059
Pb6 0.00058 -0.00088 -0.00204
Pb7 0.00599 0.01279 -0.02770
Pb8 -0.32390 -0.06127 -0.02354
Pb9 -0.00020 -0.00068 0.00063
Pb10 -0.00161 0.00788 -0.00949
Pb11 -0.00366 0.00265 -0.00047
Pb12 0.00030 -0.00076 0.00157

Pb8 moved by -0.01499 0.00002 -0.00039; energy -186719.444450
Li1 -0.00026 0.00854 -0.00006
Li2 -0.00513 -0.01206 0.00792
Li3 -0.00061 0.00002 0.00034
Li4 -0.00197 0.00912 0.00087
Li5 -0.00039 -0.00074 -0.00059
Li6 -0.00068 0.00927 -0.00620
Li7 -0.00083 -0.00013 0.00171
Li8 -0.00025 -0.00888 -0.00252
O1 0.00047 -0.00054 -0.00235
O2 0.00531 -0.00315 0.00073
O3 0.01297 0.00298 -0.00176
O4 -0.03759 -0.01709 -0.00683
O5 -0.00031 0.00358 -0.00130
O6 0.01617 -0.00066 0.00275
O7 -0.00111 0.00139 -0.00118
O8 0.00082 -0.00153 0.00226
O9 -0.00155 0.00252 0.00082
O10 -0.00096 -0.00002 0.00102
O11 0.00104 0.00342 -0.00039
O12 0.00654 0.00444 -0.00087
O13 0.00001 -0.00013 0.00101
O14 -0.02417 0.02370 0.00979
O15 0.00209 -0.00063 0.00095
O16 0.00083 -0.00011 0.00264
O17 -0.00060 0.00065 -0.00284
O18 -0.00083 0.00106 -0.00036
O19 -0.00154 0.00187 0.00046
O20 -0.00988 -0.00162 0.00165
O21 -0.01947 0.00942 -0.01091
O22 -0.01114 0.00633 -0.00724
O23 0.00057 -0.00222 0.00017
O24 -0.02341 -0.00372 0.00720
O25 0.00154 -0.00079 -0.00018
O26 -0.00226 0.00154 -0.00011
O27 0.00184 -0.00238 -0.00072
O28 0.00092 -0.00207 -0.00361
O29 0.00032 -0.00074 0.00155
O30 -0.00486 0.00151 0.00151
O31 -0.00042 0.00246 -0.00209
O32 -0.07777 -0.05658 -0.04920
O33 -0.00174 -0.00089 -0.00029
O34 0.00087 0.00133 0.00127
O35 -0.00075 -0.00072 -0.00168
O36 0.00006 -0.00046 0.00025
Xe1 0.00006 -0.00007 0.00034
Xe2 0.00035 0.00001 -0.00177
Xe3 -0.00027 0.00048 -0.00031
Xe4 0.00036 0.00047 -0.00013
Pb1 0.00287 -0.01683 -0.02373
Pb2 -0.15170 0.00527 -0.00699
Pb3 -0.00181 -0.00101 0.03110
Pb4 -0.00420 0.00070 -0.00417
Pb5 -0.00038 -0.00294 0.00265
Pb6 0.00053 -0.00061 -0.00104
Pb7 -0.00707 -0.01533 0.02761
Pb8 0.33007 0.06230 0.02666
Pb9 -0.00024 -0.00035 -0.00023
Pb10 0.00577 -0.00936 0.00715
Pb11 0.00056 -0.00102 0.00082
Pb12 0.00320 0.00096 -0.00168

Pb8 moved by -0.00016 0.01500 0.00016; energy -186719.444920
Li1 -0.00328 0.00747 0.00197
Li2 0.01431 0.01436 -0.00680
Li3 -0.00042 0.00060 0.00126
Li4 -0.00729 0.01003 0.00478
Li5 -0.00028 0.00124 0.00080
Li6 -0.00873 0.00909 -0.00659
Li7 -0.00130 0.00021 0.00082
Li8 0.00386 0.00636 0.00434
O1 0.00114 0.00339 0.00583
O2 -0.00034 0.00066 -0.00713
O3 -0.00041 0.00530 0.00465
O4 0.01974 0.03162 0.01072
O5 -0.00094 -0.00634 0.00140
O6 -0.00354 0.00939 0.00034
O7 -0.00110 0.00130 -0.00115
O8 0.00080 -0.00149 0.00224
O9 -0.00169 0.00263 0.00087
O10 -0.00008 -0.00012 0.00050
O11 0.00052 0.00177 0.00025
O12 -0.00256 -0.00902 0.00091
O13 0.00255 -0.00980 -0.00307
O14 -0.01280 0.03488 0.00177
O15 -0.00105 -0.00461 -0.00136
O16 0.00067 -0.00013 0.00261
O17 -0.00039 0.00072 -0.00262
O18 -0.00101 0.00099 -0.00084
O19 -0.00297 0.00807 0.00586
O20 0.00134 0.00529 -0.00834
O21 -0.00887 0.05530 -0.05488
O22 -0.00406 0.02619 0.00152
O23 0.00211 -0.00904 -0.00050
O24 -0.00491 0.06864 -0.04311
O25 -0.00021 0.00029 -0.00040
O26 -0.00039 0.00046 -0.00004
O27 0.00195 -0.00261 -0.00073
O28 0.00089 -0.00236 -0.00367
O29 -0.00044 -0.01110 0.00644
O30 0.00091 -0.00914 -0.00115
O31 -0.00328 -0.01166 -0.00301
O32 0.04243 0.05411 0.03314
O33 0.00307 -0.00966 -0.00454
O34 0.00123 0.00150 0.00153
O35 -0.00100 -0.00087 -0.00197
O36 0.00011 -0.00036 0.00064
Xe1 0.00003 -0.00004 0.00042
Xe2 0.00056 -0.00008 -0.00167
Xe3 -0.00053 0.00092 0.00073
Xe4 0.00042 0.00044 -0.00012
Pb1 0.00252 0.01638 0.02393
Pb2 0.00552 -0.05500 -0.02598
Pb3 -0.00011 -0.00985 0.01897
Pb4 -0.01799 0.01626 -0.01473
Pb5 0.00164 0.01239 0.00109
Pb6 -0.00076 0.00288 -0.00037
Pb7 0.01695 -0.02194 -0.00048
Pb8 -0.05908 -0.27043 0.07672
Pb9 0.00035 -0.00769 0.00028
Pb10 0.02503 0.01734 -0.02172
Pb11 -0.00126 0.01829 -0.00070
Pb12 0.00246 0.00659 0.00038

Pb8 moved by 0.00016 -0.01500 -0.00016; energy -186719.444936
Li1 0.00335 -0.00670 -0.00313
Li2 -0.01436 -0.01442 0.00685
Li3 0.00003 -0.00039 -0.00040
Li4 0.00747 -0.00913 -0.00439
Li5 -0.00011 -0.00232 0.00002
Li6 0.00906 -0.00754 0.00755
Li7 -0.00019 -0.00016 0.00241
Li8 -0.00453 -0.00708 -0.00445
O1 -0.00052 -0.00341 -0.00777
O2 0.00170 -0.00372 0.00451
O3 0.00023 -0.00623 -0.00238
O4 -0.01804 -0.02902 -0.00817
O5 0.00043 0.00878 -0.00125
O6 0.00384 -0.00991 0.00029
O7 -0.00112 0.00147 -0.00124
O8 0.00083 -0.00162 0.00232
O9 -0.00161 0.00248 0.00081
O10 -0.00119 0.00188 0.00185
O11 0.00037 0.00265 -0.00063
O12 0.00214 0.00860 -0.00134
O13 -0.00302 0.00842 0.00065
O14 0.01380 -0.03583 -0.00359
O15 -0.00029 0.00343 0.00188
O16 0.00077 -0.00020 0.00246
O17 -0.00053 0.00070 -0.00278
O18 -0.00085 0.00100 -0.00066
O19 0.00179 -0.00988 -0.00436
O20 -0.00201 -0.00396 0.00720
O21 0.00936 -0.05809 0.05951
O22 0.00325 -0.02663 -0.00221
O23 -0.00186 0.00992 0.00014
O24 0.00419 -0.06566 0.03893
O25 0.00260 -0.00140 -0.00007
O26 -0.00341 0.00216 -0.00011
O27 0.00199 -0.00219 -0.00063
O28 0.00092 0.00334 0.00161
O29 -0.00053 0.01239 -0.00638
O30 -0.00180 0.00775 0.00326
O31 0.00325 0.01047 0.00308
O32 -0.04518 -0.05409 -0.03452
O33 -0.00073 0.00845 0.00355
O34 0.00044 0.00100 0.00101
O35 -0.00043 -0.00046 -0.00130
O36 0.00015 -0.00036 0.00047
Xe1 0.00008 -0.00019 0.00021
Xe2 0.00014 0.00000 -0.00178
Xe3 0.00013 0.00056 -0.00027
Xe4 0.00041 0.00030 0.00047
Pb1 -0.00172 -0.01871 -0.02058
Pb2 -0.00820 0.05484 0.02513
Pb3 -0.00050 0.00726 -0.01803
Pb4 0.01469 -0.01493 0.01410
Pb5 0.00183 -0.01276 0.00100
Pb6 0.00190 -0.00437 -0.00276
Pb7 -0.01791 0.01919 0.00081
Pb8 0.06239 0.26957 -0.07742
Pb9 -0.00079 0.00667 0.00013
Pb10 -0.02131 -0.01885 0.01964
Pb11 -0.00182 -0.01670 0.00111
Pb12 0.00101 -0.00640 -0.00045

Pb8 moved by -0.00046 -0.00163 0.01490; energy -186719.444592
Li1 0.00041 0.00384 -0.00351
Li2 -0.00916 -0.00995 -0.00967
Li3 0.00017 0.00035 0.00012
Li4 0.00065 0.00711 -0.00532
Li5 -0.00018 -0.00095 -0.00016
Li6 0.00927 -0.01152 -0.00014
Li7 -0.00098 -0.00087 0.00197
Li8 0.00011 0.00576 -0.00223
O1 -0.00119 -0.00041 -0.00442
O2 0.00032 -0.00366 -0.00129
O3 -0.00073 -0.00387 0.01475
O4 0.01156 0.01395 0.02842
O5 0.00153 0.00596 0.00700
O6 0.00471 0.00629 0.01189
O7 -0.00126 0.00210 -0.00175
O8 0.00097 -0.00228 0.00292
O9 0.00005 -0.00011 0.00032
O10 -0.00029 -0.00047 0.00142
O11 0.00071 0.00185 0.00209
O12 -0.00114 -0.00346 0.00319
O13 -0.00295 0.00633 0.00787
O14 -0.00926 0.00836 0.03174
O15 0.00021 -0.00464 0.00458
O16 0.00305 0.00090 0.00530
O17 -0.00299 -0.00028 -0.00552
O18 -0.00039 0.00158 0.00142
O19 0.00279 -0.00265 -0.00417
O20 -0.00168 -0.00445 -0.00881
O21 0.01125 -0.06783 0.08637
O22 -0.00250 0.00789 0.02766
O23 -0.00213 0.00589 0.00661
O24 -0.00013 -0.05696 0.07153
O25 0.00561 -0.00323 -0.00014
O26 -0.00649 0.00402 -0.00015
O27 0.00006 0.00018 -0.00022
O28 0.00152 -0.00406 -0.00172
O29 -0.00072 0.01333 -0.00653
O30 0.00006 -0.00315 0.00566
O31 0.00272 0.00614 0.01013
O32 0.02935 0.02572 0.04196
O33 0.00046 -0.00535 0.00450
O34 0.00223 0.00237 0.00222
O35 -0.00186 -0.00160 -0.00270
O36 -0.00027 -0.00101 -0.00153
Xe1 0.00007 -0.00021 0.00027
Xe2 0.00021 -0.00008 -0.00169
Xe3 0.00028 0.00097 0.00158
Xe4 0.00033 0.00043 -0.00007
Pb1 0.00674 0.01367 0.00354
Pb2 -0.00108 -0.01956 -0.06376
Pb3 -0.01129 0.00872 0.01346
Pb4 0.01873 -0.01616 0.00663
Pb5 0.00145 -0.00282 -0.01222
Pb6 0.00021 -0.00096 -0.00276
Pb7 -0.03629 -0.00266 0.03768
Pb8 0.00106 0.11114 -0.30337
Pb9 0.00102 0.00003 0.00610
Pb10 -0.02508 -0.02390 0.00506
Pb11 -0.00073 -0.00377 -0.01411
Pb12 0.00090 -0.00201 0.00185

Pb8 moved by 0.00046 0.00163 -0.01490; energy -186719.444586
Li1 -0.00023 -0.00315 0.00226
Li2 0.00883 0.00974 0.00998
Li3 -0.00057 -0.00013 0.00075
Li4 -0.00067 -0.00609 0.00582
Li5 -0.00021 -0.00013 0.00096
Li6 -0.00891 0.01315 0.00132
Li7 -0.00051 0.00091 0.00126
Li8 -0.00068 -0.00641 0.00224
O1 0.00178 0.00041 0.00248
O2 0.00103 0.00058 -0.00132
O3 0.00055 0.00291 -0.01241
O4 -0.01120 -0.01197 -0.02683
O5 -0.00200 -0.00352 -0.00690
O6 -0.00448 -0.00683 -0.01149
O7 -0.00094 0.00065 -0.00062
O8 0.00065 -0.00080 0.00162
O9 -0.00337 0.00525 0.00137
O10 -0.00099 0.00222 0.00097
O11 0.00017 0.00257 -0.00243
O12 0.00070 0.00302 -0.00356
O13 0.00251 -0.00773 -0.01023
O14 0.01046 -0.00961 -0.03356
O15 -0.00155 0.00349 -0.00410
O16 -0.00165 -0.00125 -0.00028
O17 0.00211 0.00173 0.00018
O18 -0.00148 0.00040 -0.00296
O19 -0.00393 0.00086 0.00562
O20 0.00098 0.00563 0.00754
O21 -0.01048 0.06193 -0.08092
O22 0.00170 -0.00825 -0.02841
O23 0.00232 -0.00494 -0.00701
O24 -0.00029 0.06322 -0.07743
O25 -0.00324 0.00213 -0.00033
O26 0.00271 -0.00142 0.00000
O27 0.00389 -0.00500 -0.00114
O28 0.00030 0.00500 -0.00031
O29 -0.00027 -0.01201 0.00662
O30 -0.00095 0.00182 -0.00342
O31 -0.00280 -0.00735 -0.01000
O32 -0.03081 -0.02588 -0.04191
O33 0.00193 0.00402 -0.00560
O34 -0.00058 0.00013 0.00032
O35 0.00044 0.00028 -0.00056
O36 0.00054 0.00030 0.00267
Xe1 0.00004 -0.00001 0.00036
Xe2 0.00050 0.00000 -0.00176
Xe3 -0.00069 0.00051 -0.00112
Xe4 0.00050 0.00031 0.00043
Pb1 -0.00596 -0.01587 -0.00053
Pb2 -0.00162 0.01944 0.06305
Pb3 0.01042 -0.01113 -0.01244
Pb4 -0.02194 0.01730 -0.00735
Pb5 0.00206 0.00244 0.01431
Pb6 0.00090 -0.00052 -0.00030
Pb7 0.03618 0.00011 -0.03805
Pb8 0.00128 -0.11103 0.30373
Pb9 -0.00142 -0.00107 -0.00561
Pb10 0.02870 0.02211 -0.00735
Pb11 -0.00237 0.00537 0.01448
Pb12 0.00259 0.00220 -0.00200

Pb9 moved by 0.01499 -0.00002 0.00039; energy -186719.446219
Li1 0.00076 0.00012 -0.00037
Li2 -0.00017 -0.00018 0.00006
Li3 0.00132 0.00543 0.00143
Li4 -0.00005 0.00055 0.00018
Li5 -0.00018 -0.00075 0.00044
Li6 0.00016 0.00069 0.00059
Li7 0.00615 -0.00507 0.00040
Li8 -0.00027 -0.00031 -0.00008
O1 0.02675 -0.04937 -0.01589
O2 0.03394 0.00915 -0.01734
O3 -0.00366 -0.00077 0.00289
O4 0.00255 0.00017 0.00055
O5 0.00002 0.00128 0.00006
O6 0.00010 -0.00022 -0.00004
O7 -0.00116 0.00151 -0.00128
O8 0.00085 -0.00170 0.00241
O9 -0.00122 0.00196 0.00067
O10 0.00289 -0.00019 0.00126
O11 -0.00337 0.00245 0.00055
O12 -0.00109 -0.00202 0.00147
O13 0.00047 -0.00120 -0.00164
O14 0.00027 -0.00057 -0.00057
O15 -0.00064 -0.00052 0.00030
O16 0.00035 -0.00116 0.00147
O17 0.00047 0.00124 -0.00132
O18 -0.00107 0.00077 -0.00171
O19 -0.01674 -0.00459 -0.00663
O20 0.02389 -0.01476 0.03278
O21 0.00260 -0.00163 -0.00024
O22 -0.00244 -0.00073 -0.00255
O23 -0.00053 0.00069 -0.00022
O24 -0.00058 0.00028 -0.00011
O25 0.00357 -0.00230 -0.00039
O26 -0.00423 0.00333 0.00070
O27 0.00158 -0.00177 -0.00059
O28 -0.00496 -0.00155 -0.00190
O29 0.00356 0.00286 0.00017
O30 -0.00121 0.00238 -0.00058
O31 -0.00055 -0.00004 0.00078
O32 -0.00054 -0.00008 0.00012
O33 0.00110 -0.00073 -0.00034
O34 0.00341 0.00359 0.00270
O35 -0.00285 -0.00187 -0.00328
O36 0.00012 -0.00025 0.00106
Xe1 0.00006 -0.00011 0.00033
Xe2 0.00034 -0.00004 -0.00173
Xe3 -0.00021 0.00074 0.00023
Xe4 0.00024 0.00040 0.00019
Pb1 -0.01926 0.00220 -0.00314
Pb2 -0.00124 0.00129 -0.00168
Pb3 0.04335 -0.00924 0.00746
Pb4 -0.00378 -0.00605 -0.01276
Pb5 0.00171 0.00005 -0.00005
Pb6 0.00058 -0.00081 -0.00159
Pb7 -0.00032 -0.00123 0.00000
Pb8 0.00202 0.00009 0.00135
Pb9 -0.09668 0.06725 0.01146
Pb10 0.00375 0.00504 0.00287
Pb11 -0.00152 -0.00016 0.00104
Pb12 0.00159 -0.00351 -0.00007

Pb9 moved by -0.01499 0.00002 -0.00039; energy -186719.446234
Li1 -0.00058 0.00059 -0.00087
Li2 -0.00019 -0.00005 0.00014
Li3 -0.00171 -0.00515 -0.00056
Li4 0.00005 0.00044 0.00030
Li5 -0.00021 -0.00033 0.00036
Li6 0.00029 0.00082 0.00053
Li7 -0.00762 0.00494 0.00285
Li8 -0.00029 -0.00036 0.00005
O1 -0.02644 0.04842 0.01352
O2 -0.03042 -0.01087 0.01283
O3 0.00356 -0.00008 -0.00061
O4 -0.00238 0.00164 0.00126
O5 -0.00048 0.00120 0.00008
O6 0.00021 -0.00039 0.00069
O7 -0.00106 0.00126 -0.00111
O8 0.00078 -0.00140 0.00215
O9 -0.00206 0.00312 0.00100
O10 -0.00413 0.00191 0.00111
O11 0.00434 0.00201 -0.00091
O12 0.00064 0.00152 -0.00184
O13 -0.00088 -0.00018 -0.00069
O14 0.00005 -0.00024 -0.00077
O15 -0.00070 -0.00063 0.00021
O16 0.00104 0.00077 0.00354
O17 -0.00134 0.00021 -0.00402
O18 -0.00078 0.00120 0.00009
O19 0.01565 0.00292 0.00836
O20 -0.02447 0.01669 -0.03471
O21 -0.00268 0.00179 0.00032
O22 0.00225 -0.00004 0.00142
O23 0.00069 0.00028 -0.00014
O24 -0.00059 0.00033 -0.00032
O25 -0.00114 0.00116 -0.00009
O26 0.00038 -0.00069 -0.00085
O27 0.00232 -0.00297 -0.00076
O28 0.00676 0.00247 -0.00013
O29 -0.00457 -0.00144 -0.00015
O30 0.00034 -0.00372 0.00278
O31 0.00045 -0.00117 -0.00065
O32 -0.00016 0.00050 -0.00031
O33 0.00128 -0.00061 -0.00073
O34 -0.00173 -0.00109 -0.00014
O35 0.00141 0.00051 -0.00001
O36 0.00015 -0.00044 0.00012
Xe1 0.00005 -0.00011 0.00029
Xe2 0.00036 -0.00004 -0.00173
Xe3 -0.00020 0.00074 0.00022
Xe4 0.00059 0.00034 0.00014
Pb1 0.01980 -0.00441 0.00626
Pb2 -0.00157 -0.00139 0.00084
Pb3 -0.04412 0.00714 -0.00699
Pb4 0.00042 0.00738 0.01207
Pb5 0.00181 -0.00041 0.00210
Pb6 0.00052 -0.00068 -0.00148
Pb7 -0.00055 -0.00142 0.00022
Pb8 0.00203 -0.00105 -0.00153
Pb9 0.09438 -0.06975 -0.00774
Pb10 0.00015 -0.00669 -0.00543
Pb11 -0.00159 0.00177 -0.00068
Pb12 0.00188 0.00370 -0.00004

Pb9 moved by -0.00016 0.01500 0.00016; energy -186719.445442
Li1 -0.00015 0.00095 -0.00151
Li2 -0.00020 0.00017 -0.00031
Li3 0.00481 0.00640 0.00031
Li4 -0.00002 0.00052 0.00082
Li5 0.00009 0.00227 -0.00024
Li6 0.00027 0.00082 0.00037
Li7 -0.01019 0.00449 -0.00029
Li8 -0.00028 -0.00027 0.00038
O1 -0.05027 0.11696 0.03911
O2 0.00314 0.01821 -0.00654
O3 0.00465 0.00501 -0.00616
O4 -0.00093 0.00481 0.00566
O5 -0.00020 0.00055 0.00061
O6 0.00025 -0.00015 0.00141
O7 -0.00113 0.00150 -0.00131
O8 0.00084 -0.00170 0.00249
O9 0.00082 -0.00193 0.00029
O10 0.00107 -0.00765 0.00172
O11 0.00797 -0.00316 -0.00199
O12 -0.00111 -0.00300 0.00182
O13 -0.00054 -0.00191 -0.00179
O14 0.00007 0.00083 -0.00172
O15 -0.00086 -0.00085 -0.00042
O16 0.00411 0.00246 0.00803
O17 -0.00483 -0.00121 -0.00754
O18 -0.00147 0.00044 -0.00277
O19 -0.00423 0.01407 -0.00374
O20 -0.01088 0.02672 -0.03056
O21 -0.00446 0.00460 -0.00674
O22 0.00089 0.00325 0.00645
O23 0.00018 -0.00047 0.00032
O24 -0.00063 0.00055 0.00058
O25 -0.00589 0.00435 -0.00042
O26 0.00528 -0.00231 0.00027
O27 -0.00139 0.00126 -0.00001
O28 0.00062 -0.01318 -0.00362
O29 -0.00755 -0.00758 -0.00171
O30 0.00102 -0.00571 0.00399
O31 0.00005 -0.00352 -0.00274
O32 -0.00041 0.00155 -0.00123
O33 0.00141 -0.00091 -0.00133
O34 0.00815 0.00722 0.00617
O35 -0.00561 -0.00386 -0.00820
O36 0.00032 0.00047 0.00236
Xe1 0.00004 -0.00013 0.00030
Xe2 0.00035 -0.00004 -0.00171
Xe3 -0.00019 0.00074 0.00025
Xe4 0.00038 0.00024 0.00025
Pb1 0.00722 0.01649 -0.01972
Pb2 -0.00120 -0.00702 0.00062
Pb3 -0.00781 -0.01541 -0.00456
Pb4 -0.00505 0.02190 0.03527
Pb5 0.00192 0.00335 0.00103
Pb6 0.00051 -0.00028 -0.00138
Pb7 -0.00051 -0.00199 0.00029
Pb8 0.00186 -0.00764 -0.00029
Pb9 0.06698 -0.19762 -0.00384
Pb10 0.00267 -0.00157 0.00353
Pb11 -0.00158 0.00490 -0.00001
Pb12 0.00164 0.01303 -0.00024

Pb9 moved by 0.00016 -0.01500 -0.00016; energy -186719.445410
Li1 0.00033 -0.00025 0.00027
Li2 -0.00016 -0.00041 0.00051
Li3 -0.00508 -0.00612 0.00056
Li4 0.00002 0.00047 -0.00035
Li5 -0.00047 -0.00335 0.00103
Li6 0.00018 0.00068 0.00076
Li7 0.00887 -0.00451 0.00355
Li8 -0.00028 -0.00040 -0.00042
O1 0.05543 -0.12577 -0.04487
O2 -0.00106 -0.02102 0.00330
O3 -0.00484 -0.00591 0.00846
O4 0.00111 -0.00300 -0.00388
O5 -0.00026 0.00193 -0.00047
O6 0.00006 -0.00046 -0.00076
O7 -0.00109 0.00128 -0.00107
O8 0.00079 -0.00141 0.00207
O9 -0.00415 0.00708 0.00139
O10 -0.00236 0.00937 0.00076
O11 -0.00707 0.00758 0.00166
O12 0.00064 0.00250 -0.00217
O13 0.00012 0.00051 -0.00055
O14 0.00024 -0.00166 0.00039
O15 -0.00048 -0.00030 0.00094
O16 -0.00279 -0.00287 -0.00314
O17 0.00402 0.00270 0.00228
O18 -0.00037 0.00157 0.00130
O19 0.00302 -0.01605 0.00518
O20 0.00952 -0.02492 0.02796
O21 0.00448 -0.00448 0.00689
O22 -0.00109 -0.00402 -0.00764
O23 -0.00002 0.00144 -0.00067
O24 -0.00055 0.00006 -0.00100
O25 0.00828 -0.00543 -0.00003
O26 -0.00907 0.00494 -0.00040
O27 0.00536 -0.00608 -0.00136
O28 0.00120 0.01423 0.00161
O29 0.00663 0.00898 0.00184
O30 -0.00189 0.00441 -0.00177
O31 -0.00014 0.00232 0.00290
O32 -0.00027 -0.00115 0.00105
O33 0.00096 -0.00044 0.00028
O34 -0.00674 -0.00491 -0.00379
O35 0.00439 0.00265 0.00510
O36 -0.00007 -0.00120 -0.00129
Xe1 0.00007 -0.00009 0.00033
Xe2 0.00035 -0.00004 -0.00174
Xe3 -0.00021 0.00073 0.00021
Xe4 0.00045 0.00050 0.00008
Pb1 -0.00656 -0.01877 0.02257
Pb2 -0.00161 0.00696 -0.00147
Pb3 0.00731 0.01283 0.00556
Pb4 0.00188 -0.02094 -0.03660
Pb5 0.00159 -0.00372 0.00100
Pb6 0.00059 -0.00121 -0.00171
Pb7 -0.00036 -0.00066 -0.00009
Pb8 0.00219 0.00674 0.00009
Pb9 -0.07242 0.20505 0.01078
Pb10 0.00114 0.00014 -0.00597
Pb11 -0.00152 -0.00330 0.00033
Pb12 0.00178 -0.01285 0.00008

Pb9 moved by -0.00046 -0.00163 0.01490; energy -186719.445523
Li1 0.00050 -0.00050 -0.00027
Li2 -0.00022 -0.00051 0.00073
Li3 -0.00009 0.00010 -0.00245
Li4 -0.00007 0.00081 0.00057
Li5 -0.00036 -0.00103 0.00044
Li6 0.00022 0.00049 0.00138
Li7 -0.00076 0.00031 -0.00057
Li8 -0.00027 -0.00008 0.00041
O1 -0.01752 0.04621 0.04045
O2 -0.01629 -0.01366 0.02577
O3 -0.00017 -0.00385 0.00143
O4 0.00072 0.00092 -0.00335
O5 -0.00009 0.00169 -0.00093
O6 -0.00024 -0.00012 -0.00153
O7 -0.00097 0.00100 -0.00099
O8 0.00070 -0.00112 0.00190
O9 -0.00369 0.00580 0.00141
O10 -0.00320 0.00705 0.00491
O11 -0.00235 0.00261 -0.00025
O12 -0.00009 0.00055 -0.00018
O13 -0.00003 -0.00085 -0.00110
O14 0.00044 -0.00031 -0.00236
O15 -0.00090 -0.00060 -0.00050
O16 -0.00407 -0.00305 -0.00376
O17 0.00550 0.00306 0.00348
O18 -0.00217 -0.00006 -0.00500
O19 -0.00196 -0.00847 0.00780
O20 0.02730 -0.03931 0.08606
O21 -0.00074 -0.00493 -0.00218
O22 -0.00135 -0.00094 -0.00516
O23 -0.00017 0.00074 -0.00103
O24 -0.00020 0.00044 -0.00190
O25 -0.00430 0.00278 -0.00042
O26 0.00413 -0.00159 -0.00012
O27 0.00436 -0.00527 -0.00105
O28 0.00014 0.01662 0.00447
O29 0.00091 -0.00316 0.00309
O30 -0.00145 0.00296 -0.00033
O31 -0.00015 -0.00066 0.00029
O32 -0.00052 -0.00024 -0.00110
O33 0.00147 -0.00083 -0.00133
O34 -0.00448 -0.00330 -0.00249
O35 0.00325 0.00279 0.00226
O36 0.00121 0.00099 0.00467
Xe1 0.00006 -0.00010 0.00023
Xe2 0.00038 -0.00003 -0.00176
Xe3 -0.00022 0.00075 0.00028
Xe4 0.00028 0.00039 0.00286
Pb1 -0.00840 -0.02687 0.01958
Pb2 -0.00159 0.00138 0.00339
Pb3 0.01236 -0.00497 0.00458
Pb4 -0.00450 0.01534 0.00191
Pb5 0.00195 -0.00101 0.00207
Pb6 0.00047 -0.00066 -0.00014
Pb7 -0.00043 -0.00118 0.00257
Pb8 0.00230 0.00031 0.00571
Pb9 0.01054 0.01193 -0.18698
Pb10 0.00303 0.00711 -0.00089
Pb11 -0.00181 -0.00042 0.00163
Pb12 0.00357 -0.00549 -0.00639

Pb9 moved by 0.00046 0.00163 -0.01490; energy -186719.445506
Li1 -0.00032 0.00121 -0.00098
Li2 -0.00015 0.00028 -0.00055
Li3 -0.00032 0.00010 0.00341
Li4 0.00007 0.00017 -0.00010
Li5 -0.00004 -0.00003 0.00036
Li6 0.00023 0.00102 -0.00026
Li7 -0.00072 -0.00023 0.00388
Li8 -0.00029 -0.00059 -0.00045
O1 0.01802 -0.04618 -0.04171
O2 0.01887 0.01140 -0.02905
O3 -0.00001 0.00303 0.00081
O4 -0.00056 0.00085 0.00522
O5 -0.00036 0.00078 0.00107
O6 0.00054 -0.00049 0.00217
O7 -0.00124 0.00178 -0.00141
O8 0.00093 -0.00198 0.00266
O9 0.00039 -0.00071 0.00026
O10 0.00193 -0.00530 -0.00250
O11 0.00330 0.00179 -0.00011
O12 -0.00036 -0.00106 -0.00018
O13 -0.00041 -0.00055 -0.00126
O14 -0.00014 -0.00051 0.00100
O15 -0.00044 -0.00056 0.00101
O16 0.00516 0.00258 0.00840
O17 -0.00609 -0.00148 -0.00850
O18 0.00020 0.00191 0.00312
O19 0.00076 0.00671 -0.00643
O20 -0.03064 0.04382 -0.09151
O21 0.00076 0.00517 0.00234
O22 0.00120 0.00019 0.00401
O23 0.00032 0.00023 0.00068
O24 -0.00097 0.00017 0.00147
O25 0.00654 -0.00378 -0.00004
O26 -0.00777 0.00405 -0.00005
O27 -0.00045 0.00051 -0.00031
O28 0.00166 -0.01565 -0.00650
O29 -0.00193 0.00446 -0.00302
O30 0.00057 -0.00432 0.00257
O31 0.00006 -0.00055 -0.00016
O32 -0.00016 0.00065 0.00092
O33 0.00091 -0.00052 0.00027
O34 0.00607 0.00573 0.00496
O35 -0.00461 -0.00403 -0.00548
O36 -0.00088 -0.00159 -0.00324
Xe1 0.00005 -0.00012 0.00039
Xe2 0.00033 -0.00005 -0.00170
Xe3 -0.00018 0.00073 0.00018
Xe4 0.00055 0.00035 -0.00242
Pb1 0.00918 0.02522 -0.01687
Pb2 -0.00119 -0.00150 -0.00426
Pb3 -0.01321 0.00229 -0.00372
Pb4 0.00127 -0.01431 -0.00272
Pb5 0.00156 0.00067 -0.00003
Pb6 0.00063 -0.00082 -0.00294
Pb7 -0.00044 -0.00147 -0.00235
Pb8 0.00171 -0.00125 -0.00600
Pb9 -0.00929 -0.01739 0.19211
Pb10 0.00076 -0.00864 -0.00145
Pb11 -0.00129 0.00205 -0.00130
Pb12 -0.00006 0.00573 0.00617

Pb10 moved by 0.01499 -0.00002 0.00039; energy -186719.444235
Li1 -0.00010 0.00037 -0.00071
Li2 -0.00020 0.00002 0.00010
Li3 0.00004 -0.00001 -0.00134
Li4 0.00260 0.00020 0.00025
Li5 0.00077 0.00670 -0.00054
Li6 0.00007 0.00087 0.00096
Li7 0.00396 -0.00404 -0.01783
Li8 -0.00116 -0.00081 0.00060
O1 -0.01279 0.00262 0.00174
O2 0.00066 -0.00067 0.00022
O3 0.04188 -0.01517 0.00867
O4 -0.01083 0.00053 0.00029
O5 -0.00054 0.00106 -0.00014
O6 0.00032 -0.00166 0.00123
O7 -0.00120 0.00165 -0.00135
O8 0.00090 -0.00182 0.00254
O9 0.00186 -0.00303 -0.00038
O10 -0.00205 -0.00033 0.00122
O11 0.05355 0.04397 -0.03432
O12 -0.00109 -0.00243 -0.00155
O13 -0.01253 -0.00185 -0.00264
O14 -0.00989 -0.00034 -0.00154
O15 -0.00043 -0.00118 0.00041
O16 0.00245 0.00077 0.00481
O17 -0.00239 -0.00002 -0.00477
O18 -0.00057 0.00112 0.00012
O19 0.01346 0.00127 0.00130
O20 0.00086 -0.00098 -0.00210
O21 0.07006 0.03248 -0.01856
O22 0.00949 0.00114 -0.00068
O23 -0.00011 -0.00055 -0.00070
O24 0.00013 0.00152 -0.00212
O25 0.00511 -0.00295 0.00026
O26 -0.00626 0.00377 -0.00011
O27 -0.00196 0.00275 0.00089
O28 0.00172 -0.00098 -0.00032
O29 0.06018 -0.03506 0.02451
O30 -0.00087 0.00155 0.00452
O31 0.01611 -0.00007 0.00192
O32 0.01422 0.00065 -0.00003
O33 0.00242 0.00046 -0.00274
O34 0.00155 0.00193 0.00163
O35 -0.00088 -0.00111 -0.00181
O36 -0.00001 -0.00055 -0.00030
Xe1 0.00006 -0.00009 0.00031
Xe2 0.00036 -0.00005 -0.00170
Xe3 -0.00021 0.00074 0.00028
Xe4 0.00041 0.00038 0.00023
Pb1 0.00249 -0.00089 0.00178
Pb2 -0.00336 -0.02152 0.02553
Pb3 -0.00787 -0.00693 -0.00174
Pb4 0.13780 0.00041 0.00223
Pb5 0.00290 0.00411 0.00693
Pb6 -0.00002 -0.00040 -0.00062
Pb7 -0.00096 -0.00138 0.00096
Pb8 -0.00122 0.02243 -0.02462
Pb9 0.00163 0.00045 0.00151
Pb10 -0.36447 -0.00756 0.02637
Pb11 -0.00265 -0.00369 -0.00842
Pb12 -0.00343 -0.01783 0.00922

Pb10 moved by -0.01499 0.00002 -0.00039; energy -186719.444178
Li1 0.00028 0.00035 -0.00054
Li2 -0.00017 -0.00026 0.00010
Li3 -0.00043 0.00022 0.00221
Li4 -0.00260 0.00079 0.00017
Li5 -0.00117 -0.00783 0.00136
Li6 0.00038 0.00064 0.00017
Li7 -0.00533 0.00411 0.02128
Li8 0.00060 0.00011 -0.00059
O1 0.01341 -0.00273 -0.00380
O2 0.00065 -0.00240 -0.00288
O3 -0.04596 0.01703 -0.00827
O4 0.01099 0.00131 0.00153
O5 0.00008 0.00143 0.00030
O6 -0.00001 0.00105 -0.00059
O7 -0.00102 0.00112 -0.00104
O8 0.00073 -0.00128 0.00202
O9 -0.00521 0.00823 0.00205
O10 0.00076 0.00208 0.00118
O11 -0.05597 -0.04283 0.03678
O12 0.00061 0.00194 0.00120
O13 0.01212 0.00057 0.00037
O14 0.01020 -0.00052 0.00017
O15 -0.00094 0.00004 0.00009
O16 -0.00104 -0.00112 0.00023
O17 0.00149 0.00145 -0.00060
O18 -0.00129 0.00086 -0.00167
O19 -0.01461 -0.00337 -0.00024
O20 -0.00149 0.00228 0.00098
O21 -0.06502 -0.02896 0.01632
O22 -0.00967 -0.00193 -0.00048
O23 0.00027 0.00146 0.00030
O24 -0.00131 -0.00090 0.00166
O25 -0.00272 0.00184 -0.00073
O26 0.00245 -0.00116 -0.00005
O27 0.00595 -0.00763 -0.00225
O28 0.00012 0.00196 -0.00173
O29 -0.05749 0.03279 -0.02212
O30 0.00002 -0.00287 -0.00228
O31 -0.01615 -0.00076 -0.00121
O32 -0.01491 -0.00022 -0.00014
O33 -0.00001 -0.00178 0.00167
O34 0.00011 0.00057 0.00091
O35 -0.00054 -0.00022 -0.00145
O36 0.00028 -0.00016 0.00145
Xe1 0.00005 -0.00014 0.00032
Xe2 0.00034 -0.00003 -0.00175
Xe3 -0.00020 0.00073 0.00018
Xe4 0.00042 0.00036 0.00012
Pb1 -0.00186 -0.00140 0.00144
Pb2 0.00052 0.02159 -0.02650
Pb3 0.00733 0.00418 0.00278
Pb4 -0.14123 0.00070 -0.00281
Pb5 0.00084 -0.00451 -0.00492
Pb6 0.00112 -0.00108 -0.00247
Pb7 0.00009 -0.00126 -0.00076
Pb8 0.00529 -0.02321 0.02430
Pb9 -0.00212 -0.00133 -0.00107
Pb10 0.36674 0.00698 -0.02999
Pb11 -0.00070 0.00522 0.00867
Pb12 0.00691 0.01789 -0.00932

Pb10 moved by -0.00016 0.01500 0.00016; energy -186719.444901
Li1 0.00028 0.00629 -0.00119
Li2 -0.00018 0.00311 0.00011
Li3 -0.00067 0.00241 0.00180
Li4 0.00012 -0.00524 -0.00143
Li5 0.00372 0.00903 -0.00358
Li6 0.00025 0.00442 0.00044
Li7 -0.00555 -0.01268 0.00433
Li8 -0.00032 -0.00771 0.00319
O1 -0.00053 0.01555 0.00206
O2 0.00516 -0.00807 -0.00186
O3 -0.02264 0.03304 -0.01314
O4 0.00009 -0.00809 -0.00056
O5 0.00017 -0.00113 0.00016
O6 0.00056 -0.00354 0.00242
O7 -0.00106 0.00119 -0.00108
O8 0.00078 -0.00133 0.00212
O9 -0.00131 0.00247 0.00063
O10 -0.00054 -0.00490 0.00270
O11 0.03400 0.05737 -0.02995
O12 -0.00456 -0.01100 0.00260
O13 -0.00086 0.00499 -0.00587
O14 0.00014 -0.00080 0.00695
O15 -0.00422 0.00202 -0.00557
O16 -0.00096 -0.00088 0.00042
O17 0.00131 0.00134 -0.00085
O18 -0.00147 0.00050 -0.00227
O19 -0.00224 0.02606 0.02615
O20 -0.00718 -0.00791 -0.00246
O21 0.03273 0.03533 -0.01652
O22 0.00041 -0.01070 0.00321
O23 0.00007 -0.00892 -0.00325
O24 -0.00105 -0.00279 0.00179
O25 -0.00126 0.00091 -0.00042
O26 0.00073 -0.00027 -0.00011
O27 0.00157 -0.00247 -0.00052
O28 0.00157 -0.00698 -0.00054
O29 -0.03904 0.04673 -0.02093
O30 0.00390 -0.01154 0.00463
O31 0.00153 0.03109 0.03413
O32 -0.00058 0.00231 0.00806
O33 0.00527 0.00245 -0.00692
O34 -0.00008 0.00018 0.00055
O35 0.00010 0.00022 -0.00089
O36 0.00041 0.00014 0.00192
Xe1 0.00006 -0.00008 0.00032
Xe2 0.00040 -0.00007 -0.00169
Xe3 -0.00018 0.00069 0.00018
Xe4 0.00045 0.00033 0.00022
Pb1 0.00065 0.01871 -0.00172
Pb2 -0.00847 0.01519 -0.01918
Pb3 -0.00517 0.05075 0.00848
Pb4 0.00055 -0.06371 0.02460
Pb5 0.01846 0.01753 0.01297
Pb6 0.00036 0.00103 0.00028
Pb7 -0.00037 -0.00027 -0.00335
Pb8 0.01127 0.01744 -0.02072
Pb9 0.00546 -0.00136 0.00823
Pb10 -0.00165 -0.27070 0.00147
Pb11 -0.02187 0.02049 0.01413
Pb12 0.00150 0.02179 -0.01485

Pb10 moved by 0.00016 -0.01500 -0.00016; energy -186719.444927
Li1 -0.00010 -0.00558 -0.00006
Li2 -0.00019 -0.00335 0.00009
Li3 0.00027 -0.00220 -0.00093
Li4 -0.00012 0.00624 0.00191
Li5 -0.00424 -0.01021 0.00446
Li6 0.00021 -0.00291 0.00068
Li7 0.00415 0.01267 -0.00123
Li8 -0.00024 0.00705 -0.00321
O1 0.00114 -0.01555 -0.00397
O2 -0.00382 0.00501 -0.00080
O3 0.02119 -0.03343 0.01481
O4 0.00008 0.00999 0.00240
O5 -0.00063 0.00360 0.00000
O6 -0.00023 0.00293 -0.00175
O7 -0.00116 0.00158 -0.00131
O8 0.00086 -0.00177 0.00244
O9 -0.00199 0.00264 0.00103
O10 -0.00078 0.00665 -0.00030
O11 -0.03529 -0.05376 0.03098
O12 0.00414 0.01053 -0.00293
O13 0.00044 -0.00645 0.00349
O14 0.00017 0.00000 -0.00836
O15 0.00288 -0.00316 0.00606
O16 0.00237 0.00054 0.00460
O17 -0.00221 0.00010 -0.00451
O18 -0.00039 0.00148 0.00072
O19 0.00091 -0.02612 -0.02204
O20 0.00648 0.00920 0.00130
O21 -0.03133 -0.03495 0.01603
O22 -0.00057 0.00985 -0.00429
O23 0.00010 0.00982 0.00289
O24 -0.00014 0.00340 -0.00221
O25 0.00367 -0.00203 -0.00006
O26 -0.00454 0.00288 -0.00004
O27 0.00237 -0.00233 -0.00083
O28 0.00027 0.00797 -0.00153
O29 0.04071 -0.04668 0.02235
O30 -0.00482 0.01023 -0.00238
O31 -0.00172 -0.03393 -0.03690
O32 -0.00013 -0.00186 -0.00822
O33 -0.00290 -0.00379 0.00584
O34 0.00176 0.00233 0.00199
O35 -0.00153 -0.00156 -0.00239
O36 -0.00015 -0.00085 -0.00078
Xe1 0.00005 -0.00014 0.00031
Xe2 0.00030 -0.00002 -0.00176
Xe3 -0.00022 0.00079 0.00028
Xe4 0.00037 0.00041 0.00013
Pb1 0.00001 -0.02104 0.00489
Pb2 0.00546 -0.01534 0.01820
Pb3 0.00445 -0.05257 -0.00712
Pb4 -0.00379 0.06514 -0.02546
Pb5 -0.01499 -0.01792 -0.01109
Pb6 0.00074 -0.00250 -0.00336
Pb7 -0.00050 -0.00240 0.00357
Pb8 -0.00699 -0.01843 0.02036
Pb9 -0.00589 0.00032 -0.00776
Pb10 0.00502 0.27015 -0.00494
Pb11 0.01891 -0.01896 -0.01405
Pb12 0.00213 -0.02172 0.01483

Pb10 moved by -0.00046 -0.00163 0.01490; energy -186719.445044
Li1 -0.00005 0.00150 -0.00397
Li2 -0.00016 -0.00008 -0.00062
Li3 0.00019 0.00060 0.00024
Li4 -0.00021 0.00151 0.00081
Li5 -0.00037 -0.00596 -0.00332
Li6 0.00030 0.00128 0.00145
Li7 -0.01890 0.00353 0.02245
Li8 -0.00034 0.00010 0.00923
O1 0.00364 -0.00718 0.00074
O2 0.00594 -0.00684 0.00481
O3 0.01484 -0.01796 0.02835
O4 -0.00021 0.00690 0.00602
O5 0.00015 0.00123 0.00296
O6 -0.00112 0.00076 -0.00053
O7 -0.00119 0.00177 -0.00147
O8 0.00090 -0.00192 0.00261
O9 -0.00259 0.00427 0.00119
O10 -0.00150 0.00347 0.00576
O11 -0.03562 -0.03694 0.05256
O12 -0.00487 -0.00563 0.00952
O13 -0.00132 -0.00011 0.01299
O14 0.00040 0.00224 -0.00295
O15 -0.00541 -0.00147 -0.00480
O16 0.00089 -0.00033 0.00228
O17 -0.00045 0.00070 -0.00276
O18 -0.00070 0.00124 0.00022
O19 -0.00518 0.00731 0.05425
O20 -0.00772 -0.00606 0.00821
O21 -0.02774 -0.02346 0.02894
O22 -0.00145 0.00535 0.01301
O23 0.00030 -0.00889 -0.00265
O24 0.00074 0.00133 -0.00103
O25 0.00464 -0.00266 0.00005
O26 -0.00537 0.00340 -0.00019
O27 0.00313 -0.00382 -0.00104
O28 0.00063 -0.00013 0.00339
O29 0.02832 -0.02721 0.03034
O30 0.00266 -0.00481 0.01411
O31 0.00113 0.02263 0.05660
O32 -0.00094 0.01130 -0.00757
O33 0.00679 -0.00173 -0.00677
O34 -0.00175 -0.00054 -0.00026
O35 0.00124 0.00083 -0.00014
O36 0.00002 -0.00062 -0.00040
Xe1 0.00008 -0.00007 0.00028
Xe2 0.00038 -0.00009 -0.00165
Xe3 -0.00025 0.00076 0.00047
Xe4 0.00040 0.00039 0.00003
Pb1 0.00227 0.00324 -0.01860
Pb2 0.00661 -0.01951 0.00443
Pb3 -0.00186 0.02241 -0.02789
Pb4 -0.00611 0.03549 -0.05428
Pb5 0.02394 0.01649 0.00295
Pb6 0.00006 0.00189 0.00164
Pb7 -0.00052 -0.00194 0.00388
Pb8 -0.00711 -0.02379 0.00670
Pb9 0.00323 0.00432 0.00022
Pb10 0.04918 0.03625 -0.24838
Pb11 -0.02599 0.02035 -0.00301
Pb12 0.00400 -0.01510 0.00047

Pb10 moved by 0.00046 0.00163 -0.01490; energy -186719.445076
Li1 0.00023 -0.00079 0.00273
Li2 -0.00020 -0.00015 0.00083
Li3 -0.00059 -0.00039 0.00063
Li4 0.00021 -0.00051 -0.00034
Li5 -0.00003 0.00490 0.00410
Li6 0.00016 0.00024 -0.00032
Li7 0.01693 -0.00335 -0.01883
Li8 -0.00022 -0.00084 -0.00944
O1 -0.00301 0.00720 -0.00258
O2 -0.00457 0.00378 -0.00744
O3 -0.01544 0.01743 -0.02604
O4 0.00039 -0.00501 -0.00423
O5 -0.00061 0.00125 -0.00285
O6 0.00146 -0.00140 0.00118
O7 -0.00102 0.00099 -0.00091
O8 0.00073 -0.00117 0.00194
O9 -0.00073 0.00088 0.00049
O10 0.00018 -0.00171 -0.00334
O11 0.03425 0.03973 -0.05228
O12 0.00441 0.00511 -0.00986
O13 0.00091 -0.00135 -0.01541
O14 -0.00009 -0.00306 0.00152
O15 0.00408 0.00038 0.00529
O16 0.00054 -0.00002 0.00276
O17 -0.00046 0.00074 -0.00261
O18 -0.00116 0.00075 -0.00174
O19 0.00381 -0.00674 -0.05023
O20 0.00702 0.00735 -0.00932
O21 0.02865 0.02414 -0.02880
O22 0.00127 -0.00612 -0.01420
O23 -0.00013 0.00981 0.00226
O24 -0.00194 -0.00075 0.00059
O25 -0.00225 0.00155 -0.00051
O26 0.00156 -0.00078 0.00003
O27 0.00083 -0.00100 -0.00033
O28 0.00119 0.00116 -0.00542
O29 -0.02827 0.02778 -0.03039
O30 -0.00354 0.00346 -0.01187
O31 -0.00139 -0.02705 -0.05973
O32 0.00025 -0.01116 0.00750
O33 -0.00444 0.00044 0.00571
O34 0.00335 0.00300 0.00275
O35 -0.00261 -0.00213 -0.00309
O36 0.00025 -0.00010 0.00153
Xe1 0.00003 -0.00016 0.00035
Xe2 0.00032 0.00001 -0.00179
Xe3 -0.00016 0.00072 -0.00001
Xe4 0.00043 0.00035 0.00032
Pb1 -0.00163 -0.00555 0.02174
Pb2 -0.00972 0.01955 -0.00511
Pb3 0.00126 -0.02497 0.02875
Pb4 0.00282 -0.03409 0.05333
Pb5 -0.02049 -0.01698 -0.00093
Pb6 0.00105 -0.00338 -0.00472
Pb7 -0.00036 -0.00072 -0.00366
Pb8 0.01148 0.02304 -0.00673
Pb9 -0.00365 -0.00532 0.00020
Pb10 -0.04388 -0.03532 0.24590
Pb11 0.02299 -0.01890 0.00335
Pb12 -0.00044 0.01525 -0.00069

Pb11 moved by 0.01499 -0.00002 0.00039; energy -186719.444403
Li1 0.00596 0.01560 -0.01156
Li2 0.00134 -0.00822 -0.00034
Li3 -0.00036 0.00024 0.00035
Li4 0.00498 0.01336 -0.00811
Li5 0.00202 -0.00051 0.00053
Li6 -0.00032 0.00707 0.00433
Li7 -0.00091 0.00000 0.00155
Li8 0.00238 -0.01082 0.01040
O1 0.00028 0.00137 0.00127
O2 0.00061 -0.00152 -0.00114
O3 -0.00999 -0.00170 0.00161
O4 -0.00010 0.00174 -0.00087
O5 0.02635 -0.02421 -0.01299
O6 -0.00343 -0.00049 -0.00104
O7 -0.00109 0.00134 -0.00115
O8 0.00080 -0.00149 0.00221
O9 -0.00170 0.00271 0.00090
O10 -0.00033 0.00236 0.00288
O11 -0.01010 0.00163 0.00107
O12 -0.01566 -0.00048 0.00152
O13 0.04166 0.02021 0.00625
O14 0.00012 -0.00260 -0.00024
O15 -0.01551 -0.00189 -0.00177
O16 0.00062 -0.00020 0.00244
O17 -0.00034 0.00076 -0.00257
O18 -0.00090 0.00102 -0.00064
O19 -0.00046 -0.00231 -0.00004
O20 -0.00038 0.00023 -0.00004
O21 0.00866 -0.00038 0.00075
O22 -0.00046 -0.00294 0.00135
O23 0.04194 0.03723 0.02153
O24 0.00257 0.00066 -0.00095
O25 0.00103 -0.00047 -0.00019
O26 -0.00180 0.00127 -0.00015
O27 0.00203 -0.00252 -0.00070
O28 0.00153 0.00070 -0.00189
O29 0.01238 0.00061 0.00130
O30 0.01632 -0.00042 -0.00093
O31 0.05000 -0.02764 -0.00297
O32 -0.00020 0.00335 -0.00106
O33 0.02320 0.00125 -0.00585
O34 0.00075 0.00122 0.00123
O35 -0.00066 -0.00065 -0.00159
O36 0.00010 -0.00039 0.00048
Xe1 0.00002 -0.00029 0.00052
Xe2 0.00030 -0.00001 -0.00185
Xe3 -0.00021 0.00072 0.00030
Xe4 0.00041 0.00037 0.00017
Pb1 0.00104 -0.00716 0.00815
Pb2 0.00072 0.00078 -0.00024
Pb3 -0.00014 -0.00142 -0.00065
Pb4 -0.00264 0.02043 0.02369
Pb5 0.14840 -0.00325 0.00548
Pb6 0.00391 0.01138 -0.02729
Pb7 -0.00025 -0.00163 0.00015
Pb8 -0.00011 -0.00027 0.00033
Pb9 -0.00016 -0.00054 -0.00002
Pb10 0.00142 -0.02041 -0.02805
Pb11 -0.33717 -0.02324 0.01382
Pb12 0.00153 0.00048 0.00038

Pb11 moved by -0.01499 0.00002 -0.00039; energy -186719.444438
Li1 -0.00572 -0.01511 0.01042
Li2 -0.00171 0.00793 0.00053
Li3 -0.00004 -0.00003 0.00050
Li4 -0.00503 -0.01219 0.00851
Li5 -0.00242 -0.00057 0.00034
Li6 0.00076 -0.00560 -0.00322
Li7 -0.00057 0.00005 0.00167
Li8 -0.00287 0.01028 -0.01051
O1 0.00033 -0.00139 -0.00323
O2 0.00075 -0.00154 -0.00153
O3 0.00980 0.00085 0.00062
O4 0.00031 0.00009 0.00266
O5 -0.02435 0.02491 0.01117
O6 0.00374 -0.00011 0.00168
O7 -0.00113 0.00143 -0.00124
O8 0.00083 -0.00162 0.00235
O9 -0.00160 0.00240 0.00078
O10 -0.00090 -0.00059 -0.00049
O11 0.01098 0.00274 -0.00142
O12 0.01525 0.00009 -0.00195
O13 -0.03855 -0.01887 -0.00698
O14 0.00020 0.00178 -0.00112
O15 0.01421 0.00076 0.00234
O16 0.00082 -0.00013 0.00264
O17 -0.00059 0.00067 -0.00284
O18 -0.00096 0.00098 -0.00086
O19 -0.00073 0.00049 0.00152
O20 -0.00031 0.00103 -0.00103
O21 -0.00865 0.00052 -0.00070
O22 0.00025 0.00221 -0.00251
O23 -0.04527 -0.03962 -0.02397
O24 -0.00375 -0.00003 0.00051
O25 0.00137 -0.00065 -0.00028
O26 -0.00202 0.00136 0.00000
O27 0.00191 -0.00227 -0.00066
O28 0.00024 0.00025 -0.00017
O29 -0.01333 0.00080 -0.00125
O30 -0.01712 -0.00051 0.00267
O31 -0.05431 0.02996 0.00435
O32 -0.00050 -0.00295 0.00087
O33 -0.02088 -0.00304 0.00522
O34 0.00092 0.00128 0.00132
O35 -0.00077 -0.00069 -0.00168
O36 0.00016 -0.00033 0.00063
Xe1 0.00009 0.00006 0.00011
Xe2 0.00040 -0.00007 -0.00160
Xe3 -0.00019 0.00075 0.00016
Xe4 0.00042 0.00037 0.00018
Pb1 -0.00070 0.00484 -0.00490
Pb2 -0.00354 -0.00090 -0.00056
Pb3 -0.00041 -0.00113 0.00164
Pb4 -0.00067 -0.01898 -0.02430
Pb5 -0.14513 0.00279 -0.00371
Pb6 -0.00304 -0.01277 0.02399
Pb7 -0.00062 -0.00103 0.00006
Pb8 0.00417 -0.00069 -0.00049
Pb9 -0.00029 -0.00048 0.00042
Pb10 0.00244 0.01912 0.02580
Pb11 0.33632 0.02342 -0.01198
Pb12 0.00198 -0.00035 -0.00064

Pb11 moved by -0.00016 0.01500 0.00016; energy -186719.444896
Li1 0.01571 0.01465 -0.00992
Li2 -0.00593 0.00913 0.00419
Li3 -0.00038 0.00056 -0.00029
Li4 0.01416 0.01389 -0.00840
Li5 -0.00041 -0.00495 0.00060
Li6 0.00193 0.00709 0.00460
Li7 -0.00053 0.00078 0.00316
Li8 -0.01138 0.00958 -0.00979
O1 0.00107 -0.00324 -0.00364
O2 0.00103 -0.00362 -0.00053
O3 0.00000 -0.00897 0.00210
O4 0.00293 -0.00928 -0.00122
O5 -0.01326 0.03816 0.00364
O6 -0.00025 -0.00565 -0.00096
O7 -0.00110 0.00139 -0.00119
O8 0.00082 -0.00153 0.00225
O9 -0.00190 0.00325 0.00110
O10 0.00160 0.00364 0.00935
O11 0.00025 0.00232 -0.00725
O12 0.00051 0.00518 0.00521
O13 0.02293 0.03070 0.00803
O14 -0.00089 -0.00743 0.00105
O15 -0.00278 0.01029 0.00233
O16 0.00032 -0.00041 0.00193
O17 0.00001 0.00089 -0.00220
O18 -0.00103 0.00084 -0.00130
O19 -0.00090 -0.00562 -0.00099
O20 -0.00204 -0.00562 0.00357
O21 0.00033 -0.00918 -0.00176
O22 -0.00154 -0.00769 -0.00072
O23 0.02563 0.05627 0.02086
O24 0.00068 -0.00736 -0.00286
O25 0.00234 -0.00133 0.00021
O26 -0.00317 0.00207 -0.00023
O27 0.00227 -0.00277 -0.00089
O28 -0.00085 -0.00049 0.00334
O29 0.00048 0.00675 -0.01102
O30 0.00658 0.04587 -0.02950
O31 -0.03424 0.04723 0.01220
O32 0.00091 -0.00686 0.00037
O33 -0.00386 0.05864 -0.03446
O34 -0.00008 0.00089 0.00073
O35 -0.00011 -0.00021 -0.00102
O36 0.00029 -0.00017 0.00095
Xe1 0.00010 -0.00002 0.00011
Xe2 -0.00020 0.00017 -0.00170
Xe3 -0.00021 0.00071 0.00009
Xe4 0.00041 0.00037 0.00020
Pb1 -0.01762 0.02094 -0.01432
Pb2 -0.00351 0.01226 -0.00202
Pb3 0.00172 0.00602 -0.00066
Pb4 0.00090 0.01583 0.02019
Pb5 0.00492 -0.06503 -0.02528
Pb6 0.01531 -0.02234 -0.00012
Pb7 -0.00104 0.00200 0.00088
Pb8 0.00397 0.01707 -0.00285
Pb9 -0.00115 0.00359 -0.00060
Pb10 -0.00327 0.01910 0.02091
Pb11 -0.02159 -0.27449 0.05725
Pb12 0.00512 -0.01389 -0.01380

Pb11 moved by 0.00016 -0.01500 -0.00016; energy -186719.444872
Li1 -0.01587 -0.01408 0.00888
Li2 0.00573 -0.00946 -0.00407
Li3 -0.00002 -0.00035 0.00114
Li4 -0.01386 -0.01275 0.00871
Li5 0.00002 0.00387 0.00021
Li6 -0.00157 -0.00561 -0.00353
Li7 -0.00096 -0.00074 0.00006
Li8 0.01062 -0.01018 0.00957
O1 -0.00047 0.00321 0.00165
O2 0.00033 0.00054 -0.00214
O3 -0.00016 0.00817 0.00011
O4 -0.00281 0.01112 0.00296
O5 0.01367 -0.03596 -0.00415
O6 0.00056 0.00500 0.00161
O7 -0.00111 0.00138 -0.00120
O8 0.00082 -0.00157 0.00232
O9 -0.00141 0.00188 0.00058
O10 -0.00285 -0.00186 -0.00692
O11 0.00064 0.00211 0.00692
O12 -0.00097 -0.00576 -0.00556
O13 -0.02193 -0.03143 -0.00977
O14 0.00116 0.00658 -0.00239
O15 0.00144 -0.01136 -0.00184
O16 0.00112 0.00008 0.00315
O17 -0.00094 0.00054 -0.00320
O18 -0.00083 0.00115 -0.00021
O19 -0.00028 0.00379 0.00245
O20 0.00136 0.00688 -0.00469
O21 -0.00033 0.00926 0.00173
O22 0.00140 0.00697 -0.00047
O23 -0.02778 -0.05655 -0.02239
O24 -0.00189 0.00808 0.00249
O25 0.00006 0.00022 -0.00067
O26 -0.00064 0.00055 0.00007
O27 0.00166 -0.00203 -0.00047
O28 0.00264 0.00142 -0.00539
O29 -0.00144 -0.00532 0.01100
O30 -0.00758 -0.04913 0.03497
O31 0.03184 -0.04730 -0.01144
O32 -0.00154 0.00722 -0.00057
O33 0.00654 -0.05816 0.03025
O34 0.00174 0.00161 0.00181
O35 -0.00132 -0.00112 -0.00225
O36 -0.00003 -0.00055 0.00017
Xe1 0.00000 -0.00020 0.00052
Xe2 0.00090 -0.00025 -0.00174
Xe3 -0.00020 0.00076 0.00037
Xe4 0.00042 0.00037 0.00015
Pb1 0.01829 -0.02325 0.01776
Pb2 0.00069 -0.01238 0.00124
Pb3 -0.00231 -0.00855 0.00170
Pb4 -0.00404 -0.01457 -0.02085
Pb5 -0.00145 0.06467 0.02735
Pb6 -0.01430 0.02078 -0.00285
Pb7 0.00020 -0.00466 -0.00070
Pb8 0.00008 -0.01800 0.00270
Pb9 0.00071 -0.00459 0.00102
Pb10 0.00690 -0.02052 -0.02309
Pb11 0.02097 0.27597 -0.05669
Pb12 -0.00162 0.01403 0.01365

Pb11 moved by -0.00046 -0.00163 0.01490; energy -186719.444821
Li1 -0.01185 -0.00951 -0.00770
Li2 -0.00003 0.00657 -0.00461
Li3 0.00068 -0.00062 0.00031
Li4 -0.00998 -0.01006 -0.00873
Li5 -0.00017 -0.00126 0.00080
Li6 0.00113 0.00614 0.00054
Li7 -0.00083 0.00027 0.00158
Li8 0.01090 -0.01298 -0.00419
O1 -0.00037 -0.00144 -0.00149
O2 0.00010 -0.00181 0.00046
O3 -0.00076 -0.00283 0.00437
O4 -0.00371 0.00803 0.01013
O5 -0.01140 0.01306 0.03644
O6 0.00016 -0.00477 0.00378
O7 -0.00122 0.00186 -0.00148
O8 0.00093 -0.00201 0.00272
O9 -0.00034 0.00021 0.00034
O10 -0.00412 0.00001 -0.00599
O11 0.00111 0.00041 0.00153
O12 -0.00855 -0.00371 0.01402
O13 0.00807 0.01105 0.02613
O14 0.00162 0.00405 0.00618
O15 0.00644 0.00505 0.01178
O16 0.00308 0.00090 0.00538
O17 -0.00301 -0.00028 -0.00550
O18 -0.00027 0.00170 0.00186
O19 0.00012 -0.00133 0.00136
O20 0.00151 0.00749 -0.00473
O21 0.00028 -0.00384 0.00577
O22 0.00120 0.00196 0.00731
O23 0.01227 0.01484 0.03165
O24 -0.00080 -0.00435 0.00378
O25 0.00480 -0.00267 -0.00041
O26 -0.00558 0.00348 -0.00008
O27 0.00050 -0.00024 -0.00033
O28 0.00357 0.00031 -0.00409
O29 0.00064 -0.00855 -0.00978
O30 -0.01364 -0.04754 0.07223
O31 -0.00649 0.01109 0.02520
O32 -0.00183 0.00341 0.00554
O33 0.00278 -0.05024 0.06752
O34 0.00243 0.00235 0.00229
O35 -0.00200 -0.00171 -0.00282
O36 -0.00038 -0.00113 -0.00184
Xe1 0.00008 0.00009 0.00021
Xe2 0.00077 -0.00016 -0.00132
Xe3 -0.00022 0.00069 0.00041
Xe4 0.00042 0.00034 0.00013
Pb1 0.03045 -0.02501 0.00764
Pb2 -0.00026 -0.00062 -0.01326
Pb3 -0.00422 -0.00312 -0.00308
Pb4 0.00683 0.01388 0.00082
Pb5 0.00147 -0.01764 -0.05199
Pb6 -0.03390 0.00092 0.03874
Pb7 -0.00064 -0.00099 -0.00081
Pb8 0.00161 -0.00315 -0.01420
Pb9 0.00070 -0.00113 0.00177
Pb10 -0.00605 0.01175 -0.00476
Pb11 0.03026 0.09179 -0.27407
Pb12 -0.00429 0.00099 0.02639

Pb11 moved by 0.00046 0.00163 -0.01490; energy -186719.444800
Li1 0.01198 0.01017 0.00635
Li2 -0.00034 -0.00678 0.00484
Li3 -0.00107 0.00083 0.00054
Li4 0.01004 0.01111 0.00934
Li5 -0.00023 0.00019 0.00001
Li6 -0.00071 -0.00463 0.00063
Li7 -0.00065 -0.00022 0.00164
Li8 -0.01159 0.01245 0.00426
O1 0.00095 0.00139 -0.00050
O2 0.00128 -0.00124 -0.00311
O3 0.00060 0.00203 -0.00212
O4 0.00387 -0.00622 -0.00835
O5 0.01206 -0.01122 -0.03687
O6 0.00013 0.00415 -0.00317
O7 -0.00099 0.00089 -0.00090
O8 0.00070 -0.00107 0.00181
O9 -0.00294 0.00488 0.00133
O10 0.00284 0.00181 0.00839
O11 -0.00019 0.00399 -0.00181
O12 0.00803 0.00310 -0.01427
O13 -0.00847 -0.01235 -0.02871
O14 -0.00133 -0.00490 -0.00757
O15 -0.00791 -0.00613 -0.01155
O16 -0.00167 -0.00124 -0.00034
O17 0.00209 0.00171 0.00011
O18 -0.00159 0.00029 -0.00341
O19 -0.00130 -0.00049 0.00013
O20 -0.00220 -0.00621 0.00364
O21 -0.00029 0.00400 -0.00565
O22 -0.00138 -0.00269 -0.00843
O23 -0.01230 -0.01403 -0.03183
O24 -0.00036 0.00498 -0.00426
O25 -0.00235 0.00152 -0.00006
O26 0.00172 -0.00083 -0.00008
O27 0.00341 -0.00452 -0.00103
O28 -0.00179 0.00066 0.00204
O29 -0.00158 0.00967 0.00967
O30 0.01253 0.04111 -0.06463
O31 0.00670 -0.01241 -0.02527
O32 0.00117 -0.00302 -0.00578
O33 0.00023 0.05413 -0.07429
O34 -0.00075 0.00015 0.00026
O35 0.00056 0.00036 -0.00046
O36 0.00064 0.00042 0.00295
Xe1 0.00002 -0.00032 0.00042
Xe2 -0.00007 0.00008 -0.00214
Xe3 -0.00019 0.00079 0.00004
Xe4 0.00041 0.00040 0.00022
Pb1 -0.02967 0.02249 -0.00437
Pb2 -0.00255 0.00048 0.01250
Pb3 0.00363 0.00052 0.00402
Pb4 -0.00991 -0.01248 -0.00182
Pb5 0.00222 0.01731 0.05429
Pb6 0.03580 -0.00236 -0.04254
Pb7 -0.00023 -0.00166 0.00106
Pb8 0.00243 0.00218 0.01407
Pb9 -0.00114 0.00011 -0.00137
Pb10 0.00972 -0.01311 0.00214
Pb11 -0.03575 -0.08930 0.27608
Pb12 0.00774 -0.00095 -0.02622

Pb12 moved by 0.01499 -0.00002 0.00039; energy -186719.445560
Li1 -0.00045 -0.00014 0.00360
Li2 -0.00013 -0.00057 -0.00033
Li3 0.01062 -0.00241 0.00359
Li4 0.00002 0.00079 -0.00001
Li5 0.02351 -0.00032 0.00388
Li6 0.00020 0.00023 0.00007
Li7 -0.00008 0.00005 0.00177
Li8 -0.00027 0.00005 -0.00035
O1 0.00003 -0.00124 -0.00089
O2 -0.01233 0.00336 -0.00360
O3 -0.00085 -0.00032 0.00045
O4 0.00018 0.00028 -0.00043
O5 -0.00038 0.00100 0.00129
O6 0.00016 0.00000 0.00076
O7 -0.00100 0.00132 -0.00125
O8 0.00072 -0.00148 0.00226
O9 0.00137 -0.00386 -0.00076
O10 0.09289 -0.01444 -0.00144
O11 -0.00651 0.00547 -0.00282
O12 -0.00851 -0.00272 0.00399
O13 -0.00079 -0.00288 -0.00106
O14 -0.00005 -0.00073 -0.00012
O15 -0.00041 -0.00085 0.00107
O16 0.00019 -0.00037 0.00179
O17 0.00016 0.00093 -0.00201
O18 -0.00202 0.00020 -0.00446
O19 -0.00020 -0.00129 -0.00172
O20 0.01100 0.00601 -0.00320
O21 -0.00051 -0.00195 0.00132
O22 0.00060 -0.00145 -0.00355
O23 0.00043 0.00080 0.00189
O24 -0.00058 0.00066 0.00016
O25 -0.01202 0.00760 -0.00149
O26 0.01325 -0.00771 0.00115
O27 0.00013 0.00348 0.00075
O28 0.03398 0.01525 0.00453
O29 0.01479 -0.00053 0.00174
O30 0.01450 -0.00201 0.00708
O31 0.00084 -0.00107 0.00041
O32 -0.00013 -0.00031 -0.00006
O33 0.00092 -0.00091 0.00024
O34 0.00212 0.00042 0.00080
O35 -0.00136 0.00021 -0.00106
O36 0.00102 0.00082 0.00345
Xe1 0.00000 -0.00017 0.00034
Xe2 0.00036 -0.00003 -0.00176
Xe3 -0.00019 0.00074 0.00019
Xe4 0.00041 0.00041 0.00014
Pb1 0.01107 -0.03875 -0.02796
Pb2 -0.00032 0.00018 -0.00029
Pb3 0.00008 0.01865 0.00983
Pb4 0.00333 0.00922 -0.00198
Pb5 0.00148 0.00190 -0.00147
Pb6 0.00060 -0.00070 -0.00295
Pb7 -0.00043 -0.00131 -0.00084
Pb8 0.00065 0.00022 -0.00084
Pb9 -0.00041 -0.00066 0.00189
Pb10 -0.00292 -0.00153 0.00083
Pb11 -0.00163 0.00389 -0.00483
Pb12 -0.18713 0.00860 0.01233

Pb12 moved by -0.01499 0.00002 -0.00039; energy -186719.445540
Li1 0.00067 0.00084 -0.00489
Li2 -0.00023 0.00034 0.00053
Li3 -0.01101 0.00250 -0.00264
Li4 -0.00003 0.00020 0.00048
Li5 -0.02408 -0.00070 -0.00329
Li6 0.00026 0.00127 0.00106
Li7 -0.00141 0.00000 0.00149
Li8 -0.00029 -0.00073 0.00032
O1 0.00062 0.00127 -0.00103
O2 0.01364 -0.00630 0.00095
O3 0.00070 -0.00060 0.00184
O4 0.00002 0.00154 0.00223
O5 -0.00005 0.00146 -0.00116
O6 0.00016 -0.00060 -0.00010
O7 -0.00121 0.00145 -0.00114
O8 0.00091 -0.00163 0.00231
O9 -0.00490 0.00932 0.00249
O10 -0.08651 0.01369 0.00337
O11 0.00740 -0.00127 0.00255
O12 0.00804 0.00221 -0.00419
O13 0.00044 0.00143 -0.00132
O14 0.00037 -0.00008 -0.00124
O15 -0.00093 -0.00029 -0.00057
O16 0.00124 0.00003 0.00327
O17 -0.00107 0.00050 -0.00338
O18 0.00015 0.00178 0.00289
O19 -0.00100 -0.00048 0.00322
O20 -0.01169 -0.00461 0.00209
O21 0.00050 0.00221 -0.00133
O22 -0.00082 0.00073 0.00246
O23 -0.00031 0.00016 -0.00224
O24 -0.00060 -0.00005 -0.00059
O25 0.01431 -0.00862 0.00095
O26 -0.01689 0.01023 -0.00131
O27 0.00396 -0.00865 -0.00215
O28 -0.03411 -0.01646 -0.00702
O29 -0.01555 0.00188 -0.00175
O30 -0.01523 0.00060 -0.00482
O31 -0.00098 -0.00016 -0.00030
O32 -0.00058 0.00073 -0.00013
O33 0.00146 -0.00044 -0.00130
O34 -0.00038 0.00217 0.00182
O35 -0.00014 -0.00161 -0.00227
O36 -0.00074 -0.00153 -0.00229
Xe1 0.00011 -0.00006 0.00028
Xe2 0.00034 -0.00005 -0.00169
Xe3 -0.00021 0.00074 0.00027
Xe4 0.00041 0.00033 0.00021
Pb1 -0.01047 0.03592 0.03046
Pb2 -0.00250 -0.00031 -0.00057
Pb3 -0.00066 -0.02153 -0.00899
Pb4 -0.00691 -0.00784 0.00113
Pb5 0.00204 -0.00218 0.00342
Pb6 0.00050 -0.00078 -0.00013
Pb7 -0.00045 -0.00134 0.00105
Pb8 0.00342 -0.00122 0.00068
Pb9 -0.00004 -0.00046 -0.00142
Pb10 0.00700 0.00005 -0.00322
Pb11 -0.00147 -0.00228 0.00524
Pb12 0.18480 -0.00276 -0.01077

Pb12 moved by -0.00016 0.01500 0.00016; energy -186719.445727
Li1 0.00143 0.00113 0.00390
Li2 -0.00027 0.00017 0.00075
Li3 0.00261 0.00164 -0.00404
Li4 0.00008 0.00079 -0.00046
Li5 -0.00122 -0.00967 0.00205
Li6 0.00014 0.00110 0.00102
Li7 -0.00056 0.00161 0.00321
Li8 -0.00025 -0.00017 -0.00054
O1 -0.00109 -0.01186 -0.00859
O2 -0.00182 -0.00703 -0.00008
O3 -0.00088 -0.00257 0.00214
O4 -0.00020 -0.00289 -0.00180
O5 0.00066 0.00298 -0.00232
O6 -0.00005 -0.00087 -0.00048
O7 -0.00121 0.00155 -0.00120
O8 0.00092 -0.00171 0.00236
O9 -0.00351 0.00513 0.00132
O10 -0.03155 0.02751 0.00350
O11 0.00699 0.00077 0.00154
O12 0.00112 0.00406 -0.00575
O13 -0.00161 0.00639 0.00719
O14 -0.00045 -0.00142 0.00032
O15 -0.00040 -0.00004 0.00177
O16 0.00001 -0.00091 0.00113
O17 0.00069 0.00116 -0.00160
O18 -0.00052 0.00111 -0.00021
O19 -0.00007 -0.01174 -0.00210
O20 0.00330 -0.01266 -0.00117
O21 -0.00065 -0.01044 0.00739
O22 0.00032 -0.00454 -0.00561
O23 -0.00179 0.00205 -0.00258
O24 -0.00032 -0.00010 -0.00108
O25 0.01763 -0.00982 0.00127
O26 -0.01959 0.01137 -0.00107
O27 0.00407 -0.00403 -0.00084
O28 0.02200 0.03061 0.00530
O29 0.00899 0.05159 -0.03035
O30 -0.00057 0.01533 -0.00830
O31 0.00149 0.00489 0.00713
O32 0.00070 -0.00090 0.00053
O33 0.00087 -0.00047 0.00112
O34 -0.00851 -0.00248 -0.00286
O35 0.00681 0.00530 0.00481
O36 0.00043 -0.00044 -0.00062
Xe1 0.00007 -0.00003 0.00028
Xe2 0.00034 -0.00004 -0.00172
Xe3 -0.00021 0.00073 0.00022
Xe4 0.00042 0.00031 0.00023
Pb1 -0.02185 0.01637 0.02783
Pb2 -0.00114 0.00423 0.00021
Pb3 0.00736 0.02725 0.00952
Pb4 0.01876 0.01797 -0.01214
Pb5 0.00195 -0.00845 0.00097
Pb6 0.00058 -0.00188 -0.00121
Pb7 -0.00043 -0.00066 0.00020
Pb8 0.00125 0.00604 -0.00153
Pb9 -0.00368 0.01242 -0.00413
Pb10 -0.01555 0.02101 -0.01482
Pb11 -0.00113 -0.01340 -0.00007
Pb12 0.00909 -0.16333 0.01989

Pb12 moved by 0.00016 -0.01500 -0.00016; energy -186719.445727
Li1 -0.00124 -0.00040 -0.00520
Li2 -0.00009 -0.00040 -0.00055
Li3 -0.00306 -0.00143 0.00503
Li4 -0.00008 0.00021 0.00092
Li5 0.00082 0.00859 -0.00125
Li6 0.00031 0.00041 0.00009
Li7 -0.00092 -0.00155 0.00010
Li8 -0.00031 -0.00050 0.00049
O1 0.00165 0.01171 0.00651
O2 0.00315 0.00394 -0.00257
O3 0.00072 0.00167 0.00013
O4 0.00037 0.00470 0.00364
O5 -0.00111 -0.00050 0.00246
O6 0.00037 0.00025 0.00116
O7 -0.00100 0.00122 -0.00119
O8 0.00071 -0.00140 0.00220
O9 0.00018 0.00004 0.00037
O10 0.03118 -0.02566 -0.00125
O11 -0.00599 0.00361 -0.00186
O12 -0.00151 -0.00454 0.00538
O13 0.00117 -0.00771 -0.00941
O14 0.00075 0.00060 -0.00163
O15 -0.00093 -0.00110 -0.00122
O16 0.00136 0.00053 0.00384
O17 -0.00153 0.00030 -0.00371
O18 -0.00143 0.00080 -0.00164
O19 -0.00108 0.00984 0.00353
O20 -0.00408 0.01418 0.00011
O21 0.00062 0.01053 -0.00724
O22 -0.00050 0.00378 0.00450
O23 0.00193 -0.00107 0.00222
O24 -0.00086 0.00070 0.00067
O25 -0.01531 0.00871 -0.00177
O26 0.01590 -0.00880 0.00094
O27 -0.00010 -0.00081 -0.00056
O28 -0.02223 -0.03127 -0.00788
O29 -0.00930 -0.04625 0.02767
O30 -0.00032 -0.01676 0.01029
O31 -0.00157 -0.00603 -0.00689
O32 -0.00139 0.00131 -0.00070
O33 0.00150 -0.00086 -0.00215
O34 0.00984 0.00483 0.00522
O35 -0.00796 -0.00642 -0.00785
O36 -0.00010 -0.00017 0.00204
Xe1 0.00004 -0.00019 0.00034
Xe2 0.00036 -0.00004 -0.00173
Xe3 -0.00019 0.00075 0.00024
Xe4 0.00041 0.00043 0.00011
Pb1 0.02281 -0.01854 -0.02496
Pb2 -0.00168 -0.00432 -0.00109
Pb3 -0.00820 -0.03014 -0.00868
Pb4 -0.02174 -0.01637 0.01111
Pb5 0.00157 0.00801 0.00102
Pb6 0.00053 0.00038 -0.00191
Pb7 -0.00044 -0.00199 -0.00003
Pb8 0.00281 -0.00695 0.00127
Pb9 0.00327 -0.01347 0.00472
Pb10 0.01914 -0.02209 0.01213
Pb11 -0.00197 0.01487 0.00036
Pb12 -0.00524 0.16081 -0.01585

Pb12 moved by -0.00046 -0.00163 0.01490; energy -186719.446339
Li1 0.00498 0.00479 0.00171
Li2 -0.00072 0.00141 0.00147
Li3 -0.00162 -0.00167 -0.00467
Li4 -0.00005 -0.00057 0.00109
Li5 0.00214 0.00026 -0.00407
Li6 0.00019 0.00196 0.00211
Li7 -0.00112 0.00076 -0.00357
Li8 -0.00028 -0.00147 0.00135
O1 0.00090 0.00480 0.00667
O2 0.00417 -0.00167 0.00059
O3 0.00012 0.00010 0.00307
O4 0.00188 -0.00379 -0.00084
O5 0.00288 0.00218 -0.00549
O6 -0.00011 -0.00110 -0.00165
O7 -0.00116 0.00199 -0.00159
O8 0.00100 -0.00220 0.00260
O9 0.00221 -0.00425 -0.00074
O10 -0.00802 -0.00012 0.01775
O11 -0.00198 0.00398 0.00528
O12 -0.00041 -0.00388 0.00294
O13 0.00426 0.00399 -0.00309
O14 0.00010 0.00026 -0.00240
O15 -0.00129 0.00048 -0.00269
O16 0.00721 0.00318 0.01116
O17 -0.00774 -0.00204 -0.01058
O18 0.00019 0.00166 0.00205
O19 -0.00191 0.00323 0.00543
O20 -0.00241 -0.00368 0.00650
O21 0.00020 0.00403 -0.00135
O22 -0.00147 -0.00165 0.00272
O23 -0.00526 -0.00010 -0.00493
O24 -0.00026 -0.00080 -0.00193
O25 -0.00677 0.00286 0.00529
O26 0.00764 -0.00393 -0.00069
O27 -0.00431 0.00387 0.00197
O28 0.01062 0.01194 0.01292
O29 -0.00826 -0.03830 0.02873
O30 0.00602 -0.00737 -0.00310
O31 -0.00303 0.00277 -0.00266
O32 -0.00023 0.00124 -0.00074
O33 0.00171 -0.00014 -0.00292
O34 0.00398 0.00594 0.00507
O35 -0.00270 -0.00236 -0.00402
O36 -0.00048 -0.00094 -0.00206
Xe1 0.00006 -0.00008 0.00018
Xe2 0.00034 -0.00006 -0.00165
Xe3 -0.00026 0.00072 0.00044
Xe4 0.00036 0.00049 0.00026
Pb1 -0.02525 0.02974 -0.00743
Pb2 -0.00313 0.00007 0.00074
Pb3 0.00282 -0.00121 -0.00568
Pb4 -0.01420 -0.01525 -0.00396
Pb5 0.00267 -0.00092 0.00448
Pb6 0.00048 -0.00118 0.00322
Pb7 -0.00042 -0.00101 0.00351
Pb8 0.00372 -0.00080 0.00209
Pb9 0.00032 -0.00204 -0.00560
Pb10 0.01310 -0.01755 -0.00054
Pb11 -0.00173 -0.01161 0.02490
Pb12 0.02030 0.03501 -0.07775

Pb12 moved by 0.00046 0.00163 -0.01490; energy -186719.446308
Li1 -0.00488 -0.00416 -0.00303
Li2 0.00036 -0.00166 -0.00129
Li3 0.00123 0.00182 0.00565
Li4 0.00005 0.00158 -0.00063
Li5 -0.00251 -0.00132 0.00493
Li6 0.00026 -0.00048 -0.00101
Li7 -0.00037 -0.00067 0.00690
Li8 -0.00028 0.00082 -0.00141
O1 -0.00032 -0.00485 -0.00865
O2 -0.00274 -0.00128 -0.00334
O3 -0.00028 -0.00100 -0.00083
O4 -0.00171 0.00567 0.00268
O5 -0.00335 0.00028 0.00568
O6 0.00043 0.00050 0.00233
O7 -0.00105 0.00076 -0.00078
O8 0.00063 -0.00089 0.00194
O9 -0.00558 0.00948 0.00244
O10 0.00576 0.00238 -0.01505
O11 0.00288 0.00039 -0.00565
O12 -0.00004 0.00339 -0.00327
O13 -0.00476 -0.00548 0.00081
O14 0.00022 -0.00109 0.00106
O15 -0.00004 -0.00163 0.00324
O16 -0.00615 -0.00367 -0.00657
O17 0.00721 0.00362 0.00564
O18 -0.00221 0.00017 -0.00406
O19 0.00075 -0.00507 -0.00398
O20 0.00171 0.00502 -0.00771
O21 -0.00021 -0.00393 0.00144
O22 0.00127 0.00096 -0.00382
O23 0.00545 0.00108 0.00464
O24 -0.00092 0.00142 0.00152
O25 0.00912 -0.00400 -0.00548
O26 -0.01130 0.00644 0.00055
O27 0.00820 -0.00876 -0.00332
O28 -0.00832 -0.01018 -0.01451
O29 0.00752 0.04127 -0.02887
O30 -0.00675 0.00574 0.00375
O31 0.00299 -0.00404 0.00286
O32 -0.00048 -0.00084 0.00056
O33 0.00066 -0.00121 0.00190
O34 -0.00233 -0.00335 -0.00251
O35 0.00126 0.00104 0.00075
O36 0.00087 0.00037 0.00365
Xe1 0.00005 -0.00015 0.00045
Xe2 0.00036 -0.00002 -0.00181
Xe3 -0.00015 0.00075 0.00002
Xe4 0.00047 0.00025 0.00009
Pb1 0.02612 -0.03247 0.01078
Pb2 0.00032 -0.00020 -0.00161
Pb3 -0.00335 -0.00154 0.00672
Pb4 0.01114 0.01685 0.00320
Pb5 0.00084 0.00057 -0.00254
Pb6 0.00063 -0.00030 -0.00636
Pb7 -0.00045 -0.00165 -0.00334
Pb8 0.00034 -0.00016 -0.00233
Pb9 -0.00076 0.00098 0.00614
Pb10 -0.00947 0.01643 -0.00187
Pb11 -0.00134 0.01336 -0.02512
Pb12 -0.01701 -0.03734 0.07851
```

The force constants are Φ(iα, jβ) = −ΔF(jβ)/Δu(iα), with the forces at rest taken off. In the first cell the force on Li1 changes by -0.07905 eV/Å along its shift, so its spring that way is 0.07905/0.015 = 5.270 eV/Å² from this one sense. The two senses are averaged, and symmetry supplies the other atoms.

An exact Φ is symmetric, and each row sums to zero over the atoms, since moving the whole crystal costs nothing. The raw one is asymmetric by 0.0017 eV/Å² in root mean square and 0.054 at most, and its sums miss zero by up to 0.0084. Both faults were taken out. That repair, weighted by the masses and applied to a mode's eigenvector, measures the mode's noise, which is taken as no less than the root-mean-square asymmetry divided by the mode's mean mass, weighted by the squared displacements. For the lowest mode its size is 0.000429 eV/Å²/amu, which is worth 521.47 × √0.000429 = 10.8 cm⁻¹. A mode whose frequency is under its own noise can't be told from zero.

Each site's own block of Φ gives the springs that hold it when all other atoms stand still, and the frequencies at which it would rattle alone:

| Site | Atoms | Principal springs (eV/Å²) | Lone frequencies (cm⁻¹) |
| --- | --- | --- | --- |
| Li1 | 1 | 3.23 5.30 7.38 | 356 456 538 |
| Li2 | 1 | 3.24 4.69 9.91 | 356 429 623 |
| Li3 | 1 | 3.42 4.36 5.71 | 366 413 473 |
| Li4 | 1 | 3.08 4.03 8.84 | 347 397 588 |
| Li5 | 1 | 2.19 4.20 6.63 | 293 406 510 |
| Li6 | 1 | 2.60 3.50 4.63 | 319 370 426 |
| Li7 | 1 | 2.34 3.77 5.82 | 303 385 478 |
| Li8 | 1 | 2.27 3.07 5.33 | 299 347 457 |
| O1 | 1 | 3.21 8.66 20.93 | 234 384 596 |
| O2 | 1 | 4.10 8.07 15.40 | 264 370 512 |
| O3 | 1 | 2.61 9.04 17.56 | 211 392 546 |
| O4 | 1 | 5.44 8.22 17.36 | 304 374 543 |
| O5 | 1 | 7.71 8.82 14.99 | 362 387 505 |
| O6 | 1 | 5.25 10.01 11.70 | 299 413 446 |
| O7 | 1 | 0.21 0.31 75.36 | 60 73 1132 |
| O8 | 1 | 0.34 0.52 75.19 | 76 94 1130 |
| O9 | 1 | 0.55 0.69 65.00 | 97 108 1051 |
| O10 | 1 | 4.89 11.76 12.52 | 288 447 461 |
| O11 | 1 | 5.87 9.39 13.20 | 316 400 474 |
| O12 | 1 | 5.72 7.89 16.32 | 312 366 527 |
| O13 | 1 | 5.22 9.06 15.93 | 298 392 520 |
| O14 | 1 | 8.10 9.02 14.20 | 371 392 491 |
| O15 | 1 | 4.44 10.15 11.78 | 275 415 447 |
| O16 | 1 | 0.28 0.65 68.97 | 69 105 1083 |
| O17 | 1 | 0.17 0.37 69.35 | 54 80 1086 |
| O18 | 1 | 0.37 0.61 68.23 | 79 102 1077 |
| O19 | 1 | 4.16 6.90 14.08 | 266 342 489 |
| O20 | 1 | 2.21 11.91 18.51 | 194 450 561 |
| O21 | 1 | 2.41 9.69 17.84 | 202 406 551 |
| O22 | 1 | 6.56 7.95 12.94 | 334 368 469 |
| O23 | 1 | 5.15 10.91 13.90 | 296 431 486 |
| O24 | 1 | 5.45 9.93 11.64 | 304 411 445 |
| O25 | 1 | 0.15 0.87 61.75 | 51 121 1024 |
| O26 | 1 | 0.33 0.89 62.17 | 75 123 1028 |
| O27 | 1 | 0.75 1.31 63.89 | 113 149 1042 |
| O28 | 1 | 2.51 8.55 11.08 | 207 381 434 |
| O29 | 1 | 2.36 11.71 14.06 | 200 446 489 |
| O30 | 1 | 4.78 7.60 14.44 | 285 360 495 |
| O31 | 1 | 4.52 10.20 16.09 | 277 416 523 |
| O32 | 1 | 3.21 13.60 14.51 | 234 481 497 |
| O33 | 1 | 5.16 10.42 12.80 | 296 421 466 |
| O34 | 1 | 0.63 0.82 67.70 | 103 118 1073 |
| O35 | 1 | 0.37 0.47 68.70 | 79 90 1081 |
| O36 | 1 | 0.17 0.32 69.42 | 54 74 1086 |
| Xe1 | 1 | 0.33 0.61 1.04 | 26 35 46 |
| Xe2 | 1 | 0.21 0.53 0.94 | 21 33 44 |
| Xe3 | 1 | 0.20 0.73 1.08 | 20 39 47 |
| Xe4 | 1 | 0.21 0.45 0.80 | 21 31 41 |
| Pb1 | 1 | 15.06 19.32 26.55 | 141 159 187 |
| Pb2 | 1 | 14.79 20.87 26.48 | 139 166 186 |
| Pb3 | 1 | 13.43 19.56 24.17 | 133 160 178 |
| Pb4 | 1 | 12.19 20.81 26.16 | 126 165 185 |
| Pb5 | 1 | 14.02 21.03 27.30 | 136 166 189 |
| Pb6 | 1 | 6.33 8.48 18.06 | 91 105 154 |
| Pb7 | 1 | 6.44 7.60 17.16 | 92 100 150 |
| Pb8 | 1 | 11.89 22.08 25.73 | 125 170 184 |
| Pb9 | 1 | 4.07 12.61 15.80 | 73 129 144 |
| Pb10 | 1 | 15.82 18.02 25.11 | 144 154 182 |
| Pb11 | 1 | 14.18 20.21 24.49 | 136 163 179 |
| Pb12 | 1 | 4.70 11.06 12.56 | 79 121 128 |

### The modes

Dividing Φ by the square roots of the two masses gives the dynamical matrix, whose eigenvalues are the squared frequencies. Three are the crystal's rigid translations, which leaves 177 optical modes. The matrix was first split by the point group's representations, so that each mode has a label however close two frequencies lie. By symmetry the optical modes are 177A, allowed in both Raman and infrared spectra.

For the highest mode the eigenvalue is 9.3950 eV/Å²/amu, and 521.47 × √9.3950 = 1598.4 cm⁻¹. These are transverse frequencies, without the field of a long polar wave. The number of atoms that take part is the inverse of the sum of the squares of their shares of the kinetic energy.

| Mode | cm⁻¹ | THz | Symmetry | Allowed in | Atoms taking part | Kinetic energy and motion |
| --- | --- | --- | --- | --- | --- | --- |
| 1 | 9.1 | 0.27 | A | Raman and infrared | 8.7 | O 49%, Xe 47% |
| 2 | 13.0 | 0.39 | A | Raman and infrared | 4.6 | Xe 69%, O 19% |
| 3 | 17.7 | 0.53 | A | Raman and infrared | 5.5 | Xe 75% |
| 4 | 18.6 | 0.56 | A | Raman and infrared | 2.8 | Xe 96% |
| 5 | 19.3 | 0.58 | A | Raman and infrared | 3.0 | Xe 85% |
| 6 | 24.1 | 0.72 | A | Raman and infrared | 4.6 | Xe 78% |
| 7 | 24.6 | 0.74 | A | Raman and infrared | 7.5 | O 52%, Xe 44% |
| 8 | 25.9 | 0.78 | A | Raman and infrared | 8.7 | O 51%, Xe 40% |
| 9 | 28.8 | 0.86 | A | Raman and infrared | 4.8 | Pb 65%, Xe 25% |
| 10 | 30.3 | 0.91 | A | Raman and infrared | 10.0 | Xe 47%, O 30%, Pb 23% |
| 11 | 32.4 | 0.97 | A | Raman and infrared | 5.7 | Xe 59%, O 35% |
| 12 | 34.7 | 1.04 | A | Raman and infrared | 12.4 | Pb 39%, O 38%, Xe 23% |
| 13 | 35.4 | 1.06 | A | Raman and infrared | 5.8 | Xe 69%, O 16% |
| 14 | 36.8 | 1.10 | A | Raman and infrared | 8.5 | Xe 53%, Pb 24%, O 23% |
| 15 | 40.1 | 1.20 | A | Raman and infrared | 13.0 | Xe 34%, Pb 34%, O 32% |
| 16 | 40.8 | 1.22 | A | Raman and infrared | 6.3 | Xe 48%, Pb 31%, O 21% |
| 17 | 41.6 | 1.25 | A | Raman and infrared | 4.5 | Pb 72%, Xe 17% |
| 18 | 41.9 | 1.26 | A | Raman and infrared | 11.2 | O 39%, Xe 36%, Pb 24% |
| 19 | 44.9 | 1.35 | A | Raman and infrared | 13.5 | O 45%, Pb 30%, Xe 24% |
| 20 | 47.4 | 1.42 | A | Raman and infrared | 8.0 | Pb 54%, Xe 24%, O 21% |
| 21 | 48.3 | 1.45 | A | Raman and infrared | 15.3 | O 48%, Pb 36%, Xe 15% |
| 22 | 49.5 | 1.48 | A | Raman and infrared | 15.0 | Pb 43%, O 39%, Xe 18% |
| 23 | 50.1 | 1.50 | A | Raman and infrared | 12.7 | Pb 56%, O 27%, Xe 16% |
| 24 | 51.0 | 1.53 | A | Raman and infrared | 16.0 | O 60%, Pb 31% |
| 25 | 52.1 | 1.56 | A | Raman and infrared | 9.9 | O 82%; shifts O₂ groups |
| 26 | 53.5 | 1.60 | A | Raman and infrared | 12.1 | O 48%, Pb 29%, Xe 23% |
| 27 | 56.1 | 1.68 | A | Raman and infrared | 10.3 | Pb 79%, O 17% |
| 28 | 57.2 | 1.72 | A | Raman and infrared | 12.0 | O 57%, Xe 23%, Pb 19% |
| 29 | 57.7 | 1.73 | A | Raman and infrared | 15.3 | O 51%, Pb 43% |
| 30 | 59.8 | 1.79 | A | Raman and infrared | 18.2 | Pb 52%, O 45% |
| 31 | 60.1 | 1.80 | A | Raman and infrared | 20.2 | O 51%, Pb 47% |
| 32 | 61.9 | 1.85 | A | Raman and infrared | 12.9 | O 52%, Pb 46% |
| 33 | 64.6 | 1.94 | A | Raman and infrared | 7.4 | O 80%, Pb 17% |
| 34 | 65.3 | 1.96 | A | Raman and infrared | 9.4 | O 89%; shifts O₂ groups |
| 35 | 66.2 | 1.98 | A | Raman and infrared | 16.4 | Pb 52%, O 45% |
| 36 | 67.6 | 2.03 | A | Raman and infrared | 11.9 | Pb 75%, O 21% |
| 37 | 70.9 | 2.13 | A | Raman and infrared | 5.4 | O 92%; shifts O₂ groups |
| 38 | 71.4 | 2.14 | A | Raman and infrared | 9.7 | Pb 73%, O 26% |
| 39 | 76.2 | 2.28 | A | Raman and infrared | 5.5 | O 84%; shifts O₂ groups |
| 40 | 77.0 | 2.31 | A | Raman and infrared | 19.1 | Pb 53%, O 46% |
| 41 | 77.3 | 2.32 | A | Raman and infrared | 12.9 | Pb 69%, O 29% |
| 42 | 80.3 | 2.41 | A | Raman and infrared | 13.6 | O 75%, Pb 23%; shifts O₂ groups |
| 43 | 81.8 | 2.45 | A | Raman and infrared | 18.0 | O 62%, Pb 37% |
| 44 | 84.3 | 2.53 | A | Raman and infrared | 18.3 | O 56%, Pb 40% |
| 45 | 86.8 | 2.60 | A | Raman and infrared | 13.6 | O 73%, Pb 26% |
| 46 | 87.0 | 2.61 | A | Raman and infrared | 13.3 | O 70%, Pb 27% |
| 47 | 88.7 | 2.66 | A | Raman and infrared | 18.6 | Pb 55%, O 44% |
| 48 | 89.4 | 2.68 | A | Raman and infrared | 14.6 | Pb 57%, O 42% |
| 49 | 90.4 | 2.71 | A | Raman and infrared | 5.7 | O 85%; shifts O₂ groups |
| 50 | 92.0 | 2.76 | A | Raman and infrared | 11.0 | O 58%, Pb 41% |
| 51 | 94.1 | 2.82 | A | Raman and infrared | 11.4 | Pb 71%, O 27% |
| 52 | 95.1 | 2.85 | A | Raman and infrared | 6.9 | O 89% |
| 53 | 96.8 | 2.90 | A | Raman and infrared | 8.2 | O 63%, Pb 36% |
| 54 | 99.2 | 2.97 | A | Raman and infrared | 14.5 | O 53%, Pb 46% |
| 55 | 102.6 | 3.08 | A | Raman and infrared | 8.9 | O 63%, Pb 36% |
| 56 | 105.0 | 3.15 | A | Raman and infrared | 15.1 | Pb 60%, O 38% |
| 57 | 108.2 | 3.24 | A | Raman and infrared | 6.8 | O 74%, Pb 26% |
| 58 | 109.4 | 3.28 | A | Raman and infrared | 4.4 | O 82%, Pb 16% |
| 59 | 110.8 | 3.32 | A | Raman and infrared | 10.4 | O 55%, Pb 44% |
| 60 | 113.2 | 3.39 | A | Raman and infrared | 9.3 | O 59%, Pb 41% |
| 61 | 114.1 | 3.42 | A | Raman and infrared | 15.4 | Pb 77%, O 21% |
| 62 | 117.9 | 3.53 | A | Raman and infrared | 11.1 | Pb 85% |
| 63 | 121.6 | 3.65 | A | Raman and infrared | 10.1 | Pb 83%, O 16% |
| 64 | 122.3 | 3.67 | A | Raman and infrared | 11.8 | Pb 81%, O 16% |
| 65 | 128.9 | 3.86 | A | Raman and infrared | 8.3 | O 79%, Pb 20%; turns O₂ groups |
| 66 | 130.1 | 3.90 | A | Raman and infrared | 20.3 | O 50%, Pb 49% |
| 67 | 132.5 | 3.97 | A | Raman and infrared | 15.7 | O 51%, Pb 47% |
| 68 | 135.8 | 4.07 | A | Raman and infrared | 7.5 | O 85% |
| 69 | 140.4 | 4.21 | A | Raman and infrared | 8.7 | Pb 73%, O 24% |
| 70 | 142.9 | 4.29 | A | Raman and infrared | 15.2 | Pb 72%, O 25% |
| 71 | 149.1 | 4.47 | A | Raman and infrared | 2.9 | O 96%; turns O₂ groups |
| 72 | 152.7 | 4.58 | A | Raman and infrared | 13.6 | O 51%, Pb 42% |
| 73 | 159.7 | 4.79 | A | Raman and infrared | 10.9 | Pb 55%, O 43% |
| 74 | 164.7 | 4.94 | A | Raman and infrared | 2.6 | O 93%; turns O₂ groups |
| 75 | 170.0 | 5.10 | A | Raman and infrared | 13.5 | O 70%, Pb 20% |
| 76 | 173.7 | 5.21 | A | Raman and infrared | 17.2 | Pb 52%, O 41% |
| 77 | 174.7 | 5.24 | A | Raman and infrared | 18.4 | O 57%, Pb 35% |
| 78 | 180.1 | 5.40 | A | Raman and infrared | 15.0 | O 60%, Pb 32% |
| 79 | 183.6 | 5.50 | A | Raman and infrared | 8.4 | Pb 84% |
| 80 | 190.6 | 5.72 | A | Raman and infrared | 14.0 | Pb 59%, O 35% |
| 81 | 197.2 | 5.91 | A | Raman and infrared | 14.9 | O 74% |
| 82 | 202.5 | 6.07 | A | Raman and infrared | 15.8 | O 64%, Pb 26% |
| 83 | 204.4 | 6.13 | A | Raman and infrared | 10.5 | O 71%, Li 15% |
| 84 | 210.4 | 6.31 | A | Raman and infrared | 9.5 | O 83% |
| 85 | 212.4 | 6.37 | A | Raman and infrared | 6.6 | O 66%, Li 22% |
| 86 | 217.6 | 6.52 | A | Raman and infrared | 12.7 | O 63%, Li 26% |
| 87 | 235.5 | 7.06 | A | Raman and infrared | 18.0 | O 70%, Li 20% |
| 88 | 245.2 | 7.35 | A | Raman and infrared | 15.1 | O 80% |
| 89 | 247.8 | 7.43 | A | Raman and infrared | 11.6 | O 79%, Li 15% |
| 90 | 257.1 | 7.71 | A | Raman and infrared | 15.1 | O 67%, Li 25% |
| 91 | 265.0 | 7.95 | A | Raman and infrared | 9.8 | O 78% |
| 92 | 270.5 | 8.11 | A | Raman and infrared | 11.1 | O 76%, Li 18% |
| 93 | 279.4 | 8.38 | A | Raman and infrared | 9.7 | O 63%, Li 29% |
| 94 | 283.2 | 8.49 | A | Raman and infrared | 14.9 | O 76%, Li 16% |
| 95 | 284.2 | 8.52 | A | Raman and infrared | 11.3 | O 66%, Li 28% |
| 96 | 289.4 | 8.68 | A | Raman and infrared | 3.5 | Li 61%, O 35% |
| 97 | 298.9 | 8.96 | A | Raman and infrared | 9.9 | O 68%, Li 25%; stretches Pb–O |
| 98 | 303.1 | 9.09 | A | Raman and infrared | 12.2 | O 60%, Li 34% |
| 99 | 305.1 | 9.15 | A | Raman and infrared | 13.5 | O 70%, Li 25%; stretches Pb–O |
| 100 | 312.4 | 9.37 | A | Raman and infrared | 15.1 | O 78%, Li 17%; stretches Pb–O |
| 101 | 312.8 | 9.38 | A | Raman and infrared | 19.8 | O 67%, Li 28% |
| 102 | 318.0 | 9.53 | A | Raman and infrared | 16.4 | O 61%, Li 36% |
| 103 | 321.4 | 9.64 | A | Raman and infrared | 15.5 | O 74%, Li 21%; stretches Pb–O |
| 104 | 324.0 | 9.71 | A | Raman and infrared | 14.0 | O 73%, Li 24% |
| 105 | 325.5 | 9.76 | A | Raman and infrared | 11.6 | O 67%, Li 28% |
| 106 | 331.8 | 9.95 | A | Raman and infrared | 17.5 | O 65%, Li 30% |
| 107 | 333.1 | 9.99 | A | Raman and infrared | 12.2 | O 76%, Li 21%; stretches Pb–O |
| 108 | 336.9 | 10.10 | A | Raman and infrared | 22.7 | O 77%, Li 19%; stretches Pb–O |
| 109 | 340.2 | 10.20 | A | Raman and infrared | 18.5 | O 84%; stretches Pb–O |
| 110 | 344.5 | 10.33 | A | Raman and infrared | 8.9 | O 84%; stretches Pb–O |
| 111 | 346.2 | 10.38 | A | Raman and infrared | 18.5 | O 76%, Li 21%; stretches Pb–O |
| 112 | 350.1 | 10.50 | A | Raman and infrared | 12.6 | O 57%, Li 36% |
| 113 | 352.1 | 10.56 | A | Raman and infrared | 16.8 | O 72%, Li 25%; stretches Pb–O |
| 114 | 356.5 | 10.69 | A | Raman and infrared | 12.6 | O 69%, Li 27%; stretches Pb–O |
| 115 | 362.5 | 10.87 | A | Raman and infrared | 14.1 | O 81%, Li 15%; stretches Pb–O |
| 116 | 366.8 | 11.00 | A | Raman and infrared | 13.5 | O 81%, Li 16%; stretches Pb–O |
| 117 | 372.0 | 11.15 | A | Raman and infrared | 13.0 | O 56%, Li 41%; stretches Pb–O |
| 118 | 372.4 | 11.16 | A | Raman and infrared | 12.4 | O 55%, Li 42% |
| 119 | 376.2 | 11.28 | A | Raman and infrared | 12.8 | O 77%, Li 18%; stretches Pb–O |
| 120 | 377.5 | 11.32 | A | Raman and infrared | 16.1 | O 66%, Li 32%; stretches Pb–O |
| 121 | 384.5 | 11.53 | A | Raman and infrared | 19.1 | O 60%, Li 38% |
| 122 | 387.8 | 11.63 | A | Raman and infrared | 10.5 | Li 50%, O 47% |
| 123 | 388.9 | 11.66 | A | Raman and infrared | 14.3 | O 63%, Li 34%; stretches Pb–O |
| 124 | 398.2 | 11.94 | A | Raman and infrared | 15.2 | O 52%, Li 45% |
| 125 | 399.5 | 11.98 | A | Raman and infrared | 9.1 | O 62%, Li 34%; stretches Pb–O |
| 126 | 407.8 | 12.23 | A | Raman and infrared | 16.3 | O 70%, Li 28%; stretches Pb–O |
| 127 | 409.9 | 12.29 | A | Raman and infrared | 11.4 | O 51%, Li 46% |
| 128 | 415.7 | 12.46 | A | Raman and infrared | 11.0 | O 62%, Li 34%; stretches Pb–O |
| 129 | 416.6 | 12.49 | A | Raman and infrared | 16.8 | O 55%, Li 41% |
| 130 | 418.6 | 12.55 | A | Raman and infrared | 22.3 | O 71%, Li 26%; stretches Pb–O |
| 131 | 422.6 | 12.67 | A | Raman and infrared | 20.5 | O 70%, Li 27%; stretches Pb–O |
| 132 | 424.3 | 12.72 | A | Raman and infrared | 14.7 | O 75%, Li 22%; stretches Pb–O |
| 133 | 427.8 | 12.83 | A | Raman and infrared | 14.1 | O 68%, Li 29%; stretches Pb–O |
| 134 | 437.0 | 13.10 | A | Raman and infrared | 18.4 | O 81%, Li 16%; stretches Pb–O |
| 135 | 439.6 | 13.18 | A | Raman and infrared | 17.4 | O 76%, Li 20%; stretches Pb–O |
| 136 | 442.0 | 13.25 | A | Raman and infrared | 20.0 | O 71%, Li 27%; stretches Pb–O |
| 137 | 448.5 | 13.45 | A | Raman and infrared | 8.4 | O 81%, Li 16%; stretches Pb–O |
| 138 | 452.4 | 13.56 | A | Raman and infrared | 17.2 | O 78%, Li 18%; stretches Pb–O |
| 139 | 456.3 | 13.68 | A | Raman and infrared | 13.1 | O 79%, Li 18%; stretches Pb–O |
| 140 | 456.6 | 13.69 | A | Raman and infrared | 18.4 | O 82%, Li 15%; stretches Pb–O |
| 141 | 461.8 | 13.84 | A | Raman and infrared | 12.3 | O 80%, Li 17%; stretches Pb–O |
| 142 | 466.2 | 13.98 | A | Raman and infrared | 17.6 | O 78%, Li 20%; stretches Pb–O |
| 143 | 466.9 | 14.00 | A | Raman and infrared | 18.5 | O 80%, Li 19%; stretches Pb–O |
| 144 | 469.2 | 14.07 | A | Raman and infrared | 18.8 | O 72%, Li 24%; stretches Pb–O |
| 145 | 475.5 | 14.26 | A | Raman and infrared | 12.3 | O 78%, Li 20%; stretches Pb–O |
| 146 | 480.6 | 14.41 | A | Raman and infrared | 11.6 | O 63%, Li 35%; stretches Pb–O |
| 147 | 481.4 | 14.43 | A | Raman and infrared | 8.5 | O 62%, Li 36%; stretches Pb–O |
| 148 | 490.3 | 14.70 | A | Raman and infrared | 12.1 | O 76%, Li 22%; stretches Pb–O |
| 149 | 499.2 | 14.97 | A | Raman and infrared | 18.4 | O 76%, Li 20%; stretches Pb–O |
| 150 | 503.8 | 15.10 | A | Raman and infrared | 14.7 | O 76%, Li 22%; stretches Pb–O |
| 151 | 505.6 | 15.16 | A | Raman and infrared | 12.9 | O 79%, Li 19%; stretches Pb–O |
| 152 | 510.0 | 15.29 | A | Raman and infrared | 14.4 | O 76%, Li 22%; stretches Pb–O |
| 153 | 514.6 | 15.43 | A | Raman and infrared | 18.0 | O 80%, Li 17%; stretches Pb–O |
| 154 | 521.0 | 15.62 | A | Raman and infrared | 17.5 | O 84%; stretches Pb–O |
| 155 | 524.4 | 15.72 | A | Raman and infrared | 8.4 | O 90%; stretches Pb–O |
| 156 | 528.6 | 15.85 | A | Raman and infrared | 3.9 | Li 54%, O 45% |
| 157 | 533.4 | 15.99 | A | Raman and infrared | 12.9 | O 83%; stretches Pb–O |
| 158 | 536.9 | 16.10 | A | Raman and infrared | 15.8 | O 78%, Li 19%; stretches Pb–O |
| 159 | 541.4 | 16.23 | A | Raman and infrared | 4.4 | O 55%, Li 45%; stretches Pb–O |
| 160 | 545.0 | 16.34 | A | Raman and infrared | 4.9 | O 52%, Li 46% |
| 161 | 550.6 | 16.51 | A | Raman and infrared | 8.4 | O 72%, Li 26%; stretches Pb–O |
| 162 | 554.9 | 16.64 | A | Raman and infrared | 8.9 | O 87%; stretches Pb–O |
| 163 | 557.2 | 16.70 | A | Raman and infrared | 8.7 | O 63%, Li 36%; stretches Pb–O |
| 164 | 580.4 | 17.40 | A | Raman and infrared | 5.8 | O 88%; stretches Pb–O |
| 165 | 588.9 | 17.66 | A | Raman and infrared | 10.3 | O 83%, Li 15%; stretches Pb–O |
| 166 | 599.2 | 17.96 | A | Raman and infrared | 14.5 | O 79%, Li 20%; stretches Pb–O |
| 167 | 606.9 | 18.19 | A | Raman and infrared | 8.5 | O 85%; stretches Pb–O |
| 168 | 616.8 | 18.49 | A | Raman and infrared | 10.4 | O 92%; stretches Pb–O |
| 169 | 637.0 | 19.10 | A | Raman and infrared | 2.9 | O 89%; stretches Pb–O |
| 170 | 646.4 | 19.38 | A | Raman and infrared | 3.6 | Li 60%, O 40% |
| 171 | 692.3 | 20.76 | A | Raman and infrared | 2.4 | Li 68%, O 32% |
| 172 | 1436.6 | 43.07 | A | Raman and infrared | 3.1 | O 100%; stretches O–O |
| 173 | 1487.5 | 44.59 | A | Raman and infrared | 3.3 | O 100%; stretches O–O |
| 174 | 1519.5 | 45.55 | A | Raman and infrared | 4.4 | O 100%; stretches O–O |
| 175 | 1525.9 | 45.74 | A | Raman and infrared | 5.9 | O 100%; stretches O–O |
| 176 | 1540.8 | 46.19 | A | Raman and infrared | 4.8 | O 100%; stretches O–O |
| 177 | 1598.4 | 47.92 | A | Raman and infrared | 2.0 | O 100%; stretches O–O |

The mode at 9 cm⁻¹ (A) can't be told from zero, as the noise in the force constants is worth up to 11 cm⁻¹ there.

The eigenvectors of the lowest and highest modes follow, weighted by mass and of unit length, with one partner of any degenerate set:

| Atom | 9 cm⁻¹ (A) | 13 cm⁻¹ (A) | 18 cm⁻¹ (A) | 1541 cm⁻¹ (A) | 1598 cm⁻¹ (A) |
| --- | --- | --- | --- | --- | --- |
| Li1 | 0.006 -0.005 0.002 | 0.014 0.010 -0.002 | -0.010 0.015 0.001 | 0.000 0.000 -0.002 | 0.000 0.000 0.000 |
| Li2 | 0.006 -0.006 -0.003 | 0.011 0.009 -0.005 | -0.008 0.012 0.000 | 0.000 0.000 -0.001 | 0.000 0.000 0.000 |
| Li3 | 0.011 -0.014 -0.003 | 0.017 0.005 -0.002 | -0.018 0.011 0.005 | -0.001 -0.001 0.014 | 0.000 0.000 -0.001 |
| Li4 | 0.005 -0.005 -0.002 | 0.013 0.010 0.005 | -0.009 0.012 -0.004 | 0.000 0.000 -0.001 | 0.000 0.000 0.000 |
| Li5 | -0.002 -0.002 0.004 | 0.014 0.012 0.003 | -0.010 0.014 0.007 | -0.001 0.003 0.000 | 0.000 0.000 0.000 |
| Li6 | 0.002 -0.004 -0.001 | 0.012 0.011 -0.003 | -0.010 0.014 0.000 | 0.000 0.000 -0.003 | 0.000 0.000 0.000 |
| Li7 | 0.005 -0.006 -0.001 | 0.015 0.011 0.001 | -0.009 0.018 0.001 | 0.003 0.001 0.011 | 0.000 0.000 0.000 |
| Li8 | 0.007 -0.005 -0.003 | 0.012 0.009 0.007 | -0.007 0.013 0.001 | 0.000 0.000 -0.002 | 0.000 0.000 0.000 |
| O1 | 0.008 -0.005 0.001 | 0.020 0.014 0.006 | -0.013 0.023 -0.002 | -0.001 -0.001 -0.005 | 0.000 0.000 0.000 |
| O2 | 0.012 -0.014 -0.014 | 0.025 0.015 -0.013 | -0.027 0.020 -0.001 | 0.005 0.005 -0.005 | 0.000 0.000 0.000 |
| O3 | 0.011 -0.008 -0.006 | 0.020 0.015 0.001 | -0.011 0.026 0.007 | 0.000 0.000 0.000 | 0.000 0.000 0.000 |
| O4 | 0.013 -0.007 -0.007 | 0.020 0.020 -0.005 | -0.013 0.025 0.001 | 0.000 0.001 0.002 | 0.000 0.000 0.000 |
| O5 | 0.011 -0.009 0.005 | 0.018 0.015 0.005 | -0.011 0.017 0.014 | 0.000 0.000 0.003 | 0.000 0.000 0.000 |
| O6 | 0.004 -0.008 -0.012 | 0.017 0.011 -0.005 | -0.014 0.018 -0.002 | 0.001 0.000 0.003 | 0.000 0.000 0.000 |
| O7 | -0.290 0.090 -0.190 | -0.118 -0.036 -0.108 | -0.041 -0.030 -0.134 | 0.001 -0.012 0.012 | 0.060 -0.508 0.488 |
| O8 | -0.103 0.326 0.033 | -0.029 0.089 0.011 | 0.061 0.080 -0.032 | -0.001 0.012 -0.011 | -0.061 0.508 -0.487 |
| O9 | -0.026 -0.107 0.025 | -0.038 -0.065 0.006 | 0.020 0.013 0.008 | 0.049 -0.075 -0.012 | 0.001 -0.001 0.000 |
| O10 | 0.007 -0.021 0.010 | 0.021 0.010 0.006 | -0.017 0.024 0.003 | -0.004 0.003 0.001 | 0.000 0.000 0.000 |
| O11 | 0.006 -0.007 0.002 | 0.022 0.016 0.007 | -0.011 0.023 0.003 | 0.001 -0.001 -0.002 | 0.000 0.000 0.000 |
| O12 | 0.011 -0.003 0.008 | 0.025 0.017 0.006 | -0.012 0.026 0.009 | 0.000 -0.001 0.003 | 0.000 0.000 0.000 |
| O13 | 0.009 -0.006 -0.001 | 0.022 0.013 0.006 | -0.015 0.026 0.000 | -0.001 0.001 0.002 | 0.000 0.000 0.000 |
| O14 | 0.005 -0.007 -0.005 | 0.018 0.014 0.002 | -0.015 0.020 0.006 | 0.000 -0.001 0.003 | 0.000 0.000 0.000 |
| O15 | 0.011 -0.008 0.002 | 0.017 0.015 0.003 | -0.010 0.017 0.003 | 0.001 0.000 0.003 | 0.000 0.000 0.000 |
| O16 | -0.033 -0.096 0.020 | -0.087 -0.060 0.037 | 0.044 -0.050 -0.018 | 0.328 0.120 0.370 | -0.007 -0.003 -0.008 |
| O17 | -0.013 -0.080 -0.002 | -0.139 -0.087 0.092 | 0.084 -0.075 -0.045 | -0.328 -0.121 -0.371 | 0.007 0.003 0.008 |
| O18 | -0.163 -0.054 0.007 | -0.054 -0.076 -0.016 | 0.009 -0.076 -0.041 | 0.109 0.149 0.389 | -0.003 -0.005 -0.012 |
| O19 | 0.006 -0.012 -0.002 | 0.019 0.018 0.001 | -0.009 0.027 0.007 | 0.001 0.002 -0.005 | 0.000 0.000 0.000 |
| O20 | 0.015 -0.022 -0.013 | 0.027 0.008 -0.010 | -0.024 0.027 -0.009 | -0.002 0.003 -0.002 | 0.000 0.000 0.000 |
| O21 | 0.007 -0.005 -0.004 | 0.022 0.015 0.001 | -0.013 0.026 0.006 | 0.000 -0.002 0.002 | 0.000 0.000 0.000 |
| O22 | 0.007 -0.007 -0.006 | 0.020 0.017 -0.001 | -0.018 0.025 0.000 | 0.000 0.001 0.003 | 0.000 0.000 0.000 |
| O23 | 0.008 -0.008 0.006 | 0.020 0.016 -0.001 | -0.015 0.021 0.004 | 0.000 0.001 0.002 | 0.000 0.000 0.000 |
| O24 | 0.003 -0.003 0.002 | 0.016 0.012 -0.003 | -0.013 0.019 0.000 | -0.001 0.000 0.003 | 0.000 0.000 -0.001 |
| O25 | -0.234 -0.029 -0.010 | -0.111 -0.105 -0.004 | 0.021 -0.040 -0.020 | 0.103 -0.060 -0.004 | -0.009 0.006 -0.001 |
| O26 | -0.159 0.096 0.080 | -0.055 -0.011 0.041 | 0.010 -0.059 -0.032 | -0.103 0.060 0.003 | 0.009 -0.006 0.000 |
| O27 | 0.010 -0.088 0.064 | -0.007 -0.049 0.043 | 0.006 0.002 0.023 | -0.048 0.075 0.011 | -0.001 0.002 0.000 |
| O28 | 0.017 -0.024 0.008 | 0.031 0.011 0.015 | -0.023 0.020 0.010 | -0.001 0.008 0.001 | 0.000 -0.001 0.000 |
| O29 | 0.013 -0.004 -0.006 | 0.022 0.015 0.001 | -0.013 0.024 0.004 | -0.001 -0.008 0.004 | 0.000 0.001 -0.001 |
| O30 | 0.012 -0.008 0.003 | 0.019 0.015 0.004 | -0.017 0.026 0.004 | 0.000 -0.001 0.003 | 0.000 0.000 0.000 |
| O31 | 0.011 -0.007 0.000 | 0.018 0.014 0.005 | -0.010 0.026 0.001 | 0.000 0.001 0.002 | 0.000 0.000 0.000 |
| O32 | 0.010 -0.007 -0.006 | 0.019 0.013 0.009 | -0.013 0.020 0.007 | 0.000 0.000 0.002 | 0.000 0.000 0.000 |
| O33 | 0.010 -0.012 -0.004 | 0.018 0.019 0.010 | -0.009 0.012 -0.006 | -0.001 0.000 0.003 | 0.000 0.000 0.000 |
| O34 | -0.023 0.004 -0.076 | -0.063 0.035 -0.031 | 0.075 0.004 -0.002 | 0.127 0.083 0.088 | 0.004 0.002 0.003 |
| O35 | -0.022 -0.008 -0.066 | -0.079 0.058 -0.029 | 0.099 -0.050 0.015 | -0.129 -0.084 -0.088 | -0.004 -0.003 -0.002 |
| O36 | -0.202 -0.114 0.041 | -0.103 -0.108 0.010 | 0.062 -0.096 -0.048 | -0.110 -0.149 -0.392 | 0.003 0.005 0.012 |
| Xe1 | -0.368 -0.050 0.079 | -0.155 -0.118 -0.044 | 0.129 -0.483 0.113 | 0.000 0.000 0.000 | 0.000 0.000 0.000 |
| Xe2 | 0.281 0.335 0.130 | -0.274 -0.126 -0.119 | 0.323 -0.018 -0.083 | 0.000 0.000 0.000 | 0.000 0.000 0.000 |
| Xe3 | -0.209 0.247 -0.028 | -0.043 -0.314 0.141 | 0.053 -0.261 0.064 | 0.000 0.000 0.000 | 0.000 0.000 0.000 |
| Xe4 | 0.123 0.014 0.024 | -0.549 -0.329 -0.137 | 0.358 -0.406 -0.107 | 0.000 0.000 0.000 | 0.000 0.000 0.000 |
| Pb1 | 0.048 -0.046 -0.006 | 0.079 0.065 -0.008 | -0.059 0.091 0.005 | 0.000 -0.001 -0.001 | 0.000 0.000 0.000 |
| Pb2 | 0.030 -0.032 -0.035 | 0.067 0.059 0.002 | -0.051 0.076 0.006 | 0.000 0.000 -0.001 | 0.000 0.000 0.000 |
| Pb3 | 0.051 -0.053 -0.019 | 0.097 0.064 -0.002 | -0.092 0.089 0.004 | 0.000 -0.003 0.000 | 0.000 0.000 0.000 |
| Pb4 | 0.032 0.001 -0.009 | 0.077 0.058 0.014 | -0.043 0.079 0.001 | 0.001 0.001 0.000 | 0.000 0.000 0.000 |
| Pb5 | 0.034 -0.021 0.018 | 0.072 0.050 0.006 | -0.044 0.088 0.033 | 0.000 0.000 -0.001 | 0.000 0.000 0.000 |
| Pb6 | 0.056 -0.048 0.006 | 0.045 0.066 0.022 | -0.008 0.005 0.020 | 0.000 0.000 -0.001 | 0.000 0.000 0.000 |
| Pb7 | -0.020 -0.022 -0.017 | 0.049 0.028 -0.006 | -0.051 0.050 0.010 | 0.000 0.000 -0.001 | 0.000 0.000 0.000 |
| Pb8 | 0.025 -0.018 -0.003 | 0.071 0.060 0.009 | -0.053 0.091 0.019 | 0.000 0.000 -0.001 | 0.000 0.000 0.000 |
| Pb9 | 0.066 -0.002 -0.004 | 0.110 0.076 -0.014 | -0.141 0.054 -0.035 | 0.000 -0.001 0.002 | 0.000 0.000 0.000 |
| Pb10 | 0.030 -0.033 -0.002 | 0.075 0.060 0.011 | -0.041 0.089 0.016 | -0.001 0.001 0.000 | 0.000 0.000 0.000 |
| Pb11 | 0.036 -0.028 0.000 | 0.070 0.060 0.025 | -0.050 0.079 0.003 | 0.000 0.000 -0.001 | 0.000 0.000 0.000 |
| Pb12 | 0.028 -0.044 -0.060 | 0.088 0.063 0.036 | -0.065 0.075 -0.004 | 0.001 0.000 -0.002 | 0.000 0.000 0.000 |

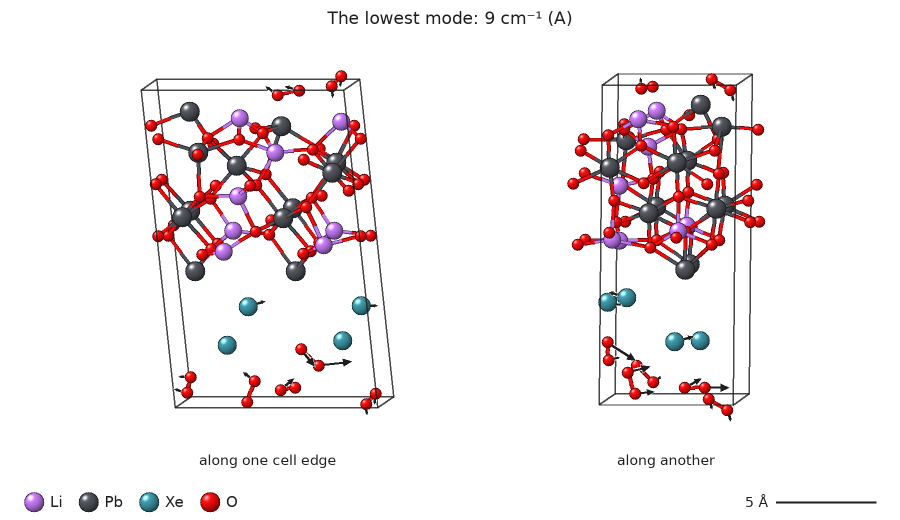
The lowest mode of polymorph S74 of Li2Pb3XeO9, at 9 cm⁻¹ (A). Its kinetic energy and motion: O 49%, Xe 47%. The arrows give the atoms' displacements, much enlarged and seen along two edges of the cell. Those under 15% of the largest are left out.

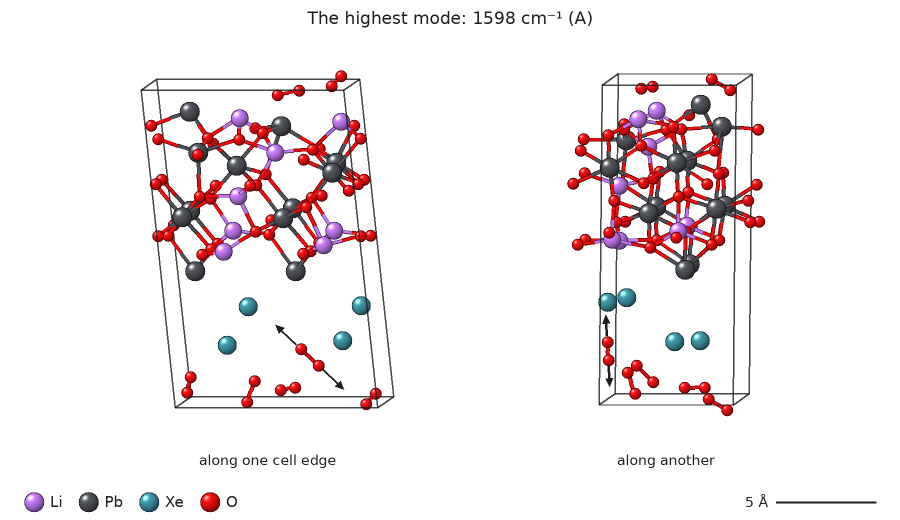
The highest mode of polymorph S74 of Li2Pb3XeO9, at 1598 cm⁻¹ (A). Its kinetic energy and motion: O 100%; stretches O–O. The arrows give the atoms' displacements, much enlarged and seen along two edges of the cell. Those under 15% of the largest are left out.

### Convergence and error bars

To test the settings, a mode was frozen in, by 0.03 Å for the atom that moves most, in both senses. The table has its normal coordinate Q in Å √amu, and the returned forces projected on it, in eV/(Å √amu). The frequency is 521.47 times the root of (F₋ − F₊)/2Q.

| Mode | k-mesh | Cutoff (eV) | Q | F₊ | F₋ | cm⁻¹ |
| --- | --- | --- | --- | --- | --- | --- |
| 9 cm⁻¹ (A) | 5×3×2 | 500 | 0.33519 | -0.000406 | 0.000099 | 14.32 |
| 9 cm⁻¹ (A) | 8×5×4 | 500 | 0.33519 | -0.000407 | 0.000098 | 14.31 |
| 9 cm⁻¹ (A) | 5×3×2 | 650 | 0.33519 | -0.000466 | 0.000174 | 16.11 |
| 1598 cm⁻¹ (A) | 5×3×2 | 500 | 0.16968 | -1.975137 | 1.285261 | 1616.33 |
| 1598 cm⁻¹ (A) | 8×5×4 | 500 | 0.16968 | -1.975158 | 1.285260 | 1616.34 |
| 1598 cm⁻¹ (A) | 5×3×2 | 650 | 0.16968 | -1.958385 | 1.287669 | 1612.77 |

So the mode at 9 cm⁻¹ (A) moves by 0.01 for the finer mesh, 1.79 for the higher cutoff, 5.26 for freezing the mode in place of single atoms and 5.04 for the noise in the force constants, which add in quadrature to ±7.6 cm⁻¹.

So the mode at 1598 cm⁻¹ (A) moves by 0.01 for the finer mesh, 3.56 for the higher cutoff, 17.96 for freezing the mode in place of single atoms and 0.09 for the noise in the force constants, which add in quadrature to ±18.4 cm⁻¹.

A frozen mode moves its atoms further than the force constants' step does, so in a stiff bond the change from freezing it is largely that longer step's anharmonicity, and overstates the error.

The error bars are numerical, and rounded up. They leave out the functional's own error, which is usually the larger, and all effects of temperature.

### Against the learned potential

The search kept no frequencies for this cell, so they can't be compared.

```
Our DFT code, r²SCAN+rVV10 with spin, a relaxation of the cell and the atoms: 60 atoms (P1 at rest), 5×3×2 k-points, 500 eV, 16.9 min on one NVIDIA GB200 GPU
Our DFT code, r²SCAN+rVV10 with spin, the forces and stress at rest: 60 atoms (P1 at rest), 5×3×2 k-points, 500 eV, 18 s on one NVIDIA GB200 GPU
Our DFT code, r²SCAN+rVV10 with spin, the forces of a displaced cell: 60 atoms (P1 at rest), 5×3×2 k-points, 500 eV, 18 s (median of 360 runs) on one NVIDIA GB200 GPU
Our DFT code, r²SCAN+rVV10 with spin, the forces of a frozen mode: 60 atoms (P1 at rest), 5×3×2 k-points, 500 eV, 18 s (median of 4 runs) on one NVIDIA GB200 GPU
Our DFT code, r²SCAN+rVV10 with spin, the forces of a frozen mode: 60 atoms (P1 at rest), 8×5×4 k-points, 500 eV, 64 s (median of 4 runs) on one NVIDIA GB200 GPU
Our DFT code, r²SCAN+rVV10 with spin, the forces of a frozen mode: 60 atoms (P1 at rest), 5×3×2 k-points, 650 eV, 25 s (median of 4 runs) on one NVIDIA GB200 GPU
```

### Limits

Only Γ was calculated, so these modes say nothing of distortions that enlarge the cell. They are harmonic, at 0 K.

Further known sources of error: the size of the finite steps or strains.

## Valence photoemission of Li2Pb3XeO9, polymorph S74

An X-ray ejects a valence electron from close to a nucleus, where its orbital is much as in the free atom. So the spectrum is the density of filled states, with each element's s, p, d and f parts weighted by that atomic shell's cross-section: I(E) = Σ (σ/s) × D(E), with s the share that is explained below. The weights fall at different rates as the photons harden, so two photon energies tell the orbitals apart.

The states are from r²SCAN, at a cutoff of 500 eV, on the structure that r²SCAN+rVV10 relaxed, and are repeated in LAK, a meta-GGA of another design, for an error bar. Their energies are Kohn–Sham levels, which put localised bands at too small a binding energy. Spin–orbit splitting, satellites, lifetimes and the angle of emission are left out. Spectra are broadened to 0.6 eV at half height.

A cross-section is for a whole electron, while D(E) counts only the part of each state that lies inside the atoms' spheres. So each cross-section is divided by the share of the free atom's orbital that lies inside the same sphere. That is rough where the share is small, as for a cation's empty outer shells.

Nothing bound by more than 34 eV is shown.

Polymorph S74 has the space group P1 and 60 atoms in its cell. Taken as metals: PbO2.

Spins in S74 are parallel (ferromagnetic), as relaxed, which need not be the lowest order; in O2 are parallel (ferromagnetic), as relaxed, which need not be the lowest order. No phase here has a Hubbard U.

For reference, PbO2, Li2PbO3, O2 and Xe are relaxed in the same way and put through the same calculation. They made up the lowest mixture of competing phases at 0 K in the learned potential of the structure search. DFT may favour another mixture, so a sample that split could hold other phases, with other spectra.

The cross-sections are calculated for free atoms in their ground configurations, in the Hartree–Fock–Slater model, without relativity. For each electron of a shell l they are σ = (4π²αω/3)[l R(l − 1)² + (l + 1) R(l + 1)²]/(2l + 1), with R the radial dipole integral to the continuum. Each orbital is given the cross-section of the element's outermost shell of that kind. Where the filled s or p shell beneath is in the valence too, states within 6 eV of that deep band's peak are given the deep shell's cross-section instead. A d or f part with no such shell in the valence is mostly the neighbours' tails, and gets no weight.

| Shell | Level in the free atom (eV) | Barns per electron at 1.5 keV | Barns per electron at 6 keV | Radius set for the sphere (Å) | Share inside it |
| --- | --- | --- | --- | --- | --- |
| Li 2s | -5.5 | 10.7 | 0.123 | 1.28 | 0.203 |
| Li 2p | -3.5 | 0.0302 | 0.0000921 | 1.28 | 0.132 |
| O 2s | -29.2 | 934 | 18.3 | 0.85 | 0.85 |
| O 2p | -14.2 | 63.5 | 0.31 | 0.85 | 0.778 |
| Xe 5s | -21.8 | 1110 | 76.7 | 1.4 | 0.882 |
| Xe 5p | -11.4 | 899 | 43 | 1.4 | 0.739 |
| Pb 6s | -12.1 | 567 | 44.1 | 1.45 | 0.658 |
| Pb 6p | -5.8 | 339 | 24.6 | 1.45 | 0.385 |
| Pb 5d | -30.8 | 3830 | 153 | 1.45 | 0.992 |

### Li2Pb3XeO9, polymorph S74

In r²SCAN, on a 4×3×2 mesh, the highest filled level is at 0.7694 eV. The settings and the last cycles are below, and then, as a sample of VASP's projections, those of the highest filled band of spin up at the first k-point. The atoms are 8 Li, 36 O, 4 Xe, 12 Pb, in that order.

```
ENCUT = 500
ISMEAR = 0
SIGMA = 0.03
ISPIN = 2
METAGGA = R2SCAN
LORBIT = 1
RWIGS = 1.28 0.85 1.4 1.45

       N       E                     dE             d eps       ncg     rms          rms(c)
DAV:  22    -0.107437285587E+04   -0.68241E-04   -0.41919E-04 19984   0.959E-02    0.286E-02
DAV:  23    -0.107437289191E+04   -0.36039E-04   -0.94352E-05 12600   0.658E-02
   1 F= -.10743729E+04 E0= -.10743729E+04  d E =-.982245E-05  mag=    11.9991

band   238 # energy    0.49438798 # occ.  1.00000000
ion      s     py     pz     px    dxy    dyz    dz2    dxz  x2-y2  fy3x2   fxyz   fyz2    fz3   fxz2   fzx2    fx3    tot
    1  0.000  0.000  0.000  0.000  0.000  0.000  0.000  0.000  0.000  0.000  0.000  0.000  0.000  0.000  0.000  0.000  0.001
    2  0.000  0.000  0.000  0.000  0.000  0.000  0.000  0.000  0.000  0.000  0.000  0.000  0.000  0.000  0.000  0.000  0.000
    3  0.003  0.002  0.003  0.000  0.000  0.001  0.000  0.000  0.000  0.000  0.000  0.000  0.000  0.000  0.000  0.000  0.011
    4  0.000  0.000  0.000  0.000  0.000  0.000  0.000  0.000  0.000  0.000  0.000  0.000  0.000  0.000  0.000  0.000  0.000
    5  0.001  0.002  0.002  0.001  0.000  0.000  0.000  0.000  0.000  0.000  0.000  0.000  0.000  0.000  0.000  0.000  0.006
    6  0.000  0.000  0.000  0.000  0.000  0.000  0.000  0.000  0.000  0.000  0.000  0.000  0.000  0.000  0.000  0.000  0.000
    7  0.000  0.000  0.000  0.000  0.000  0.000  0.000  0.000  0.000  0.000  0.000  0.000  0.000  0.000  0.000  0.000  0.001
    8  0.000  0.000  0.000  0.000  0.000  0.000  0.000  0.000  0.000  0.000  0.000  0.000  0.000  0.000  0.000  0.000  0.000
    9  0.000  0.003  0.031  0.005  0.000  0.000  0.000  0.000  0.000  0.000  0.000  0.000  0.000  0.000  0.000  0.000  0.040
   10  0.001  0.028  0.009  0.026  0.000  0.000  0.000  0.000  0.000  0.000  0.000  0.000  0.000  0.000  0.000  0.000  0.064
   11  0.000  0.000  0.002  0.000  0.000  0.000  0.000  0.000  0.000  0.000  0.000  0.000  0.000  0.000  0.000  0.000  0.002
   12  0.000  0.001  0.000  0.001  0.000  0.000  0.000  0.000  0.000  0.000  0.000  0.000  0.000  0.000  0.000  0.000  0.002
   13  0.000  0.001  0.006  0.001  0.000  0.000  0.000  0.000  0.000  0.000  0.000  0.000  0.000  0.000  0.000  0.000  0.007
   14  0.000  0.000  0.001  0.000  0.000  0.000  0.000  0.000  0.000  0.000  0.000  0.000  0.000  0.000  0.000  0.000  0.001
   15  0.000  0.000  0.000  0.000  0.000  0.000  0.000  0.000  0.000  0.000  0.000  0.000  0.000  0.000  0.000  0.000  0.000
   16  0.000  0.000  0.000  0.000  0.000  0.000  0.000  0.000  0.000  0.000  0.000  0.000  0.000  0.000  0.000  0.000  0.000
   17  0.000  0.000  0.000  0.001  0.000  0.000  0.000  0.000  0.000  0.000  0.000  0.000  0.000  0.000  0.000  0.000  0.001
   18  0.003  0.006  0.005  0.049  0.000  0.000  0.000  0.000  0.000  0.000  0.000  0.000  0.000  0.000  0.000  0.000  0.064
   19  0.000  0.002  0.000  0.010  0.000  0.000  0.000  0.000  0.000  0.000  0.000  0.000  0.000  0.000  0.000  0.000  0.012
   20  0.001  0.001  0.006  0.001  0.000  0.000  0.000  0.000  0.000  0.000  0.000  0.000  0.000  0.000  0.000  0.000  0.009
   21  0.000  0.000  0.011  0.000  0.000  0.000  0.000  0.000  0.000  0.000  0.000  0.000  0.000  0.000  0.000  0.000  0.012
   22  0.000  0.000  0.000  0.001  0.000  0.000  0.000  0.000  0.000  0.000  0.000  0.000  0.000  0.000  0.000  0.000  0.001
   23  0.000  0.000  0.008  0.000  0.000  0.000  0.000  0.000  0.000  0.000  0.000  0.000  0.000  0.000  0.000  0.000  0.008
   24  0.000  0.000  0.000  0.000  0.000  0.000  0.000  0.000  0.000  0.000  0.000  0.000  0.000  0.000  0.000  0.000  0.000
   25  0.000  0.000  0.000  0.000  0.000  0.000  0.000  0.000  0.000  0.000  0.000  0.000  0.000  0.000  0.000  0.000  0.000
   26  0.000  0.000  0.000  0.000  0.000  0.000  0.000  0.000  0.000  0.000  0.000  0.000  0.000  0.000  0.000  0.000  0.000
   27  0.000  0.000  0.005  0.003  0.000  0.000  0.000  0.000  0.000  0.000  0.000  0.000  0.000  0.000  0.000  0.000  0.008
   28  0.000  0.000  0.016  0.002  0.000  0.000  0.000  0.000  0.000  0.000  0.000  0.000  0.000  0.000  0.000  0.000  0.018
   29  0.001  0.008  0.000  0.003  0.000  0.000  0.000  0.000  0.000  0.000  0.000  0.000  0.000  0.000  0.000  0.000  0.012
   30  0.000  0.000  0.002  0.000  0.000  0.000  0.000  0.000  0.000  0.000  0.000  0.000  0.000  0.000  0.000  0.000  0.002
   31  0.000  0.001  0.003  0.002  0.000  0.000  0.000  0.000  0.000  0.000  0.000  0.000  0.000  0.000  0.000  0.000  0.005
   32  0.000  0.001  0.001  0.000  0.000  0.000  0.000  0.000  0.000  0.000  0.000  0.000  0.000  0.000  0.000  0.000  0.002
   33  0.000  0.001  0.008  0.000  0.000  0.000  0.000  0.000  0.000  0.000  0.000  0.000  0.000  0.000  0.000  0.000  0.009
   34  0.000  0.000  0.004  0.000  0.000  0.000  0.000  0.000  0.000  0.000  0.000  0.000  0.000  0.000  0.000  0.000  0.004
   35  0.000  0.000  0.001  0.001  0.000  0.000  0.000  0.000  0.000  0.000  0.000  0.000  0.000  0.000  0.000  0.000  0.002
   36  0.004  0.030  0.011  0.080  0.000  0.000  0.000  0.000  0.000  0.000  0.000  0.000  0.000  0.000  0.000  0.000  0.125
   37  0.003  0.029  0.046  0.001  0.000  0.000  0.000  0.000  0.000  0.000  0.000  0.000  0.000  0.000  0.000  0.000  0.080
   38  0.000  0.002  0.002  0.001  0.000  0.000  0.000  0.000  0.000  0.000  0.000  0.000  0.000  0.000  0.000  0.000  0.005
   39  0.000  0.000  0.004  0.000  0.000  0.000  0.000  0.000  0.000  0.000  0.000  0.000  0.000  0.000  0.000  0.000  0.005
   40  0.000  0.001  0.001  0.002  0.000  0.000  0.000  0.000  0.000  0.000  0.000  0.000  0.000  0.000  0.000  0.000  0.003
   41  0.000  0.000  0.005  0.000  0.000  0.000  0.000  0.000  0.000  0.000  0.000  0.000  0.000  0.000  0.000  0.000  0.005
   42  0.000  0.001  0.001  0.001  0.000  0.000  0.000  0.000  0.000  0.000  0.000  0.000  0.000  0.000  0.000  0.000  0.003
   43  0.000  0.000  0.001  0.000  0.000  0.000  0.000  0.000  0.000  0.000  0.000  0.000  0.000  0.000  0.000  0.000  0.001
   44  0.000  0.000  0.000  0.000  0.000  0.000  0.000  0.000  0.000  0.000  0.000  0.000  0.000  0.000  0.000  0.000  0.000
   45  0.000  0.000  0.000  0.000  0.000  0.000  0.000  0.000  0.000  0.000  0.000  0.000  0.000  0.000  0.000  0.000  0.000
   46  0.000  0.000  0.000  0.000  0.000  0.000  0.000  0.000  0.000  0.000  0.000  0.000  0.000  0.000  0.000  0.000  0.000
   47  0.000  0.000  0.000  0.000  0.000  0.000  0.000  0.000  0.000  0.000  0.000  0.000  0.000  0.000  0.000  0.000  0.000
   48  0.000  0.000  0.001  0.000  0.000  0.000  0.000  0.000  0.000  0.000  0.000  0.000  0.000  0.000  0.000  0.000  0.001
   49  0.002  0.000  0.000  0.000  0.000  0.000  0.000  0.000  0.000  0.000  0.001  0.000  0.000  0.000  0.000  0.000  0.005
   50  0.000  0.000  0.000  0.000  0.000  0.000  0.000  0.000  0.000  0.000  0.000  0.000  0.000  0.000  0.000  0.000  0.001
   51  0.008  0.003  0.001  0.000  0.000  0.000  0.000  0.000  0.002  0.001  0.000  0.000  0.000  0.000  0.000  0.001  0.016
   52  0.001  0.001  0.000  0.001  0.000  0.002  0.002  0.000  0.001  0.000  0.000  0.000  0.000  0.000  0.000  0.000  0.011
   53  0.002  0.000  0.001  0.000  0.000  0.000  0.000  0.000  0.000  0.000  0.000  0.000  0.000  0.000  0.000  0.000  0.005
   54  0.001  0.000  0.002  0.000  0.000  0.000  0.000  0.000  0.000  0.000  0.000  0.000  0.000  0.000  0.000  0.000  0.003
   55  0.000  0.000  0.000  0.000  0.000  0.000  0.000  0.000  0.000  0.000  0.000  0.000  0.000  0.000  0.000  0.000  0.001
   56  0.002  0.000  0.001  0.000  0.000  0.000  0.000  0.000  0.000  0.000  0.000  0.000  0.000  0.000  0.000  0.000  0.003
   57  0.018  0.000  0.018  0.005  0.000  0.001  0.000  0.000  0.000  0.000  0.000  0.000  0.000  0.000  0.000  0.000  0.045
   58  0.002  0.000  0.000  0.001  0.001  0.000  0.000  0.001  0.001  0.000  0.000  0.000  0.000  0.000  0.000  0.000  0.006
   59  0.000  0.000  0.000  0.000  0.000  0.000  0.000  0.000  0.000  0.000  0.000  0.000  0.000  0.000  0.000  0.000  0.001
   60  0.099  0.003  0.016  0.001  0.001  0.001  0.004  0.000  0.000  0.004  0.000  0.000  0.000  0.000  0.000  0.001  0.131
tot    0.156  0.129  0.237  0.199  0.003  0.007  0.008  0.002  0.005  0.007  0.002  0.002  0.001  0.000  0.001  0.002  0.762
```

In LAK, on a 4×3×2 mesh, the highest filled level is at 0.9167 eV. The settings and the last cycles are below, and then, as a sample of VASP's projections, those of the highest filled band of spin up at the first k-point. The atoms are 8 Li, 36 O, 4 Xe, 12 Pb, in that order.

```
ENCUT = 500
ISMEAR = 0
SIGMA = 0.03
ISPIN = 2
METAGGA = LAK
LORBIT = 1
RWIGS = 1.28 0.85 1.4 1.45

       N       E                     dE             d eps       ncg     rms          rms(c)
DAV:  24     0.534390973059E+03    0.95065E-04   -0.36455E-05 11840   0.552E-02    0.131E-02
DAV:  25     0.534391003481E+03    0.30421E-04   -0.34358E-05 11432   0.446E-02
   1 F= 0.53439100E+03 E0= 0.53439101E+03  d E =-.834876E-05  mag=    12.0002

band   238 # energy    0.63131162 # occ.  1.00000000
ion      s     py     pz     px    dxy    dyz    dz2    dxz  x2-y2  fy3x2   fxyz   fyz2    fz3   fxz2   fzx2    fx3    tot
    1  0.000  0.000  0.000  0.000  0.000  0.000  0.000  0.000  0.000  0.000  0.000  0.000  0.000  0.000  0.000  0.000  0.001
    2  0.000  0.000  0.000  0.000  0.000  0.000  0.000  0.000  0.000  0.000  0.000  0.000  0.000  0.000  0.000  0.000  0.000
    3  0.003  0.002  0.003  0.000  0.000  0.001  0.000  0.000  0.000  0.000  0.000  0.000  0.000  0.000  0.000  0.000  0.011
    4  0.000  0.000  0.000  0.000  0.000  0.000  0.000  0.000  0.000  0.000  0.000  0.000  0.000  0.000  0.000  0.000  0.000
    5  0.001  0.002  0.002  0.001  0.000  0.000  0.000  0.000  0.000  0.000  0.000  0.000  0.000  0.000  0.000  0.000  0.006
    6  0.000  0.000  0.000  0.000  0.000  0.000  0.000  0.000  0.000  0.000  0.000  0.000  0.000  0.000  0.000  0.000  0.000
    7  0.000  0.000  0.000  0.000  0.000  0.000  0.000  0.000  0.000  0.000  0.000  0.000  0.000  0.000  0.000  0.000  0.001
    8  0.000  0.000  0.000  0.000  0.000  0.000  0.000  0.000  0.000  0.000  0.000  0.000  0.000  0.000  0.000  0.000  0.000
    9  0.000  0.005  0.030  0.005  0.000  0.000  0.000  0.000  0.000  0.000  0.000  0.000  0.000  0.000  0.000  0.000  0.040
   10  0.001  0.027  0.010  0.025  0.000  0.000  0.000  0.000  0.000  0.000  0.000  0.000  0.000  0.000  0.000  0.000  0.063
   11  0.000  0.000  0.002  0.000  0.000  0.000  0.000  0.000  0.000  0.000  0.000  0.000  0.000  0.000  0.000  0.000  0.002
   12  0.000  0.001  0.000  0.001  0.000  0.000  0.000  0.000  0.000  0.000  0.000  0.000  0.000  0.000  0.000  0.000  0.002
   13  0.000  0.001  0.005  0.001  0.000  0.000  0.000  0.000  0.000  0.000  0.000  0.000  0.000  0.000  0.000  0.000  0.007
   14  0.000  0.000  0.001  0.000  0.000  0.000  0.000  0.000  0.000  0.000  0.000  0.000  0.000  0.000  0.000  0.000  0.001
   15  0.000  0.000  0.000  0.000  0.000  0.000  0.000  0.000  0.000  0.000  0.000  0.000  0.000  0.000  0.000  0.000  0.000
   16  0.000  0.000  0.000  0.000  0.000  0.000  0.000  0.000  0.000  0.000  0.000  0.000  0.000  0.000  0.000  0.000  0.000
   17  0.000  0.000  0.000  0.001  0.000  0.000  0.000  0.000  0.000  0.000  0.000  0.000  0.000  0.000  0.000  0.000  0.001
   18  0.003  0.007  0.005  0.050  0.000  0.000  0.000  0.000  0.000  0.000  0.000  0.000  0.000  0.000  0.000  0.000  0.065
   19  0.000  0.002  0.000  0.010  0.000  0.000  0.000  0.000  0.000  0.000  0.000  0.000  0.000  0.000  0.000  0.000  0.013
   20  0.001  0.001  0.006  0.001  0.000  0.000  0.000  0.000  0.000  0.000  0.000  0.000  0.000  0.000  0.000  0.000  0.008
   21  0.000  0.000  0.010  0.000  0.000  0.000  0.000  0.000  0.000  0.000  0.000  0.000  0.000  0.000  0.000  0.000  0.010
   22  0.000  0.000  0.000  0.001  0.000  0.000  0.000  0.000  0.000  0.000  0.000  0.000  0.000  0.000  0.000  0.000  0.001
   23  0.000  0.000  0.007  0.000  0.000  0.000  0.000  0.000  0.000  0.000  0.000  0.000  0.000  0.000  0.000  0.000  0.007
   24  0.000  0.000  0.000  0.000  0.000  0.000  0.000  0.000  0.000  0.000  0.000  0.000  0.000  0.000  0.000  0.000  0.001
   25  0.000  0.000  0.000  0.000  0.000  0.000  0.000  0.000  0.000  0.000  0.000  0.000  0.000  0.000  0.000  0.000  0.000
   26  0.000  0.000  0.000  0.000  0.000  0.000  0.000  0.000  0.000  0.000  0.000  0.000  0.000  0.000  0.000  0.000  0.000
   27  0.000  0.000  0.005  0.003  0.000  0.000  0.000  0.000  0.000  0.000  0.000  0.000  0.000  0.000  0.000  0.000  0.008
   28  0.000  0.000  0.017  0.002  0.000  0.000  0.000  0.000  0.000  0.000  0.000  0.000  0.000  0.000  0.000  0.000  0.020
   29  0.001  0.008  0.000  0.002  0.000  0.000  0.000  0.000  0.000  0.000  0.000  0.000  0.000  0.000  0.000  0.000  0.011
   30  0.000  0.000  0.001  0.000  0.000  0.000  0.000  0.000  0.000  0.000  0.000  0.000  0.000  0.000  0.000  0.000  0.002
   31  0.000  0.001  0.002  0.001  0.000  0.000  0.000  0.000  0.000  0.000  0.000  0.000  0.000  0.000  0.000  0.000  0.004
   32  0.000  0.001  0.001  0.000  0.000  0.000  0.000  0.000  0.000  0.000  0.000  0.000  0.000  0.000  0.000  0.000  0.002
   33  0.000  0.001  0.007  0.000  0.000  0.000  0.000  0.000  0.000  0.000  0.000  0.000  0.000  0.000  0.000  0.000  0.008
   34  0.000  0.000  0.004  0.000  0.000  0.000  0.000  0.000  0.000  0.000  0.000  0.000  0.000  0.000  0.000  0.000  0.004
   35  0.000  0.000  0.001  0.001  0.000  0.000  0.000  0.000  0.000  0.000  0.000  0.000  0.000  0.000  0.000  0.000  0.002
   36  0.004  0.033  0.012  0.078  0.000  0.000  0.000  0.000  0.000  0.000  0.000  0.000  0.000  0.000  0.000  0.000  0.127
   37  0.003  0.030  0.045  0.002  0.000  0.000  0.000  0.000  0.000  0.000  0.000  0.000  0.000  0.000  0.000  0.000  0.079
   38  0.000  0.002  0.002  0.000  0.000  0.000  0.000  0.000  0.000  0.000  0.000  0.000  0.000  0.000  0.000  0.000  0.005
   39  0.000  0.000  0.004  0.000  0.000  0.000  0.000  0.000  0.000  0.000  0.000  0.000  0.000  0.000  0.000  0.000  0.004
   40  0.000  0.001  0.001  0.002  0.000  0.000  0.000  0.000  0.000  0.000  0.000  0.000  0.000  0.000  0.000  0.000  0.003
   41  0.000  0.000  0.005  0.000  0.000  0.000  0.000  0.000  0.000  0.000  0.000  0.000  0.000  0.000  0.000  0.000  0.005
   42  0.000  0.001  0.001  0.001  0.000  0.000  0.000  0.000  0.000  0.000  0.000  0.000  0.000  0.000  0.000  0.000  0.003
   43  0.000  0.000  0.001  0.000  0.000  0.000  0.000  0.000  0.000  0.000  0.000  0.000  0.000  0.000  0.000  0.000  0.001
   44  0.000  0.000  0.000  0.000  0.000  0.000  0.000  0.000  0.000  0.000  0.000  0.000  0.000  0.000  0.000  0.000  0.000
   45  0.000  0.000  0.000  0.000  0.000  0.000  0.000  0.000  0.000  0.000  0.000  0.000  0.000  0.000  0.000  0.000  0.000
   46  0.000  0.000  0.000  0.000  0.000  0.000  0.000  0.000  0.000  0.000  0.000  0.000  0.000  0.000  0.000  0.000  0.000
   47  0.000  0.000  0.000  0.000  0.000  0.000  0.000  0.000  0.000  0.000  0.000  0.000  0.000  0.000  0.000  0.000  0.000
   48  0.000  0.000  0.001  0.000  0.000  0.000  0.000  0.000  0.000  0.000  0.000  0.000  0.000  0.000  0.000  0.000  0.002
   49  0.002  0.000  0.000  0.000  0.000  0.000  0.000  0.000  0.000  0.000  0.001  0.000  0.000  0.000  0.000  0.000  0.005
   50  0.000  0.000  0.000  0.000  0.000  0.000  0.000  0.000  0.000  0.000  0.000  0.000  0.000  0.000  0.000  0.000  0.000
   51  0.007  0.003  0.001  0.000  0.000  0.000  0.000  0.000  0.002  0.001  0.000  0.000  0.000  0.000  0.000  0.001  0.016
   52  0.001  0.001  0.000  0.001  0.000  0.002  0.003  0.000  0.001  0.000  0.000  0.000  0.000  0.000  0.000  0.000  0.011
   53  0.002  0.000  0.001  0.000  0.000  0.000  0.000  0.000  0.000  0.000  0.000  0.000  0.000  0.000  0.000  0.000  0.004
   54  0.001  0.000  0.001  0.000  0.000  0.000  0.000  0.000  0.000  0.000  0.000  0.000  0.000  0.000  0.000  0.000  0.003
   55  0.000  0.000  0.000  0.000  0.000  0.000  0.000  0.000  0.000  0.000  0.000  0.000  0.000  0.000  0.000  0.000  0.000
   56  0.002  0.000  0.001  0.000  0.000  0.000  0.000  0.000  0.000  0.000  0.000  0.000  0.000  0.000  0.000  0.000  0.003
   57  0.020  0.000  0.019  0.005  0.000  0.001  0.000  0.000  0.000  0.000  0.000  0.000  0.000  0.000  0.000  0.000  0.047
   58  0.002  0.000  0.000  0.001  0.001  0.000  0.000  0.000  0.001  0.000  0.000  0.000  0.000  0.000  0.000  0.000  0.006
   59  0.000  0.000  0.000  0.000  0.000  0.000  0.000  0.000  0.000  0.000  0.000  0.000  0.000  0.000  0.000  0.000  0.001
   60  0.101  0.003  0.016  0.001  0.001  0.001  0.004  0.000  0.000  0.004  0.000  0.000  0.000  0.000  0.000  0.001  0.132
tot    0.158  0.132  0.230  0.197  0.003  0.006  0.008  0.002  0.005  0.007  0.002  0.002  0.001  0.000  0.001  0.002  0.758
```

The filled states of r²SCAN, per eV and atom, summed from VASP's projections with a Gaussian of standard deviation 0.15 eV, and the two spectra in barns per eV and atom, are below. Rows with next to no filled states are left out.

| Binding energy (eV) | Li s | Li p | Li d | O s | O p | Xe s | Xe p | Pb s | Pb p | Pb d | Pb f | At 1.5 keV | At 6 keV |
| --- | --- | --- | --- | --- | --- | --- | --- | --- | --- | --- | --- | --- | --- |
| -0.2 | 0.000 | 0.000 | 0.000 | 0.000 | 0.007 | 0.000 | 0.000 | 0.001 | 0.000 | 0.000 | 0.000 | 5.85 | 0.293 |
| 0.0 | 0.000 | 0.000 | 0.000 | 0.001 | 0.031 | 0.000 | 0.000 | 0.006 | 0.002 | 0.001 | 0.001 | 11.3 | 0.566 |
| 0.2 | 0.000 | 0.001 | 0.000 | 0.001 | 0.038 | 0.000 | 0.000 | 0.007 | 0.003 | 0.001 | 0.001 | 13.6 | 0.683 |
| 0.4 | 0.000 | 0.000 | 0.000 | 0.000 | 0.015 | 0.000 | 0.000 | 0.003 | 0.001 | 0.001 | 0.000 | 15.4 | 0.732 |
| 0.6 | 0.000 | 0.000 | 0.000 | 0.000 | 0.030 | 0.000 | 0.000 | 0.003 | 0.003 | 0.001 | 0.001 | 29.4 | 1.25 |
| 0.8 | 0.001 | 0.002 | 0.002 | 0.001 | 0.150 | 0.000 | 0.001 | 0.010 | 0.010 | 0.006 | 0.003 | 64.8 | 2.49 |
| 1.0 | 0.001 | 0.007 | 0.006 | 0.001 | 0.397 | 0.000 | 0.002 | 0.010 | 0.011 | 0.017 | 0.006 | 113 | 4 |
| 1.2 | 0.002 | 0.014 | 0.009 | 0.001 | 0.591 | 0.000 | 0.002 | 0.007 | 0.010 | 0.027 | 0.008 | 152 | 5.13 |
| 1.4 | 0.004 | 0.018 | 0.008 | 0.001 | 0.606 | 0.000 | 0.002 | 0.006 | 0.011 | 0.028 | 0.009 | 166 | 5.55 |
| 1.6 | 0.005 | 0.021 | 0.008 | 0.001 | 0.564 | 0.000 | 0.003 | 0.006 | 0.015 | 0.023 | 0.009 | 161 | 5.49 |
| 1.8 | 0.007 | 0.021 | 0.007 | 0.002 | 0.521 | 0.000 | 0.005 | 0.007 | 0.021 | 0.020 | 0.009 | 149 | 5.23 |
| 2.0 | 0.008 | 0.015 | 0.005 | 0.002 | 0.442 | 0.000 | 0.004 | 0.007 | 0.023 | 0.016 | 0.007 | 135 | 4.9 |
| 2.2 | 0.008 | 0.012 | 0.003 | 0.002 | 0.422 | 0.000 | 0.004 | 0.006 | 0.024 | 0.013 | 0.006 | 127 | 4.67 |
| 2.4 | 0.009 | 0.012 | 0.003 | 0.002 | 0.474 | 0.000 | 0.006 | 0.005 | 0.028 | 0.013 | 0.006 | 124 | 4.61 |
| 2.6 | 0.010 | 0.010 | 0.002 | 0.002 | 0.444 | 0.000 | 0.008 | 0.004 | 0.028 | 0.012 | 0.005 | 120 | 4.5 |
| 2.8 | 0.008 | 0.008 | 0.002 | 0.002 | 0.393 | 0.000 | 0.007 | 0.003 | 0.029 | 0.010 | 0.004 | 114 | 4.45 |
| 3.0 | 0.006 | 0.006 | 0.002 | 0.003 | 0.331 | 0.000 | 0.010 | 0.003 | 0.031 | 0.008 | 0.003 | 122 | 5.11 |
| 3.2 | 0.004 | 0.006 | 0.002 | 0.003 | 0.229 | 0.000 | 0.040 | 0.003 | 0.032 | 0.007 | 0.003 | 164 | 7.43 |
| 3.4 | 0.003 | 0.005 | 0.002 | 0.003 | 0.187 | 0.000 | 0.134 | 0.003 | 0.034 | 0.006 | 0.003 | 244 | 11.5 |
| 3.6 | 0.003 | 0.005 | 0.001 | 0.003 | 0.180 | 0.000 | 0.243 | 0.003 | 0.036 | 0.006 | 0.002 | 322 | 15.4 |
| 3.8 | 0.002 | 0.005 | 0.001 | 0.003 | 0.166 | 0.000 | 0.243 | 0.004 | 0.036 | 0.006 | 0.002 | 354 | 17 |
| 4.0 | 0.002 | 0.004 | 0.001 | 0.003 | 0.161 | 0.000 | 0.225 | 0.005 | 0.038 | 0.005 | 0.002 | 342 | 16.5 |
| 4.2 | 0.002 | 0.004 | 0.001 | 0.003 | 0.161 | 0.000 | 0.216 | 0.005 | 0.042 | 0.005 | 0.002 | 292 | 14.2 |
| 4.4 | 0.001 | 0.004 | 0.001 | 0.003 | 0.145 | 0.000 | 0.099 | 0.003 | 0.041 | 0.005 | 0.002 | 204 | 9.96 |
| 4.6 | 0.001 | 0.004 | 0.001 | 0.003 | 0.130 | 0.000 | 0.017 | 0.003 | 0.039 | 0.004 | 0.001 | 114 | 5.68 |
| 4.8 | 0.000 | 0.003 | 0.001 | 0.002 | 0.084 | 0.000 | 0.002 | 0.002 | 0.026 | 0.003 | 0.001 | 56.4 | 2.86 |
| 5.0 | 0.000 | 0.001 | 0.000 | 0.001 | 0.029 | 0.000 | 0.000 | 0.001 | 0.009 | 0.001 | 0.000 | 25.9 | 1.34 |
| 5.2 | 0.000 | 0.000 | 0.000 | 0.001 | 0.005 | 0.000 | 0.000 | 0.003 | 0.001 | 0.000 | 0.000 | 14.1 | 0.777 |
| 5.4 | 0.000 | 0.000 | 0.000 | 0.003 | 0.007 | 0.000 | 0.000 | 0.010 | 0.001 | 0.000 | 0.000 | 14.6 | 0.852 |
| 5.6 | 0.000 | 0.000 | 0.000 | 0.004 | 0.012 | 0.000 | 0.000 | 0.016 | 0.001 | 0.000 | 0.000 | 17.8 | 1.06 |
| 5.8 | 0.000 | 0.000 | 0.000 | 0.003 | 0.009 | 0.000 | 0.000 | 0.013 | 0.001 | 0.000 | 0.000 | 19 | 1.14 |
| 6.0 | 0.000 | 0.000 | 0.000 | 0.003 | 0.009 | 0.000 | 0.000 | 0.012 | 0.001 | 0.000 | 0.000 | 22.4 | 1.33 |
| 6.2 | 0.000 | 0.000 | 0.000 | 0.005 | 0.028 | 0.000 | 0.000 | 0.023 | 0.001 | 0.001 | 0.000 | 32.4 | 1.87 |
| 6.4 | 0.000 | 0.000 | 0.000 | 0.006 | 0.078 | 0.000 | 0.000 | 0.031 | 0.002 | 0.001 | 0.000 | 48.2 | 2.72 |
| 6.6 | 0.000 | 0.001 | 0.001 | 0.008 | 0.136 | 0.000 | 0.000 | 0.048 | 0.002 | 0.001 | 0.000 | 67.2 | 3.77 |
| 6.8 | 0.001 | 0.001 | 0.001 | 0.010 | 0.170 | 0.000 | 0.001 | 0.066 | 0.002 | 0.002 | 0.000 | 83.3 | 4.73 |
| 7.0 | 0.000 | 0.001 | 0.000 | 0.010 | 0.168 | 0.000 | 0.001 | 0.068 | 0.002 | 0.002 | 0.000 | 93.3 | 5.45 |
| 7.2 | 0.000 | 0.001 | 0.001 | 0.010 | 0.138 | 0.000 | 0.001 | 0.082 | 0.002 | 0.002 | 0.001 | 100 | 6.07 |
| 7.4 | 0.000 | 0.001 | 0.001 | 0.009 | 0.115 | 0.000 | 0.000 | 0.092 | 0.002 | 0.002 | 0.001 | 104 | 6.5 |
| 7.6 | 0.000 | 0.001 | 0.001 | 0.008 | 0.084 | 0.000 | 0.000 | 0.086 | 0.002 | 0.002 | 0.000 | 105 | 6.69 |
| 7.8 | 0.000 | 0.001 | 0.001 | 0.009 | 0.071 | 0.000 | 0.000 | 0.093 | 0.002 | 0.002 | 0.000 | 107 | 6.78 |
| 8.0 | 0.000 | 0.001 | 0.000 | 0.014 | 0.112 | 0.000 | 0.000 | 0.095 | 0.002 | 0.002 | 0.000 | 105 | 6.44 |
| 8.2 | 0.000 | 0.001 | 0.000 | 0.015 | 0.134 | 0.000 | 0.000 | 0.070 | 0.002 | 0.002 | 0.000 | 90.7 | 5.26 |
| 8.4 | 0.000 | 0.000 | 0.000 | 0.011 | 0.110 | 0.000 | 0.000 | 0.046 | 0.001 | 0.001 | 0.000 | 66.4 | 3.53 |
| 8.6 | 0.000 | 0.000 | 0.000 | 0.010 | 0.124 | 0.000 | 0.000 | 0.015 | 0.000 | 0.000 | 0.000 | 42.8 | 1.87 |
| 8.8 | 0.000 | 0.000 | 0.000 | 0.007 | 0.138 | 0.000 | 0.000 | 0.003 | 0.000 | 0.000 | 0.000 | 28.2 | 0.811 |
| 9.0 | 0.000 | 0.000 | 0.000 | 0.006 | 0.164 | 0.000 | 0.000 | 0.001 | 0.000 | 0.000 | 0.000 | 23.5 | 0.397 |
| 9.2 | 0.000 | 0.000 | 0.000 | 0.007 | 0.194 | 0.000 | 0.000 | 0.001 | 0.000 | 0.000 | 0.000 | 23.4 | 0.293 |
| 9.4 | 0.000 | 0.000 | 0.000 | 0.007 | 0.204 | 0.000 | 0.000 | 0.000 | 0.000 | 0.000 | 0.000 | 22.8 | 0.255 |
| 9.6 | 0.000 | 0.000 | 0.000 | 0.005 | 0.172 | 0.000 | 0.000 | 0.000 | 0.000 | 0.000 | 0.000 | 19.5 | 0.205 |
| 9.8 | 0.000 | 0.000 | 0.000 | 0.003 | 0.134 | 0.000 | 0.000 | 0.000 | 0.000 | 0.000 | 0.000 | 13.9 | 0.137 |
| 10.0 | 0.000 | 0.000 | 0.000 | 0.001 | 0.063 | 0.000 | 0.000 | 0.000 | 0.000 | 0.000 | 0.000 | 7.58 | 0.0688 |
| 10.2 | 0.000 | 0.000 | 0.000 | 0.000 | 0.011 | 0.000 | 0.000 | 0.000 | 0.000 | 0.000 | 0.000 | 2.87 | 0.0235 |
| 14.0 | 0.000 | 0.000 | 0.000 | 0.000 | 0.000 | 0.000 | 0.000 | 0.000 | 0.000 | 0.001 | 0.000 | 51.4 | 1.91 |
| 14.2 | 0.000 | 0.000 | 0.000 | 0.008 | 0.000 | 0.000 | 0.000 | 0.000 | 0.000 | 0.018 | 0.000 | 200 | 7.36 |
| 14.4 | 0.000 | 0.000 | 0.000 | 0.057 | 0.004 | 0.000 | 0.000 | 0.001 | 0.001 | 0.097 | 0.000 | 494 | 18 |
| 14.6 | 0.000 | 0.001 | 0.001 | 0.163 | 0.015 | 0.000 | 0.000 | 0.002 | 0.001 | 0.200 | 0.000 | 824 | 29.9 |
| 14.8 | 0.001 | 0.001 | 0.001 | 0.187 | 0.017 | 0.000 | 0.000 | 0.002 | 0.002 | 0.239 | 0.000 | 1020 | 37.2 |
| 15.0 | 0.001 | 0.001 | 0.001 | 0.148 | 0.013 | 0.001 | 0.000 | 0.002 | 0.002 | 0.230 | 0.000 | 1070 | 39.7 |
| 15.2 | 0.000 | 0.001 | 0.001 | 0.113 | 0.010 | 0.013 | 0.000 | 0.002 | 0.002 | 0.220 | 0.000 | 1130 | 44.1 |
| 15.4 | 0.000 | 0.001 | 0.000 | 0.073 | 0.004 | 0.088 | 0.000 | 0.002 | 0.002 | 0.273 | 0.000 | 1430 | 58.8 |
| 15.6 | 0.000 | 0.001 | 0.000 | 0.049 | 0.003 | 0.200 | 0.000 | 0.002 | 0.002 | 0.343 | 0.000 | 2280 | 95.1 |
| 15.8 | 0.000 | 0.000 | 0.000 | 0.038 | 0.004 | 0.187 | 0.000 | 0.001 | 0.002 | 0.807 | 0.000 | 4050 | 165 |
| 16.0 | 0.000 | 0.000 | 0.000 | 0.032 | 0.006 | 0.052 | 0.000 | 0.002 | 0.001 | 1.764 | 0.000 | 6250 | 251 |
| 16.2 | 0.000 | 0.000 | 0.000 | 0.025 | 0.011 | 0.004 | 0.000 | 0.002 | 0.001 | 2.388 | 0.000 | 7200 | 287 |
| 16.4 | 0.000 | 0.000 | 0.000 | 0.015 | 0.011 | 0.000 | 0.000 | 0.001 | 0.000 | 1.712 | 0.000 | 5750 | 229 |
| 16.6 | 0.000 | 0.000 | 0.000 | 0.014 | 0.006 | 0.000 | 0.000 | 0.000 | 0.000 | 0.527 | 0.000 | 3060 | 121 |
| 16.8 | 0.000 | 0.000 | 0.000 | 0.053 | 0.007 | 0.000 | 0.000 | 0.000 | 0.000 | 0.056 | 0.000 | 1080 | 41.8 |
| 17.0 | 0.000 | 0.000 | 0.000 | 0.094 | 0.011 | 0.000 | 0.000 | 0.000 | 0.000 | 0.002 | 0.000 | 297 | 10.1 |
| 17.2 | 0.000 | 0.000 | 0.000 | 0.082 | 0.010 | 0.000 | 0.000 | 0.000 | 0.000 | 0.000 | 0.000 | 114 | 2.78 |
| 17.4 | 0.000 | 0.000 | 0.000 | 0.070 | 0.009 | 0.000 | 0.000 | 0.000 | 0.000 | 0.000 | 0.000 | 76.4 | 1.6 |
| 17.6 | 0.000 | 0.000 | 0.000 | 0.037 | 0.004 | 0.000 | 0.000 | 0.000 | 0.000 | 0.000 | 0.000 | 74.2 | 1.82 |
| 17.8 | 0.000 | 0.000 | 0.000 | 0.026 | 0.001 | 0.000 | 0.000 | 0.000 | 0.001 | 0.007 | 0.000 | 135 | 3.93 |
| 18.0 | 0.001 | 0.002 | 0.001 | 0.118 | 0.001 | 0.000 | 0.000 | 0.002 | 0.004 | 0.033 | 0.001 | 281 | 8.47 |
| 18.2 | 0.002 | 0.003 | 0.002 | 0.237 | 0.001 | 0.000 | 0.000 | 0.004 | 0.009 | 0.060 | 0.002 | 456 | 13.8 |
| 18.4 | 0.002 | 0.004 | 0.002 | 0.274 | 0.002 | 0.000 | 0.000 | 0.005 | 0.010 | 0.075 | 0.003 | 596 | 18.3 |
| 18.6 | 0.002 | 0.004 | 0.002 | 0.292 | 0.002 | 0.000 | 0.000 | 0.008 | 0.009 | 0.100 | 0.002 | 689 | 21.6 |
| 18.8 | 0.002 | 0.003 | 0.002 | 0.303 | 0.002 | 0.000 | 0.000 | 0.010 | 0.008 | 0.112 | 0.002 | 715 | 22.6 |
| 19.0 | 0.002 | 0.002 | 0.001 | 0.269 | 0.002 | 0.000 | 0.000 | 0.009 | 0.007 | 0.095 | 0.002 | 670 | 21.3 |
| 19.2 | 0.001 | 0.002 | 0.001 | 0.204 | 0.001 | 0.000 | 0.000 | 0.007 | 0.004 | 0.076 | 0.001 | 626 | 20 |
| 19.4 | 0.001 | 0.002 | 0.001 | 0.267 | 0.001 | 0.000 | 0.000 | 0.013 | 0.004 | 0.108 | 0.001 | 590 | 19 |
| 19.6 | 0.001 | 0.001 | 0.001 | 0.204 | 0.001 | 0.000 | 0.000 | 0.013 | 0.003 | 0.075 | 0.001 | 455 | 14.6 |
| 19.8 | 0.000 | 0.000 | 0.000 | 0.066 | 0.000 | 0.000 | 0.000 | 0.005 | 0.001 | 0.021 | 0.000 | 240 | 7.69 |
| 20.0 | 0.000 | 0.000 | 0.000 | 0.008 | 0.000 | 0.000 | 0.000 | 0.001 | 0.000 | 0.002 | 0.000 | 81.5 | 2.6 |
| 27.2 | 0.000 | 0.000 | 0.000 | 0.005 | 0.001 | 0.000 | 0.000 | 0.000 | 0.000 | 0.000 | 0.000 | 11.8 | 0.227 |
| 27.4 | 0.000 | 0.000 | 0.000 | 0.027 | 0.007 | 0.000 | 0.000 | 0.000 | 0.000 | 0.000 | 0.000 | 24.7 | 0.476 |
| 27.6 | 0.000 | 0.000 | 0.000 | 0.032 | 0.008 | 0.000 | 0.000 | 0.000 | 0.000 | 0.000 | 0.000 | 37.1 | 0.714 |
| 27.8 | 0.000 | 0.000 | 0.000 | 0.039 | 0.011 | 0.000 | 0.000 | 0.000 | 0.000 | 0.000 | 0.000 | 52.6 | 1.01 |
| 28.0 | 0.000 | 0.000 | 0.000 | 0.069 | 0.019 | 0.000 | 0.000 | 0.000 | 0.000 | 0.000 | 0.000 | 73 | 1.41 |
| 28.2 | 0.000 | 0.000 | 0.000 | 0.092 | 0.026 | 0.000 | 0.000 | 0.000 | 0.000 | 0.000 | 0.000 | 84.8 | 1.63 |
| 28.4 | 0.000 | 0.000 | 0.000 | 0.072 | 0.020 | 0.000 | 0.000 | 0.000 | 0.000 | 0.000 | 0.000 | 77.5 | 1.49 |
| 28.6 | 0.000 | 0.000 | 0.000 | 0.050 | 0.013 | 0.000 | 0.000 | 0.000 | 0.000 | 0.000 | 0.000 | 60.2 | 1.16 |
| 28.8 | 0.000 | 0.000 | 0.000 | 0.040 | 0.009 | 0.000 | 0.000 | 0.000 | 0.000 | 0.000 | 0.000 | 45.3 | 0.874 |
| 29.0 | 0.000 | 0.000 | 0.000 | 0.022 | 0.005 | 0.000 | 0.000 | 0.000 | 0.000 | 0.000 | 0.000 | 41.3 | 0.798 |
| 29.2 | 0.000 | 0.000 | 0.000 | 0.044 | 0.010 | 0.000 | 0.000 | 0.000 | 0.000 | 0.000 | 0.000 | 54.2 | 1.05 |
| 29.4 | 0.000 | 0.000 | 0.000 | 0.073 | 0.017 | 0.000 | 0.000 | 0.000 | 0.000 | 0.000 | 0.000 | 75.2 | 1.45 |
| 29.6 | 0.000 | 0.000 | 0.000 | 0.095 | 0.022 | 0.000 | 0.000 | 0.000 | 0.000 | 0.000 | 0.000 | 83.7 | 1.62 |
| 29.8 | 0.000 | 0.000 | 0.000 | 0.067 | 0.016 | 0.000 | 0.000 | 0.000 | 0.000 | 0.000 | 0.000 | 68.1 | 1.31 |
| 30.0 | 0.000 | 0.000 | 0.000 | 0.030 | 0.007 | 0.000 | 0.000 | 0.000 | 0.000 | 0.000 | 0.000 | 39.1 | 0.754 |
| 30.2 | 0.000 | 0.000 | 0.000 | 0.004 | 0.001 | 0.000 | 0.000 | 0.000 | 0.000 | 0.000 | 0.000 | 15.1 | 0.291 |

The peaks at 1.5 keV are below. A peak's place in LAK is the energy that has the same share of the electrons above it.

| Phase | Binding energy (eV) | In LAK (eV) | Height (b/eV per atom) | Made of |
| --- | --- | --- | --- | --- |
| S74 | 1.4 ± <0.1 | 1.4 | 166 | Pb d 59%, O p 28% |
| S74 | 3.8 ± <0.1 | 3.8 | 354 | Xe p 79% |
| S74 | 7.9 ± <0.1 | 7.9 | 107 | Pb s 71%, O s 12% |
| S74 | 16.2 ± 0.2 | 16.4 | 7200 | Pb d 99% |
| S74 | 18.8 ± 0.5 | 19.3 | 715 | Pb d 54%, O s 44% |
| S74 | 28.2 ± 0.4 | 28.6 | 84.8 | O s 98% |
| S74 | 29.6 ± 0.6 | 30.2 | 83.7 | O s 98% |

### PbO2, a competing phase

In r²SCAN, on a 8×7×6 mesh, the Fermi level is at 2.1792 eV. The settings and the last cycles are below, and then, as a sample of VASP's projections, those of the highest filled band at the first k-point. The atoms are 8 O, 4 Pb, in that order.

```
ENCUT = 500
ISMEAR = 0
SIGMA = 0.1
METAGGA = R2SCAN
LORBIT = 1
RWIGS = 0.85 1.45

       N       E                     dE             d eps       ncg     rms          rms(c)
DAV:   7    -0.283739789906E+03   -0.30493E-04   -0.79345E-06  8288   0.367E-02    0.245E-03
DAV:   8    -0.283739798378E+03   -0.84715E-05   -0.66294E-06  8304   0.388E-02
   1 F= -.28373980E+03 E0= -.28373929E+03  d E =-.100856E-02

band    57 # energy    2.11304683 # occ.  1.65078374
ion      s     py     pz     px    dxy    dyz    dz2    dxz  x2-y2  fy3x2   fxyz   fyz2    fz3   fxz2   fzx2    fx3    tot
    1  0.000  0.067  0.020  0.003  0.000  0.000  0.000  0.000  0.000  0.000  0.000  0.000  0.000  0.000  0.000  0.000  0.090
    2  0.000  0.067  0.020  0.003  0.000  0.000  0.000  0.000  0.000  0.000  0.000  0.000  0.000  0.000  0.000  0.000  0.090
    3  0.000  0.067  0.020  0.003  0.000  0.000  0.000  0.000  0.000  0.000  0.000  0.000  0.000  0.000  0.000  0.000  0.090
    4  0.000  0.067  0.020  0.003  0.000  0.000  0.000  0.000  0.000  0.000  0.000  0.000  0.000  0.000  0.000  0.000  0.090
    5  0.000  0.067  0.020  0.003  0.000  0.000  0.000  0.000  0.000  0.000  0.000  0.000  0.000  0.000  0.000  0.000  0.090
    6  0.000  0.067  0.020  0.003  0.000  0.000  0.000  0.000  0.000  0.000  0.000  0.000  0.000  0.000  0.000  0.000  0.090
    7  0.000  0.067  0.020  0.003  0.000  0.000  0.000  0.000  0.000  0.000  0.000  0.000  0.000  0.000  0.000  0.000  0.090
    8  0.000  0.067  0.020  0.003  0.000  0.000  0.000  0.000  0.000  0.000  0.000  0.000  0.000  0.000  0.000  0.000  0.090
    9  0.000  0.000  0.000  0.001  0.008  0.000  0.000  0.000  0.000  0.000  0.000  0.000  0.001  0.000  0.000  0.000  0.011
   10  0.000  0.000  0.000  0.001  0.008  0.000  0.000  0.000  0.000  0.000  0.000  0.000  0.001  0.000  0.000  0.000  0.011
   11  0.000  0.000  0.000  0.001  0.008  0.000  0.000  0.000  0.000  0.000  0.000  0.000  0.001  0.000  0.000  0.000  0.011
   12  0.000  0.000  0.000  0.001  0.008  0.000  0.000  0.000  0.000  0.000  0.000  0.000  0.001  0.000  0.000  0.000  0.011
tot    0.001  0.536  0.161  0.026  0.033  0.002  0.000  0.000  0.000  0.000  0.000  0.000  0.005  0.000  0.000  0.000  0.764
```

In LAK, on a 8×7×6 mesh, the Fermi level is at 2.3835 eV. The settings and the last cycles are below, and then, as a sample of VASP's projections, those of the highest filled band at the first k-point. The atoms are 8 O, 4 Pb, in that order.

```
ENCUT = 500
ISMEAR = 0
SIGMA = 0.1
METAGGA = LAK
LORBIT = 1
RWIGS = 0.85 1.45

       N       E                     dE             d eps       ncg     rms          rms(c)
DAV:   9     0.167858105146E+03   -0.22365E-04   -0.65050E-06  7908   0.278E-02    0.181E-03
DAV:  10     0.167858095652E+03   -0.94940E-05   -0.33833E-06  7984   0.295E-02
   1 F= 0.16785810E+03 E0= 0.16785861E+03  d E =-.103177E-02

band    57 # energy    2.31374473 # occ.  1.67612720
ion      s     py     pz     px    dxy    dyz    dz2    dxz  x2-y2  fy3x2   fxyz   fyz2    fz3   fxz2   fzx2    fx3    tot
    1  0.000  0.064  0.022  0.004  0.000  0.000  0.000  0.000  0.000  0.000  0.000  0.000  0.000  0.000  0.000  0.000  0.090
    2  0.000  0.064  0.022  0.004  0.000  0.000  0.000  0.000  0.000  0.000  0.000  0.000  0.000  0.000  0.000  0.000  0.090
    3  0.000  0.064  0.022  0.004  0.000  0.000  0.000  0.000  0.000  0.000  0.000  0.000  0.000  0.000  0.000  0.000  0.090
    4  0.000  0.064  0.022  0.004  0.000  0.000  0.000  0.000  0.000  0.000  0.000  0.000  0.000  0.000  0.000  0.000  0.090
    5  0.000  0.064  0.022  0.004  0.000  0.000  0.000  0.000  0.000  0.000  0.000  0.000  0.000  0.000  0.000  0.000  0.090
    6  0.000  0.064  0.022  0.004  0.000  0.000  0.000  0.000  0.000  0.000  0.000  0.000  0.000  0.000  0.000  0.000  0.090
    7  0.000  0.064  0.022  0.004  0.000  0.000  0.000  0.000  0.000  0.000  0.000  0.000  0.000  0.000  0.000  0.000  0.090
    8  0.000  0.064  0.022  0.004  0.000  0.000  0.000  0.000  0.000  0.000  0.000  0.000  0.000  0.000  0.000  0.000  0.090
    9  0.000  0.000  0.000  0.001  0.007  0.000  0.000  0.000  0.000  0.000  0.000  0.000  0.001  0.000  0.000  0.000  0.010
   10  0.000  0.000  0.000  0.001  0.007  0.000  0.000  0.000  0.000  0.000  0.000  0.000  0.001  0.000  0.000  0.000  0.010
   11  0.000  0.000  0.000  0.001  0.007  0.000  0.000  0.000  0.000  0.000  0.000  0.000  0.001  0.000  0.000  0.000  0.010
   12  0.000  0.000  0.000  0.001  0.007  0.000  0.000  0.000  0.000  0.000  0.000  0.000  0.001  0.000  0.000  0.000  0.010
tot    0.001  0.513  0.172  0.036  0.030  0.001  0.000  0.000  0.000  0.000  0.000  0.000  0.006  0.000  0.000  0.000  0.758
```

The filled states of r²SCAN, per eV and atom, summed from VASP's projections with a Gaussian of standard deviation 0.15 eV, and the two spectra in barns per eV and atom, are below. Rows with next to no filled states are left out.

| Binding energy (eV) | O s | O p | Pb s | Pb p | Pb d | Pb f | At 1.5 keV | At 6 keV |
| --- | --- | --- | --- | --- | --- | --- | --- | --- |
| -0.2 | 0.000 | 0.008 | 0.000 | 0.000 | 0.000 | 0.000 | 21.8 | 0.628 |
| 0.0 | 0.000 | 0.150 | 0.000 | 0.001 | 0.005 | 0.002 | 84.4 | 2.5 |
| 0.2 | 0.001 | 0.757 | 0.002 | 0.004 | 0.031 | 0.012 | 205 | 6.27 |
| 0.4 | 0.002 | 1.300 | 0.003 | 0.008 | 0.074 | 0.021 | 324 | 10.2 |
| 0.6 | 0.002 | 1.180 | 0.003 | 0.011 | 0.079 | 0.021 | 357 | 11.6 |
| 0.8 | 0.003 | 0.867 | 0.003 | 0.014 | 0.055 | 0.017 | 304 | 10.1 |
| 1.0 | 0.003 | 0.589 | 0.002 | 0.017 | 0.036 | 0.012 | 232 | 7.9 |
| 1.2 | 0.005 | 0.470 | 0.003 | 0.022 | 0.028 | 0.010 | 186 | 6.62 |
| 1.4 | 0.006 | 0.434 | 0.004 | 0.028 | 0.024 | 0.010 | 165 | 6.14 |
| 1.6 | 0.006 | 0.392 | 0.005 | 0.033 | 0.021 | 0.009 | 153 | 5.94 |
| 1.8 | 0.006 | 0.342 | 0.005 | 0.038 | 0.018 | 0.008 | 144 | 5.8 |
| 2.0 | 0.006 | 0.317 | 0.004 | 0.041 | 0.016 | 0.008 | 140 | 5.84 |
| 2.2 | 0.007 | 0.305 | 0.005 | 0.045 | 0.016 | 0.007 | 144 | 6.19 |
| 2.4 | 0.008 | 0.335 | 0.007 | 0.055 | 0.018 | 0.008 | 152 | 6.73 |
| 2.6 | 0.008 | 0.327 | 0.007 | 0.061 | 0.016 | 0.008 | 158 | 7.18 |
| 2.8 | 0.008 | 0.327 | 0.007 | 0.068 | 0.016 | 0.007 | 163 | 7.55 |
| 3.0 | 0.008 | 0.322 | 0.008 | 0.072 | 0.016 | 0.007 | 167 | 7.93 |
| 3.2 | 0.008 | 0.343 | 0.009 | 0.082 | 0.015 | 0.007 | 170 | 8.21 |
| 3.4 | 0.007 | 0.330 | 0.009 | 0.084 | 0.013 | 0.007 | 164 | 8.09 |
| 3.6 | 0.005 | 0.288 | 0.008 | 0.079 | 0.011 | 0.006 | 151 | 7.61 |
| 3.8 | 0.004 | 0.257 | 0.008 | 0.076 | 0.010 | 0.005 | 135 | 6.93 |
| 4.0 | 0.004 | 0.222 | 0.007 | 0.070 | 0.008 | 0.004 | 112 | 5.82 |
| 4.2 | 0.003 | 0.134 | 0.007 | 0.044 | 0.005 | 0.002 | 78.4 | 4.15 |
| 4.4 | 0.003 | 0.050 | 0.008 | 0.016 | 0.002 | 0.001 | 47.1 | 2.56 |
| 4.6 | 0.003 | 0.022 | 0.013 | 0.005 | 0.001 | 0.001 | 29.3 | 1.65 |
| 4.8 | 0.003 | 0.016 | 0.012 | 0.004 | 0.001 | 0.000 | 23.8 | 1.38 |
| 5.0 | 0.003 | 0.014 | 0.014 | 0.003 | 0.001 | 0.000 | 26.3 | 1.56 |
| 5.2 | 0.005 | 0.023 | 0.023 | 0.004 | 0.001 | 0.001 | 34.4 | 2.05 |
| 5.4 | 0.007 | 0.028 | 0.031 | 0.004 | 0.002 | 0.001 | 43.6 | 2.6 |
| 5.6 | 0.007 | 0.028 | 0.033 | 0.004 | 0.002 | 0.001 | 52.6 | 3.14 |
| 5.8 | 0.009 | 0.035 | 0.044 | 0.005 | 0.002 | 0.001 | 64.4 | 3.86 |
| 6.0 | 0.010 | 0.041 | 0.053 | 0.005 | 0.003 | 0.001 | 80 | 4.81 |
| 6.2 | 0.012 | 0.051 | 0.069 | 0.006 | 0.004 | 0.001 | 97 | 5.87 |
| 6.4 | 0.014 | 0.061 | 0.085 | 0.006 | 0.005 | 0.001 | 111 | 6.8 |
| 6.6 | 0.013 | 0.059 | 0.087 | 0.005 | 0.005 | 0.001 | 122 | 7.62 |
| 6.8 | 0.012 | 0.067 | 0.103 | 0.006 | 0.005 | 0.001 | 140 | 8.94 |
| 7.0 | 0.014 | 0.089 | 0.142 | 0.007 | 0.005 | 0.002 | 166 | 10.8 |
| 7.2 | 0.013 | 0.105 | 0.172 | 0.007 | 0.006 | 0.001 | 184 | 12.1 |
| 7.4 | 0.011 | 0.104 | 0.175 | 0.007 | 0.006 | 0.001 | 173 | 11.5 |
| 7.6 | 0.006 | 0.066 | 0.114 | 0.003 | 0.004 | 0.001 | 130 | 8.67 |
| 7.8 | 0.003 | 0.033 | 0.060 | 0.001 | 0.002 | 0.001 | 79.1 | 5.34 |
| 8.0 | 0.001 | 0.019 | 0.034 | 0.000 | 0.001 | 0.000 | 41.4 | 2.82 |
| 8.2 | 0.000 | 0.005 | 0.010 | 0.000 | 0.000 | 0.000 | 17.8 | 1.22 |
| 8.4 | 0.000 | 0.001 | 0.001 | 0.000 | 0.000 | 0.000 | 5.47 | 0.379 |
| 13.0 | 0.000 | 0.000 | 0.000 | 0.000 | 0.001 | 0.000 | 65.8 | 2.5 |
| 13.2 | 0.008 | 0.000 | 0.000 | 0.000 | 0.020 | 0.000 | 270 | 10.2 |
| 13.4 | 0.054 | 0.001 | 0.002 | 0.001 | 0.143 | 0.000 | 679 | 25.8 |
| 13.6 | 0.115 | 0.004 | 0.004 | 0.003 | 0.311 | 0.001 | 1130 | 43 |
| 13.8 | 0.124 | 0.005 | 0.004 | 0.004 | 0.353 | 0.001 | 1400 | 53.2 |
| 14.0 | 0.113 | 0.006 | 0.005 | 0.004 | 0.348 | 0.001 | 1470 | 56.3 |
| 14.2 | 0.100 | 0.006 | 0.005 | 0.004 | 0.345 | 0.001 | 1490 | 57.2 |
| 14.4 | 0.093 | 0.007 | 0.006 | 0.005 | 0.370 | 0.001 | 1540 | 59.5 |
| 14.6 | 0.077 | 0.006 | 0.005 | 0.004 | 0.362 | 0.001 | 1810 | 70.4 |
| 14.8 | 0.067 | 0.007 | 0.004 | 0.004 | 0.453 | 0.001 | 3000 | 118 |
| 15.0 | 0.070 | 0.009 | 0.004 | 0.005 | 1.069 | 0.001 | 6180 | 245 |
| 15.2 | 0.050 | 0.013 | 0.004 | 0.003 | 3.140 | 0.001 | 10600 | 421 |
| 15.4 | 0.026 | 0.029 | 0.004 | 0.002 | 4.389 | 0.000 | 12500 | 496 |
| 15.6 | 0.013 | 0.037 | 0.002 | 0.002 | 2.697 | 0.000 | 9600 | 381 |
| 15.8 | 0.003 | 0.014 | 0.001 | 0.000 | 0.730 | 0.000 | 4750 | 189 |
| 16.0 | 0.000 | 0.001 | 0.000 | 0.000 | 0.059 | 0.000 | 1480 | 59 |
| 16.2 | 0.000 | 0.000 | 0.000 | 0.000 | 0.001 | 0.000 | 285 | 11.3 |
| 17.4 | 0.006 | 0.000 | 0.000 | 0.000 | 0.001 | 0.000 | 85.6 | 2.44 |
| 17.6 | 0.088 | 0.000 | 0.001 | 0.004 | 0.013 | 0.001 | 295 | 8.53 |
| 17.8 | 0.355 | 0.001 | 0.005 | 0.017 | 0.062 | 0.005 | 667 | 19.7 |
| 18.0 | 0.568 | 0.002 | 0.009 | 0.026 | 0.131 | 0.007 | 1080 | 32.8 |
| 18.2 | 0.622 | 0.002 | 0.013 | 0.024 | 0.197 | 0.007 | 1420 | 44.3 |
| 18.4 | 0.624 | 0.002 | 0.018 | 0.018 | 0.244 | 0.005 | 1650 | 52.6 |
| 18.6 | 0.705 | 0.002 | 0.031 | 0.015 | 0.299 | 0.004 | 1670 | 54.1 |
| 18.8 | 0.585 | 0.001 | 0.037 | 0.009 | 0.232 | 0.002 | 1330 | 42.9 |
| 19.0 | 0.224 | 0.000 | 0.022 | 0.003 | 0.066 | 0.001 | 727 | 23.4 |
| 19.2 | 0.038 | 0.000 | 0.005 | 0.000 | 0.006 | 0.000 | 258 | 8.21 |
| 19.4 | 0.003 | 0.000 | 0.000 | 0.000 | 0.000 | 0.000 | 57.9 | 1.81 |

The peaks at 1.5 keV are below. A peak's place in LAK is the energy that has the same share of the electrons above it.

| Phase | Binding energy (eV) | In LAK (eV) | Height (b/eV per atom) | Made of |
| --- | --- | --- | --- | --- |
| PbO2 | 0.6 ± <0.1 | 0.6 | 357 | Pb d 72%, O p 24% |
| PbO2 | 3.2 ± <0.1 | 3.2 | 170 | Pb p 41%, Pb d 34%, O p 16% |
| PbO2 | 7.2 ± 0.1 | 7.1 | 184 | Pb s 73%, Pb d 12% |
| PbO2 | 15.4 ± 0.2 | 15.6 | 12500 | Pb d 100% |
| PbO2 | 18.5 ± 0.4 | 18.9 | 1700 | Pb d 57%, O s 41% |

### Li2PbO3, a competing phase

In r²SCAN, on a 6×6×5 mesh, the highest filled level is at 2.0158 eV. The settings and the last cycles are below, and then, as a sample of VASP's projections, those of the highest filled band at the first k-point. The atoms are 4 Li, 6 O, 2 Pb, in that order.

```
ENCUT = 500
ISMEAR = 0
SIGMA = 0.03
METAGGA = R2SCAN
LORBIT = 1
RWIGS = 1.28 0.85 1.45

       N       E                     dE             d eps       ncg     rms          rms(c)
DAV:   7    -0.183761415335E+03   -0.38866E-04   -0.43608E-06  4588   0.279E-02    0.388E-03
DAV:   8    -0.183761423916E+03   -0.85803E-05   -0.27952E-06  4620   0.226E-02
   1 F= -.18376142E+03 E0= -.18376142E+03  d E =-.207920E-19

band    40 # energy    1.91254022 # occ.  2.00000000
ion      s     py     pz     px    dxy    dyz    dz2    dxz  x2-y2  fy3x2   fxyz   fyz2    fz3   fxz2   fzx2    fx3    tot
    1  0.000  0.000  0.000  0.000  0.004  0.003  0.000  0.000  0.000  0.000  0.000  0.000  0.000  0.000  0.000  0.000  0.007
    2  0.000  0.000  0.000  0.000  0.004  0.003  0.000  0.000  0.000  0.000  0.000  0.000  0.000  0.000  0.000  0.000  0.007
    3  0.000  0.000  0.000  0.000  0.003  0.002  0.000  0.000  0.000  0.000  0.000  0.000  0.000  0.000  0.000  0.000  0.006
    4  0.000  0.000  0.000  0.000  0.003  0.002  0.000  0.000  0.000  0.000  0.000  0.000  0.000  0.000  0.000  0.000  0.006
    5  0.000  0.110  0.001  0.000  0.000  0.000  0.000  0.000  0.000  0.000  0.000  0.000  0.000  0.000  0.000  0.000  0.111
    6  0.000  0.110  0.001  0.000  0.000  0.000  0.000  0.000  0.000  0.000  0.000  0.000  0.000  0.000  0.000  0.000  0.111
    7  0.000  0.117  0.000  0.002  0.000  0.000  0.000  0.000  0.000  0.000  0.000  0.000  0.000  0.000  0.000  0.000  0.119
    8  0.000  0.117  0.000  0.002  0.000  0.000  0.000  0.000  0.000  0.000  0.000  0.000  0.000  0.000  0.000  0.000  0.119
    9  0.000  0.117  0.000  0.002  0.000  0.000  0.000  0.000  0.000  0.000  0.000  0.000  0.000  0.000  0.000  0.000  0.119
   10  0.000  0.117  0.000  0.002  0.000  0.000  0.000  0.000  0.000  0.000  0.000  0.000  0.000  0.000  0.000  0.000  0.119
   11  0.000  0.000  0.000  0.000  0.016  0.011  0.000  0.000  0.000  0.000  0.000  0.000  0.000  0.000  0.000  0.000  0.027
   12  0.000  0.000  0.000  0.000  0.016  0.011  0.000  0.000  0.000  0.000  0.000  0.000  0.000  0.000  0.000  0.000  0.027
tot    0.000  0.689  0.003  0.008  0.045  0.031  0.000  0.000  0.000  0.000  0.000  0.000  0.000  0.000  0.000  0.000  0.777
```

In LAK, on a 6×6×5 mesh, the highest filled level is at 2.1695 eV. The settings and the last cycles are below, and then, as a sample of VASP's projections, those of the highest filled band at the first k-point. The atoms are 4 Li, 6 O, 2 Pb, in that order.

```
ENCUT = 500
ISMEAR = 0
SIGMA = 0.03
METAGGA = LAK
LORBIT = 1
RWIGS = 1.28 0.85 1.45

       N       E                     dE             d eps       ncg     rms          rms(c)
DAV:  12     0.449897771336E+02   -0.16791E-04   -0.24425E-06  4092   0.223E-02    0.692E-04
DAV:  13     0.449897684712E+02   -0.86624E-05   -0.16351E-06  3988   0.224E-02
   1 F= 0.44989768E+02 E0= 0.44989768E+02  d E =-.296987E-21

band    40 # energy    2.07572526 # occ.  2.00000000
ion      s     py     pz     px    dxy    dyz    dz2    dxz  x2-y2  fy3x2   fxyz   fyz2    fz3   fxz2   fzx2    fx3    tot
    1  0.000  0.001  0.000  0.000  0.000  0.000  0.000  0.002  0.004  0.000  0.000  0.000  0.000  0.000  0.000  0.000  0.007
    2  0.000  0.001  0.000  0.000  0.000  0.000  0.000  0.002  0.004  0.000  0.000  0.000  0.000  0.000  0.000  0.000  0.007
    3  0.000  0.000  0.000  0.000  0.000  0.000  0.000  0.002  0.004  0.000  0.000  0.000  0.000  0.000  0.000  0.000  0.006
    4  0.000  0.000  0.000  0.000  0.000  0.000  0.000  0.002  0.004  0.000  0.000  0.000  0.000  0.000  0.000  0.000  0.006
    5  0.000  0.000  0.000  0.108  0.000  0.000  0.000  0.000  0.000  0.000  0.000  0.000  0.000  0.000  0.000  0.000  0.108
    6  0.000  0.000  0.000  0.108  0.000  0.000  0.000  0.000  0.000  0.000  0.000  0.000  0.000  0.000  0.000  0.000  0.108
    7  0.000  0.001  0.000  0.119  0.000  0.000  0.000  0.000  0.000  0.000  0.000  0.000  0.000  0.000  0.000  0.000  0.120
    8  0.000  0.001  0.000  0.119  0.000  0.000  0.000  0.000  0.000  0.000  0.000  0.000  0.000  0.000  0.000  0.000  0.120
    9  0.000  0.001  0.000  0.119  0.000  0.000  0.000  0.000  0.000  0.000  0.000  0.000  0.000  0.000  0.000  0.000  0.120
   10  0.000  0.001  0.000  0.119  0.000  0.000  0.000  0.000  0.000  0.000  0.000  0.000  0.000  0.000  0.000  0.000  0.120
   11  0.000  0.000  0.000  0.000  0.000  0.000  0.000  0.009  0.015  0.000  0.000  0.000  0.000  0.000  0.000  0.000  0.024
   12  0.000  0.000  0.000  0.000  0.000  0.000  0.000  0.009  0.015  0.000  0.000  0.000  0.000  0.000  0.000  0.000  0.024
tot    0.000  0.004  0.000  0.693  0.000  0.000  0.000  0.026  0.044  0.000  0.000  0.000  0.000  0.000  0.000  0.000  0.769
```

The filled states of r²SCAN, per eV and atom, summed from VASP's projections with a Gaussian of standard deviation 0.15 eV, and the two spectra in barns per eV and atom, are below. Rows with next to no filled states are left out.

| Binding energy (eV) | Li s | Li p | Li d | Li f | O s | O p | Pb s | Pb p | Pb d | Pb f | At 1.5 keV | At 6 keV |
| --- | --- | --- | --- | --- | --- | --- | --- | --- | --- | --- | --- | --- |
| -0.4 | 0.000 | 0.000 | 0.000 | 0.000 | 0.000 | 0.001 | 0.000 | 0.000 | 0.000 | 0.000 | 8.96 | 0.292 |
| -0.2 | 0.000 | 0.000 | 0.001 | 0.000 | 0.000 | 0.024 | 0.000 | 0.000 | 0.002 | 0.000 | 39.3 | 1.27 |
| 0.0 | 0.000 | 0.002 | 0.005 | 0.001 | 0.000 | 0.231 | 0.000 | 0.001 | 0.018 | 0.002 | 103 | 3.28 |
| 0.2 | 0.001 | 0.010 | 0.014 | 0.003 | 0.000 | 0.627 | 0.000 | 0.002 | 0.042 | 0.006 | 171 | 5.32 |
| 0.4 | 0.002 | 0.021 | 0.017 | 0.005 | 0.001 | 0.807 | 0.001 | 0.005 | 0.039 | 0.010 | 196 | 5.9 |
| 0.6 | 0.003 | 0.029 | 0.015 | 0.005 | 0.001 | 0.773 | 0.001 | 0.006 | 0.027 | 0.012 | 178 | 5.2 |
| 0.8 | 0.005 | 0.031 | 0.012 | 0.005 | 0.002 | 0.655 | 0.001 | 0.009 | 0.020 | 0.011 | 152 | 4.38 |
| 1.0 | 0.008 | 0.034 | 0.010 | 0.004 | 0.002 | 0.625 | 0.002 | 0.012 | 0.018 | 0.012 | 135 | 3.97 |
| 1.2 | 0.010 | 0.032 | 0.009 | 0.004 | 0.003 | 0.562 | 0.002 | 0.015 | 0.016 | 0.011 | 123 | 3.76 |
| 1.4 | 0.010 | 0.026 | 0.006 | 0.003 | 0.003 | 0.434 | 0.002 | 0.016 | 0.013 | 0.009 | 113 | 3.63 |
| 1.6 | 0.012 | 0.024 | 0.005 | 0.002 | 0.004 | 0.387 | 0.003 | 0.018 | 0.013 | 0.008 | 108 | 3.65 |
| 1.8 | 0.017 | 0.023 | 0.005 | 0.002 | 0.004 | 0.386 | 0.002 | 0.020 | 0.014 | 0.008 | 110 | 3.83 |
| 2.0 | 0.021 | 0.021 | 0.004 | 0.002 | 0.005 | 0.376 | 0.003 | 0.022 | 0.015 | 0.007 | 110 | 3.95 |
| 2.2 | 0.018 | 0.014 | 0.004 | 0.001 | 0.005 | 0.290 | 0.003 | 0.023 | 0.013 | 0.005 | 100 | 3.77 |
| 2.4 | 0.014 | 0.008 | 0.003 | 0.001 | 0.004 | 0.207 | 0.001 | 0.023 | 0.009 | 0.003 | 88.2 | 3.5 |
| 2.6 | 0.013 | 0.008 | 0.003 | 0.001 | 0.004 | 0.207 | 0.002 | 0.029 | 0.009 | 0.003 | 80.7 | 3.39 |
| 2.8 | 0.010 | 0.006 | 0.003 | 0.001 | 0.003 | 0.178 | 0.001 | 0.032 | 0.007 | 0.003 | 77.7 | 3.47 |
| 3.0 | 0.008 | 0.006 | 0.003 | 0.001 | 0.003 | 0.177 | 0.001 | 0.039 | 0.006 | 0.003 | 79.9 | 3.76 |
| 3.2 | 0.007 | 0.008 | 0.003 | 0.001 | 0.004 | 0.196 | 0.002 | 0.049 | 0.006 | 0.003 | 86.1 | 4.21 |
| 3.4 | 0.006 | 0.010 | 0.003 | 0.001 | 0.005 | 0.209 | 0.002 | 0.057 | 0.006 | 0.002 | 88.5 | 4.44 |
| 3.6 | 0.004 | 0.011 | 0.003 | 0.000 | 0.004 | 0.186 | 0.002 | 0.054 | 0.004 | 0.002 | 80.7 | 4.13 |
| 3.8 | 0.003 | 0.011 | 0.002 | 0.000 | 0.003 | 0.139 | 0.002 | 0.042 | 0.003 | 0.001 | 64.3 | 3.34 |
| 4.0 | 0.001 | 0.009 | 0.001 | 0.000 | 0.002 | 0.097 | 0.001 | 0.030 | 0.002 | 0.001 | 45.5 | 2.41 |
| 4.2 | 0.001 | 0.007 | 0.000 | 0.000 | 0.001 | 0.060 | 0.001 | 0.020 | 0.001 | 0.000 | 28.7 | 1.54 |
| 4.4 | 0.000 | 0.004 | 0.000 | 0.000 | 0.001 | 0.029 | 0.000 | 0.010 | 0.000 | 0.000 | 15.3 | 0.829 |
| 4.6 | 0.000 | 0.001 | 0.000 | 0.000 | 0.000 | 0.007 | 0.000 | 0.002 | 0.000 | 0.000 | 6.24 | 0.342 |
| 4.8 | 0.000 | 0.000 | 0.000 | 0.000 | 0.000 | 0.000 | 0.000 | 0.000 | 0.000 | 0.000 | 1.97 | 0.109 |
| 5.2 | 0.000 | 0.000 | 0.000 | 0.000 | 0.000 | 0.001 | 0.001 | 0.000 | 0.000 | 0.000 | 9.33 | 0.552 |
| 5.4 | 0.000 | 0.000 | 0.000 | 0.000 | 0.003 | 0.010 | 0.013 | 0.001 | 0.000 | 0.000 | 28.6 | 1.69 |
| 5.6 | 0.001 | 0.001 | 0.001 | 0.000 | 0.011 | 0.032 | 0.045 | 0.003 | 0.002 | 0.000 | 57.2 | 3.41 |
| 5.8 | 0.001 | 0.002 | 0.001 | 0.000 | 0.016 | 0.047 | 0.069 | 0.004 | 0.003 | 0.001 | 80.2 | 4.8 |
| 6.0 | 0.001 | 0.001 | 0.001 | 0.000 | 0.015 | 0.046 | 0.070 | 0.003 | 0.003 | 0.001 | 85.5 | 5.13 |
| 6.2 | 0.000 | 0.001 | 0.001 | 0.000 | 0.013 | 0.037 | 0.058 | 0.003 | 0.002 | 0.001 | 75.3 | 4.54 |
| 6.4 | 0.000 | 0.001 | 0.001 | 0.000 | 0.009 | 0.027 | 0.043 | 0.002 | 0.002 | 0.000 | 59.3 | 3.59 |
| 6.6 | 0.000 | 0.000 | 0.000 | 0.000 | 0.005 | 0.016 | 0.026 | 0.001 | 0.001 | 0.000 | 50.3 | 3.1 |
| 6.8 | 0.000 | 0.001 | 0.001 | 0.000 | 0.007 | 0.026 | 0.045 | 0.001 | 0.002 | 0.000 | 55.5 | 3.48 |
| 7.0 | 0.000 | 0.001 | 0.001 | 0.000 | 0.008 | 0.033 | 0.057 | 0.002 | 0.002 | 0.001 | 66.6 | 4.23 |
| 7.2 | 0.000 | 0.001 | 0.001 | 0.000 | 0.009 | 0.037 | 0.064 | 0.002 | 0.002 | 0.001 | 74 | 4.74 |
| 7.4 | 0.000 | 0.001 | 0.001 | 0.000 | 0.008 | 0.040 | 0.071 | 0.002 | 0.002 | 0.001 | 72.8 | 4.73 |
| 7.6 | 0.000 | 0.001 | 0.001 | 0.000 | 0.005 | 0.033 | 0.058 | 0.001 | 0.001 | 0.000 | 59.4 | 3.91 |
| 7.8 | 0.000 | 0.000 | 0.000 | 0.000 | 0.002 | 0.018 | 0.033 | 0.001 | 0.001 | 0.000 | 37.5 | 2.51 |
| 8.0 | 0.000 | 0.000 | 0.000 | 0.000 | 0.000 | 0.005 | 0.010 | 0.000 | 0.000 | 0.000 | 17.2 | 1.17 |
| 8.2 | 0.000 | 0.000 | 0.000 | 0.000 | 0.000 | 0.001 | 0.001 | 0.000 | 0.000 | 0.000 | 5.39 | 0.371 |
| 13.2 | 0.000 | 0.000 | 0.000 | 0.000 | 0.005 | 0.000 | 0.000 | 0.000 | 0.010 | 0.000 | 182 | 6.84 |
| 13.4 | 0.000 | 0.001 | 0.000 | 0.000 | 0.043 | 0.001 | 0.000 | 0.000 | 0.094 | 0.000 | 485 | 18.2 |
| 13.6 | 0.000 | 0.001 | 0.001 | 0.000 | 0.106 | 0.003 | 0.001 | 0.001 | 0.235 | 0.000 | 810 | 30.4 |
| 13.8 | 0.000 | 0.002 | 0.001 | 0.000 | 0.105 | 0.004 | 0.001 | 0.002 | 0.246 | 0.000 | 933 | 35.1 |
| 14.0 | 0.000 | 0.001 | 0.001 | 0.000 | 0.075 | 0.003 | 0.001 | 0.002 | 0.190 | 0.000 | 862 | 32.6 |
| 14.2 | 0.000 | 0.001 | 0.000 | 0.000 | 0.063 | 0.004 | 0.001 | 0.002 | 0.176 | 0.000 | 756 | 28.7 |
| 14.4 | 0.000 | 0.001 | 0.000 | 0.000 | 0.048 | 0.003 | 0.001 | 0.002 | 0.149 | 0.000 | 707 | 27 |
| 14.6 | 0.000 | 0.001 | 0.000 | 0.000 | 0.043 | 0.004 | 0.001 | 0.002 | 0.162 | 0.000 | 817 | 31.6 |
| 14.8 | 0.000 | 0.001 | 0.000 | 0.000 | 0.045 | 0.005 | 0.002 | 0.002 | 0.208 | 0.000 | 1400 | 54.8 |
| 15.0 | 0.000 | 0.001 | 0.000 | 0.000 | 0.040 | 0.006 | 0.002 | 0.002 | 0.468 | 0.000 | 3000 | 119 |
| 15.2 | 0.000 | 0.001 | 0.000 | 0.000 | 0.038 | 0.010 | 0.002 | 0.002 | 1.582 | 0.000 | 5290 | 210 |
| 15.4 | 0.001 | 0.001 | 0.000 | 0.000 | 0.029 | 0.012 | 0.002 | 0.001 | 2.263 | 0.000 | 6160 | 245 |
| 15.6 | 0.000 | 0.001 | 0.000 | 0.000 | 0.013 | 0.007 | 0.001 | 0.000 | 1.188 | 0.000 | 4450 | 177 |
| 15.8 | 0.000 | 0.000 | 0.000 | 0.000 | 0.002 | 0.001 | 0.000 | 0.000 | 0.176 | 0.000 | 1940 | 76.8 |
| 16.0 | 0.000 | 0.000 | 0.000 | 0.000 | 0.000 | 0.000 | 0.000 | 0.000 | 0.006 | 0.000 | 495 | 19.7 |
| 16.8 | 0.000 | 0.000 | 0.000 | 0.000 | 0.003 | 0.000 | 0.000 | 0.000 | 0.000 | 0.000 | 48.3 | 1.17 |
| 17.0 | 0.000 | 0.001 | 0.000 | 0.000 | 0.064 | 0.000 | 0.000 | 0.003 | 0.002 | 0.001 | 170 | 4.18 |
| 17.2 | 0.001 | 0.003 | 0.002 | 0.001 | 0.294 | 0.001 | 0.002 | 0.014 | 0.014 | 0.004 | 372 | 9.49 |
| 17.4 | 0.003 | 0.005 | 0.002 | 0.001 | 0.435 | 0.002 | 0.005 | 0.020 | 0.038 | 0.005 | 560 | 15.1 |
| 17.6 | 0.002 | 0.004 | 0.002 | 0.001 | 0.360 | 0.002 | 0.007 | 0.015 | 0.063 | 0.004 | 678 | 19.5 |
| 17.8 | 0.002 | 0.004 | 0.002 | 0.001 | 0.329 | 0.002 | 0.010 | 0.010 | 0.095 | 0.003 | 792 | 24.3 |
| 18.0 | 0.002 | 0.004 | 0.002 | 0.001 | 0.353 | 0.003 | 0.015 | 0.008 | 0.132 | 0.002 | 962 | 30.8 |
| 18.2 | 0.003 | 0.005 | 0.002 | 0.001 | 0.422 | 0.004 | 0.023 | 0.005 | 0.193 | 0.001 | 1120 | 36.5 |
| 18.4 | 0.003 | 0.005 | 0.002 | 0.001 | 0.441 | 0.005 | 0.025 | 0.002 | 0.227 | 0.001 | 1030 | 34 |
| 18.6 | 0.001 | 0.002 | 0.001 | 0.000 | 0.168 | 0.002 | 0.010 | 0.001 | 0.088 | 0.000 | 632 | 21 |
| 18.8 | 0.000 | 0.000 | 0.000 | 0.000 | 0.015 | 0.000 | 0.001 | 0.000 | 0.007 | 0.000 | 236 | 7.88 |

The peaks at 1.5 keV are below. A peak's place in LAK is the energy that has the same share of the electrons above it.

| Phase | Binding energy (eV) | In LAK (eV) | Height (b/eV per atom) | Made of |
| --- | --- | --- | --- | --- |
| Li2PbO3 | 0.4 ± <0.1 | 0.4 | 196 | Pb d 68%, O p 29% |
| Li2PbO3 | 6.0 ± 0.1 | 5.9 | 85.5 | Pb s 64%, O s 18%, Pb d 11% |
| Li2PbO3 | 7.3 ± 0.1 | 7.2 | 74.8 | Pb s 73%, O s 12% |
| Li2PbO3 | 13.8 ± 0.3 | 14.1 | 933 | Pb d 89%, O s 11% |
| Li2PbO3 | 15.4 ± 0.2 | 15.6 | 6160 | Pb d 99% |
| Li2PbO3 | 18.2 ± 0.4 | 18.6 | 1120 | Pb d 60%, O s 38% |

### O2, a competing phase

In r²SCAN, on a 11×10×8 mesh, the highest filled level is at -2.1590 eV. The settings and the last cycles are below, and then, as a sample of VASP's projections, those of the highest filled band of spin up at the first k-point. The atoms are 2 O, in that order.

```
ENCUT = 500
ISMEAR = 0
SIGMA = 0.03
ISPIN = 2
METAGGA = R2SCAN
LORBIT = 1
RWIGS = 0.85

       N       E                     dE             d eps       ncg     rms          rms(c)
DAV:  17    -0.120734397347E+02    0.26780E-05   -0.22932E-07 14692   0.706E-03    0.200E-03
DAV:  18    -0.120734386861E+02    0.10486E-05   -0.35693E-07 13582   0.644E-03
   1 F= -.12073439E+02 E0= -.12073439E+02  d E =-.681398E-26  mag=     2.0000

band     7 # energy   -2.29853827 # occ.  1.00000000
ion      s     py     pz     px    dxy    dyz    dz2    dxz  x2-y2    tot
    1  0.000  0.393  0.000  0.000  0.001  0.004  0.000  0.000  0.000  0.398
    2  0.000  0.393  0.000  0.000  0.001  0.004  0.000  0.000  0.000  0.398
tot    0.000  0.786  0.000  0.000  0.001  0.009  0.000  0.000  0.000  0.796
```

In LAK, on a 11×10×8 mesh, the highest filled level is at -2.2343 eV. The settings and the last cycles are below, and then, as a sample of VASP's projections, those of the highest filled band of spin up at the first k-point. The atoms are 2 O, in that order.

```
ENCUT = 500
ISMEAR = 0
SIGMA = 0.03
ISPIN = 2
METAGGA = LAK
LORBIT = 1
RWIGS = 0.85

       N       E                     dE             d eps       ncg     rms          rms(c)
DAV:  18    -0.964616729161E+01    0.30716E-05   -0.21275E-07 20556   0.697E-03    0.407E-04
DAV:  19    -0.964616887750E+01   -0.15859E-05   -0.48959E-08 13678   0.261E-03
   1 F= -.96461689E+01 E0= -.96461689E+01  d E =-.772606E-37  mag=     2.0000

band     7 # energy   -2.37673911 # occ.  1.00000000
ion      s     py     pz     px    dxy    dyz    dz2    dxz  x2-y2    tot
    1  0.000  0.393  0.000  0.000  0.001  0.004  0.000  0.000  0.000  0.398
    2  0.000  0.393  0.000  0.000  0.001  0.004  0.000  0.000  0.000  0.398
tot    0.000  0.785  0.000  0.000  0.001  0.009  0.000  0.000  0.000  0.795
```

The filled states of r²SCAN, per eV and atom, summed from VASP's projections with a Gaussian of standard deviation 0.15 eV, and the two spectra in barns per eV and atom, are below. Rows with next to no filled states are left out.

| Binding energy (eV) | O s | O p | O d | At 1.5 keV | At 6 keV |
| --- | --- | --- | --- | --- | --- |
| -0.4 | 0.000 | 0.002 | 0.000 | 3.52 | 0.0173 |
| -0.2 | 0.000 | 0.048 | 0.001 | 15.7 | 0.0772 |
| 0.0 | 0.000 | 0.413 | 0.005 | 42.1 | 0.208 |
| 0.2 | 0.000 | 1.118 | 0.014 | 70.5 | 0.349 |
| 0.4 | 0.001 | 1.151 | 0.015 | 76.9 | 0.383 |
| 0.6 | 0.001 | 0.736 | 0.010 | 57.9 | 0.29 |
| 0.8 | 0.000 | 0.287 | 0.004 | 30.9 | 0.155 |
| 1.0 | 0.000 | 0.046 | 0.001 | 11.4 | 0.0574 |
| 1.2 | 0.000 | 0.002 | 0.000 | 2.74 | 0.0139 |
| 3.8 | 0.000 | 0.008 | 0.000 | 5.58 | 0.0284 |
| 4.0 | 0.000 | 0.124 | 0.003 | 18.3 | 0.0938 |
| 4.2 | 0.001 | 0.505 | 0.012 | 37.2 | 0.194 |
| 4.4 | 0.001 | 0.753 | 0.018 | 49.9 | 0.268 |
| 4.6 | 0.002 | 0.590 | 0.014 | 49.4 | 0.282 |
| 4.8 | 0.004 | 0.424 | 0.010 | 43.8 | 0.272 |
| 5.0 | 0.005 | 0.445 | 0.010 | 40.5 | 0.274 |
| 5.2 | 0.005 | 0.423 | 0.010 | 39 | 0.308 |
| 5.4 | 0.008 | 0.240 | 0.005 | 44.2 | 0.471 |
| 5.6 | 0.033 | 0.309 | 0.005 | 62.2 | 0.806 |
| 5.8 | 0.054 | 0.456 | 0.007 | 79.5 | 1.09 |
| 6.0 | 0.049 | 0.422 | 0.006 | 79.3 | 1.09 |
| 6.2 | 0.034 | 0.313 | 0.005 | 66.8 | 0.9 |
| 6.4 | 0.021 | 0.219 | 0.004 | 65.5 | 0.821 |
| 6.6 | 0.031 | 0.467 | 0.008 | 95 | 1.07 |
| 6.8 | 0.064 | 1.292 | 0.023 | 135 | 1.43 |
| 7.0 | 0.053 | 1.398 | 0.025 | 138 | 1.37 |
| 7.2 | 0.020 | 0.775 | 0.014 | 103 | 0.944 |
| 7.4 | 0.009 | 0.582 | 0.011 | 72.2 | 0.586 |
| 7.6 | 0.010 | 0.680 | 0.012 | 54.9 | 0.409 |
| 7.8 | 0.005 | 0.386 | 0.007 | 35.8 | 0.259 |
| 8.0 | 0.001 | 0.064 | 0.001 | 15.6 | 0.112 |
| 8.2 | 0.000 | 0.002 | 0.000 | 4.13 | 0.0292 |
| 11.8 | 0.001 | 0.000 | 0.000 | 28.7 | 0.557 |
| 12.0 | 0.027 | 0.004 | 0.000 | 129 | 2.5 |
| 12.2 | 0.261 | 0.039 | 0.002 | 335 | 6.5 |
| 12.4 | 0.665 | 0.099 | 0.005 | 516 | 9.99 |
| 12.6 | 0.543 | 0.082 | 0.004 | 477 | 9.24 |
| 12.8 | 0.169 | 0.026 | 0.001 | 269 | 5.22 |
| 13.0 | 0.020 | 0.003 | 0.000 | 94 | 1.82 |
| 13.2 | 0.001 | 0.000 | 0.000 | 20.3 | 0.394 |
| 14.4 | 0.016 | 0.002 | 0.000 | 119 | 2.3 |
| 14.6 | 0.225 | 0.028 | 0.003 | 337 | 6.54 |
| 14.8 | 0.727 | 0.090 | 0.008 | 550 | 10.7 |
| 15.0 | 0.616 | 0.077 | 0.007 | 518 | 10.1 |
| 15.2 | 0.157 | 0.020 | 0.002 | 285 | 5.53 |
| 15.4 | 0.012 | 0.002 | 0.000 | 92.4 | 1.79 |
| 25.4 | 0.001 | 0.000 | 0.000 | 50.1 | 0.963 |
| 25.6 | 0.044 | 0.013 | 0.002 | 215 | 4.14 |
| 25.8 | 0.481 | 0.136 | 0.019 | 505 | 9.72 |
| 26.0 | 0.957 | 0.270 | 0.037 | 648 | 12.5 |
| 26.2 | 0.360 | 0.101 | 0.014 | 456 | 8.76 |
| 26.4 | 0.026 | 0.007 | 0.001 | 176 | 3.38 |
| 26.8 | 0.001 | 0.000 | 0.000 | 53.9 | 1.04 |
| 27.0 | 0.042 | 0.010 | 0.001 | 217 | 4.19 |
| 27.2 | 0.482 | 0.114 | 0.015 | 517 | 9.97 |
| 27.4 | 1.000 | 0.236 | 0.030 | 672 | 13 |
| 27.6 | 0.385 | 0.091 | 0.012 | 477 | 9.21 |
| 27.8 | 0.028 | 0.007 | 0.001 | 185 | 3.57 |

The peaks at 1.5 keV are below. A peak's place in LAK is the energy that has the same share of the electrons above it.

| Phase | Binding energy (eV) | In LAK (eV) | Height (b/eV per atom) | Made of |
| --- | --- | --- | --- | --- |
| O2 | 0.3 ± <0.1 | 0.3 | 77.4 | O p 99% |
| O2 | 4.5 ± <0.1 | 4.5 | 51.1 | O p 96% |
| O2 | 5.9 ± 0.1 | 5.8 | 81.9 | O s 61%, O p 39% |
| O2 | 6.9 ± 0.1 | 7.0 | 143 | O p 63%, O s 37% |
| O2 | 12.5 ± 0.3 | 12.8 | 528 | O s 99% |
| O2 | 14.9 ± 0.5 | 15.4 | 571 | O s 99% |
| O2 | 26.0 ± 0.3 | 26.3 | 648 | O s 98% |
| O2 | 27.4 ± 0.5 | 27.9 | 672 | O s 98% |

### Xe, a competing phase

In r²SCAN, on a 8×8×8 mesh, the highest filled level is at -4.0806 eV. The settings and the last cycles are below, and then, as a sample of VASP's projections, those of the highest filled band at the first k-point. The atoms are 1 Xe, in that order.

```
ENCUT = 500
ISMEAR = 0
SIGMA = 0.03
METAGGA = R2SCAN
LORBIT = 1
RWIGS = 1.4

       N       E                     dE             d eps       ncg     rms          rms(c)
DAV:   5    -0.238501580798E+02   -0.33711E-05   -0.24260E-06  1328   0.901E-03    0.444E-03
DAV:   6    -0.238501579927E+02    0.87093E-07   -0.15971E-08  1504   0.720E-04
   1 F= -.23850158E+02 E0= -.23850158E+02  d E =-.591433E-11

band     4 # energy   -4.08058200 # occ.  1.99999999
ion      s     py     pz     px    dxy    dyz    dz2    dxz  x2-y2  fy3x2   fxyz   fyz2    fz3   fxz2   fzx2    fx3    tot
    1  0.000  0.119  0.476  0.119  0.000  0.000  0.000  0.000  0.000  0.000  0.000  0.000  0.000  0.000  0.000  0.000  0.713
```

In LAK, on a 8×8×8 mesh, the highest filled level is at -4.0243 eV. The settings and the last cycles are below, and then, as a sample of VASP's projections, those of the highest filled band at the first k-point. The atoms are 1 Xe, in that order.

```
ENCUT = 500
ISMEAR = 0
SIGMA = 0.03
METAGGA = LAK
LORBIT = 1
RWIGS = 1.4

       N       E                     dE             d eps       ncg     rms          rms(c)
DAV:   6     0.361157047076E+02    0.24006E-05   -0.58705E-07  1360   0.501E-03    0.479E-04
DAV:   7     0.361157051123E+02    0.40473E-06   -0.63868E-09  1440   0.618E-04
   1 F= 0.36115705E+02 E0= 0.36115705E+02  d E =-.526687E-19

band     4 # energy   -4.02430690 # occ.  2.00000000
ion      s     py     pz     px    dxy    dyz    dz2    dxz  x2-y2  fy3x2   fxyz   fyz2    fz3   fxz2   fzx2    fx3    tot
    1  0.000  0.118  0.475  0.118  0.000  0.000  0.000  0.000  0.000  0.000  0.000  0.000  0.000  0.000  0.000  0.000  0.711
```

The filled states of r²SCAN, per eV and atom, summed from VASP's projections with a Gaussian of standard deviation 0.15 eV, and the two spectra in barns per eV and atom, are below. Rows with next to no filled states are left out.

| Binding energy (eV) | Xe s | Xe p | At 1.5 keV | At 6 keV |
| --- | --- | --- | --- | --- |
| -0.4 | 0.000 | 0.005 | 150 | 7.17 |
| -0.2 | 0.000 | 0.151 | 650 | 31.1 |
| 0.0 | 0.000 | 1.143 | 1760 | 84.1 |
| 0.2 | 0.001 | 3.023 | 3080 | 148 |
| 0.4 | 0.001 | 3.699 | 3720 | 178 |
| 0.6 | 0.002 | 2.919 | 3360 | 161 |
| 0.8 | 0.003 | 1.903 | 2570 | 123 |
| 1.0 | 0.004 | 1.353 | 2050 | 98.5 |
| 1.2 | 0.005 | 1.587 | 1980 | 95.1 |
| 1.4 | 0.005 | 2.015 | 1880 | 90.4 |
| 1.6 | 0.002 | 1.147 | 1330 | 63.9 |
| 1.8 | 0.000 | 0.252 | 618 | 29.6 |
| 2.0 | 0.000 | 0.019 | 179 | 8.6 |
| 12.0 | 0.008 | 0.000 | 303 | 21 |
| 12.2 | 0.313 | 0.000 | 1180 | 81.6 |
| 12.4 | 2.416 | 0.000 | 2540 | 176 |
| 12.6 | 3.824 | 0.000 | 3070 | 213 |
| 12.8 | 1.468 | 0.000 | 2100 | 146 |
| 13.0 | 0.166 | 0.000 | 826 | 57.3 |
| 13.2 | 0.005 | 0.000 | 188 | 13.1 |

The peaks at 1.5 keV are below. A peak's place in LAK is the energy that has the same share of the electrons above it.

| Phase | Binding energy (eV) | In LAK (eV) | Height (b/eV per atom) | Made of |
| --- | --- | --- | --- | --- |
| Xe | 0.4 ± <0.1 | 0.4 | 3720 | Xe p 100% |
| Xe | 12.6 ± <0.1 | 12.6 | 3070 | Xe s 100% |

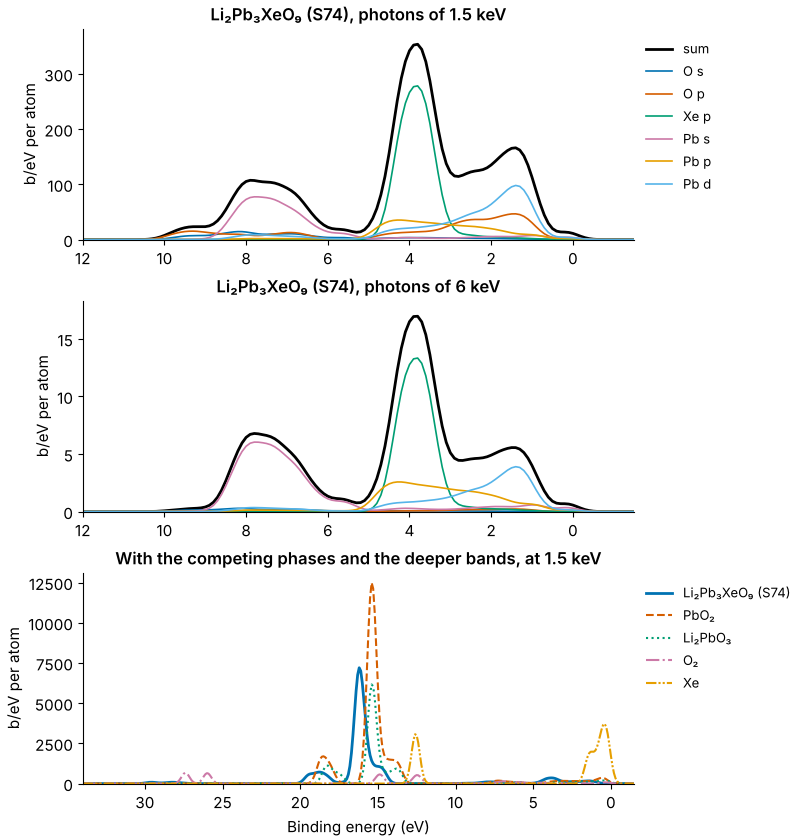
The valence photoemission of Li2Pb3XeO9 (S74) in r²SCAN without spin–orbit coupling, by orbital at two photon energies, and beside its competing phases. Each crystal's energies are counted from its own valence top, or Fermi level if it has no gap, and lines are drawn 0.6 eV wide. The first two panels are scaled to the upper band, so a deeper peak may run off them.

Each is the whole time from the start to the converged result. Like runs can differ several times over from one machine to another.

```
```

